# Simulated properties of NaLi6Cr8CuO28, polymorph F1

The nominal charges in NaLi6Cr8CuO28 are Na +1, Li +1, Cr +6, Cu +1 and O -2. A structure search gave the polymorphs and their orderings their names. “The learned potential” is the interatomic potential of that search. Our DFT code, like VASP, is a plane-wave DFT code. These logs supplement a report on the compound, whose other calculations supply the inputs that aren't derived here.

F1-25, an ordering of polymorph F1, as relaxed in r²SCAN+rVV10 with no U, in fractional coordinates:
P1; a 7.761, b 8.065, c 10.086, α 75.5, β 75.9, γ 63.1
Na 0.027 0.188 0.121
Li 0.710 0.126 0.363
Li 0.276 0.431 0.385
Li 0.901 0.318 0.629
Li 0.173 0.606 0.862
Li 0.833 0.990 0.857
Li 0.479 0.881 0.109
Cr 0.927 0.768 0.173
Cr 0.942 0.800 0.577
Cr 0.197 0.037 0.425
Cr 0.256 0.981 0.844
Cr 0.495 0.257 0.667
Cr 0.529 0.271 0.073
Cr 0.788 0.504 0.909
Cr 0.660 0.546 0.337
Cu 0.551 0.700 0.635
O 0.709 0.733 0.226
O 0.095 0.589 0.243
O 0.083 0.605 0.523
O 0.718 0.856 0.562
O 0.889 0.958 0.223
O 0.270 0.039 0.260
O 0.695 0.528 0.495
O 0.989 0.989 0.468
O 0.365 0.875 0.510
O 0.351 0.775 0.795
O 0.041 0.105 0.800
O 0.132 0.240 0.468
O 0.498 0.265 0.505
O 0.965 0.789 0.735
O 0.408 0.093 0.762
O 0.714 0.191 0.699
O 0.581 0.077 0.019
O 0.349 0.440 0.007
O 0.359 0.461 0.710
O 0.757 0.520 0.750
O 0.252 0.956 0.008
O 0.737 0.320 0.016
O 0.012 0.444 0.921
O 0.798 0.347 0.284
O 0.437 0.602 0.330
O 0.649 0.697 0.968
O 0.981 0.787 0.006
O 0.485 0.251 0.240
Na has 6 O at 2.24–2.48 Å; Li has 5 or 6 O at 1.99–2.32 Å; Cr has 4 O at 1.59–1.78 Å; Cu has 5 O at 1.94–2.08 Å.
By those neighbours, no two Na share an anion; the Li polyhedra share corners and edges with one another and form isolated groups; the Cr polyhedra share corners with one another and form isolated groups; no two Cu share an anion. All the bonds between cations and anions together form a three-dimensional network.

F1-40, an ordering of polymorph F1, as relaxed in r²SCAN+rVV10 with no U, in fractional coordinates:
P1; a 7.703, b 8.030, c 10.103, α 77.1, β 75.5, γ 63.2
Na 0.624 0.015 0.388
Li 0.895 0.326 0.625
Li 0.545 0.684 0.641
Li 0.181 0.607 0.864
Li 0.831 0.990 0.856
Li 0.467 0.893 0.103
Li 0.006 0.157 0.147
Cr 0.938 0.772 0.172
Cr 0.951 0.782 0.586
Cr 0.195 0.032 0.420
Cr 0.240 0.010 0.844
Cr 0.491 0.274 0.661
Cr 0.534 0.274 0.069
Cr 0.793 0.496 0.918
Cr 0.680 0.548 0.330
Cu 0.280 0.443 0.379
O 0.710 0.755 0.240
O 0.111 0.594 0.239
O 0.091 0.579 0.531
O 0.723 0.833 0.586
O 0.906 0.964 0.220
O 0.253 0.039 0.254
O 0.709 0.518 0.489
O 0.004 0.959 0.473
O 0.382 0.889 0.491
O 0.346 0.801 0.802
O 0.026 0.115 0.797
O 0.121 0.240 0.464
O 0.481 0.275 0.501
O 0.985 0.782 0.738
O 0.380 0.134 0.765
O 0.718 0.183 0.685
O 0.583 0.080 0.013
O 0.370 0.448 0.994
O 0.382 0.485 0.699
O 0.753 0.507 0.765
O 0.220 0.001 0.008
O 0.753 0.305 0.027
O 0.018 0.449 0.916
O 0.837 0.368 0.257
O 0.457 0.593 0.318
O 0.648 0.687 0.983
O 0.985 0.785 0.006
O 0.461 0.263 0.235
Na has 6 O at 2.27–2.59 Å; Li has 5 or 6 O at 1.96–2.34 Å; Cr has 4 O at 1.59–1.79 Å; Cu has 6 O at 1.97–2.35 Å.
By those neighbours, no two Na share an anion; the Li polyhedra share corners and edges with one another and form chains; the Cr polyhedra share corners with one another and form isolated groups; no two Cu share an anion. All the bonds between cations and anions together form a three-dimensional network.

F1-8, an ordering of polymorph F1, as relaxed in r²SCAN+rVV10 with no U, in fractional coordinates:
P1; a 7.967, b 8.006, c 9.970, α 76.9, β 76.2, γ 62.4
Na 0.133 0.554 0.871
Li 0.910 0.313 0.627
Li 0.554 0.699 0.621
Li 0.700 0.137 0.363
Li 0.266 0.416 0.386
Li 0.411 0.833 0.126
Li 0.835 0.995 0.868
Cr 0.230 0.063 0.821
Cr 0.180 0.033 0.429
Cr 0.920 0.808 0.576
Cr 0.025 0.757 0.170
Cr 0.772 0.517 0.324
Cr 0.728 0.466 0.925
Cr 0.501 0.207 0.091
Cr 0.462 0.319 0.663
Cu 0.052 0.213 0.124
O 0.271 0.267 0.754
O 0.406 0.884 0.761
O 0.352 0.857 0.493
O 0.148 0.230 0.474
O 0.033 0.097 0.775
O 0.917 0.787 0.742
O 0.490 0.309 0.498
O 0.967 0.006 0.493
O 0.081 0.619 0.514
O 0.241 0.689 0.193
O 0.885 0.948 0.238
O 0.715 0.858 0.541
O 0.737 0.494 0.493
O 0.219 0.043 0.258
O 0.971 0.567 0.260
O 0.831 0.314 0.269
O 0.928 0.412 0.981
O 0.558 0.644 0.990
O 0.589 0.680 0.265
O 0.484 0.232 0.251
O 0.005 0.793 0.007
O 0.681 0.264 0.982
O 0.569 0.991 0.069
O 0.656 0.176 0.724
O 0.400 0.531 0.694
O 0.296 0.338 0.040
O 0.211 0.031 0.991
O 0.756 0.506 0.757
Na has 6 O at 2.26–2.47 Å; Li has 4 to 6 O at 1.98–2.34 Å (uncounted ones from 2.43); Cr has 4 O at 1.58–1.77 Å; Cu has 4 O at 1.93–1.97 Å.
By those neighbours, no two Na share an anion; the Li polyhedra share corners and edges with one another and form isolated groups; the Cr polyhedra share corners with one another and form isolated groups; no two Cu share an anion. All the bonds between cations and anions together form a three-dimensional network.

F1-1, one ordering of polymorph F1, as relaxed in r²SCAN+rVV10 with no U, in fractional coordinates:
P1; a 7.965, b 7.985, c 9.953, α 76.1, β 76.9, γ 62.5
Na 0.688 0.111 0.382
Li 0.547 0.699 0.630
Li 0.245 0.409 0.386
Li 0.416 0.848 0.121
Li 0.004 0.173 0.133
Li 0.122 0.557 0.883
Li 0.835 0.985 0.863
Cr 0.224 0.067 0.824
Cr 0.183 0.020 0.426
Cr 0.929 0.784 0.588
Cr 0.044 0.745 0.161
Cr 0.780 0.523 0.322
Cr 0.743 0.475 0.931
Cr 0.502 0.229 0.077
Cr 0.446 0.333 0.671
Cu 0.915 0.328 0.626
O 0.260 0.276 0.766
O 0.396 0.894 0.758
O 0.366 0.854 0.488
O 0.127 0.223 0.479
O 0.022 0.113 0.771
O 0.942 0.764 0.752
O 0.455 0.330 0.507
O 0.983 0.971 0.491
O 0.070 0.587 0.530
O 0.259 0.679 0.184
O 0.909 0.946 0.216
O 0.715 0.846 0.560
O 0.741 0.499 0.493
O 0.215 0.042 0.257
O 0.990 0.559 0.264
O 0.810 0.332 0.271
O 0.943 0.435 0.975
O 0.574 0.658 0.987
O 0.607 0.705 0.259
O 0.450 0.239 0.243
O 0.021 0.769 0.999
O 0.708 0.269 0.007
O 0.560 0.021 0.043
O 0.647 0.184 0.725
O 0.388 0.544 0.699
O 0.327 0.386 0.998
O 0.205 0.023 0.992
O 0.756 0.502 0.760
Na has 6 O at 2.25–2.47 Å; Li has 4 to 6 O at 1.97–2.45 Å (uncounted ones from 2.44); Cr has 4 O at 1.58–1.77 Å; Cu has 4 O at 1.93–1.96 Å.
By those neighbours, no two Na share an anion; the Li polyhedra share corners and edges with one another and form isolated groups and chains; the Cr polyhedra share corners with one another and form isolated groups; no two Cu share an anion. All the bonds between cations and anions together form a three-dimensional network.

A calculation below may use another cell or other axes, or relax the structure again.

## Charges and bonding of NaLi6Cr8CuO28 in polymorph F1

Values are weighted means over 3 orderings of this polymorph, ordering F1-25 (P1) (66%), ordering F1-40 (P1) (19%) and ordering F1-8 (P1) (8%), which together stand for 93% of its weight at 300 K. Each one's share includes the orderings that it stands for, which have no DFT of their own.

Bader's analysis divides space at the surfaces across which the electron density has no gradient, so that each nucleus has a basin. The basins were found in the density of all electrons, rebuilt from the projector-augmented waves, with the weights of Yu and Trinkle in critic2. The smooth valence density was then added up in them, since a grid can't resolve the cusps at the nuclei.

### Ordering F1-25 (P1)

The cell has 44 atoms, and these vectors in Å, which fix the axes x, y and z and all fractional coordinates: a₁ = (7.7612, -0.0043, -0.0003); a₂ = (3.6543, 7.1893, 0.0005); a₃ = (2.4668, 1.5712, 9.6526). The density is that of r²SCAN+rVV10 in VASP at 600 eV, on a 3×3×2 mesh of k-points, and is tabulated on a grid of 144×144×180 points.

```
       N       E                     dE             d eps       ncg     rms          rms(c)
DAV:   1    -0.417237727500E+03   -0.41724E+03   -0.76532E+00  7440   0.319E+01    0.701E+00
DAV:   2    -0.418806339307E+03   -0.15686E+01   -0.40605E+00  7032   0.496E+01    0.150E+01
DAV:   3    -0.416867132141E+03    0.19392E+01   -0.57717E+00  6416   0.376E+01    0.634E+00
DAV:   4    -0.416692322296E+03    0.17481E+00   -0.42863E-01  6928   0.768E+00    0.267E+00
DAV:   5    -0.416676895657E+03    0.15427E-01   -0.21298E-01  7480   0.458E+00    0.138E+00
DAV:   6    -0.416676851291E+03    0.44366E-04   -0.54790E-02  7520   0.400E+00    0.113E+00
DAV:   7    -0.416670680832E+03    0.61705E-02   -0.25945E-02  7536   0.257E+00    0.449E-01
DAV:   8    -0.416671129938E+03   -0.44911E-03   -0.69043E-03  7744   0.121E+00    0.327E-01
DAV:   9    -0.416670457345E+03    0.67259E-03   -0.19871E-03  7504   0.770E-01    0.229E-01
DAV:  10    -0.416670702077E+03   -0.24473E-03   -0.90002E-04  7264   0.404E-01    0.124E-01
DAV:  11    -0.416670674303E+03    0.27774E-04   -0.26100E-04  6328   0.233E-01    0.655E-02
DAV:  12    -0.416670685085E+03   -0.10783E-04   -0.65513E-05  4120   0.190E-01
   1 F= -.41667069E+03 E0= -.41667069E+03  d E =-.999774E-20
```

This is critic2's table, with the atoms in order of atomic number. Volumes are in bohr³, each of 0.14818 Å³. The last column has the valence electrons in each basin, and the columns cp, ncp and mult, which label the sites, aren't used. Nor are Pop and Lap, the sums of the whole density and its Laplacian, which the cusps spoil.

```
* Integrated atomic properties
# Integrable properties 1 to 4
# Id   cp   ncp   Name  Z   mult     Volume            Pop             Lap          electrons
  1    1    1      Li   3   --   2.24499691E+01  2.08237489E+00  1.70399217E-01  2.08269660E+00
  2    2    2      Li   3   --   2.11285522E+01  2.08227976E+00 -6.37345345E-02  2.08229791E+00
  3    3    3      Li   3   --   2.30839173E+01  2.08089763E+00  5.83059583E-01  2.08098959E+00
  4    4    4      Li   3   --   2.06429180E+01  2.08533556E+00 -9.04373887E-01  2.08521181E+00
  5    5    5      Li   3   --   2.23359788E+01  2.08418137E+00  1.37617122E+00  2.08439473E+00
  6    6    6      Li   3   --   2.20466092E+01  2.08433424E+00 -1.30894762E+00  2.08441253E+00
  7    7    7      O    8   --   1.00283195E+02  9.01850067E+00 -8.87010866E-01  7.03014892E+00
  8    8    8      O    8   --   1.17661836E+02  8.75584399E+00 -3.74307238E-02  6.76882504E+00
  9    9    9      O    8   --   1.12679516E+02  8.81320263E+00 -7.82358441E-02  6.79097009E+00
  10   10   10     O    8   --   1.02612343E+02  8.84944954E+00  1.35100622E+00  6.85799943E+00
  11   11   11     O    8   --   1.10046703E+02  8.93658754E+00 -4.05717740E-01  6.90038383E+00
  12   12   12     O    8   --   1.12500939E+02  8.87162981E+00  1.06160613E+00  6.87604451E+00
  13   13   13     O    8   --   9.67055011E+01  8.94397373E+00 -1.52296071E+00  6.90855302E+00
  14   14   14     O    8   --   9.75239444E+01  9.00396221E+00 -5.34091169E-01  7.01292561E+00
  15   15   15     O    8   --   1.03650186E+02  8.83204013E+00  6.05563796E-01  6.83011307E+00
  16   16   16     O    8   --   9.37899670E+01  8.87992902E+00  1.10813969E+00  6.87986398E+00
  17   17   17     O    8   --   1.10955111E+02  8.95715508E+00 -1.31334774E+00  6.90743767E+00
  18   18   18     O    8   --   1.16853763E+02  8.89777010E+00  6.15001883E-01  6.90142717E+00
  19   19   19     O    8   --   1.01423257E+02  8.92394185E+00 -3.94131489E-01  6.90816984E+00
  20   20   20     O    8   --   1.04427469E+02  8.92529455E+00 -2.13144574E+00  6.92292924E+00
  21   21   21     O    8   --   1.05480556E+02  8.96347703E+00  1.80990139E-03  6.96542342E+00
  22   22   22     O    8   --   1.03565049E+02  8.92401377E+00 -8.03912251E-01  6.93035269E+00
  23   23   23     O    8   --   1.09325811E+02  8.91897386E+00  3.14718285E+00  6.93233134E+00
  24   24   24     O    8   --   1.17279709E+02  8.76238540E+00 -2.20546054E+00  6.77283349E+00
  25   25   25     O    8   --   1.05574054E+02  8.79206341E+00 -5.34580057E-01  6.79956385E+00
  26   26   26     O    8   --   9.70925446E+01  8.99850335E+00 -3.18772615E-01  6.93156313E+00
  27   27   27     O    8   --   1.12482414E+02  8.87124796E+00 -1.89351174E+00  6.88770356E+00
  28   28   28     O    8   --   9.61261103E+01  9.07983643E+00  1.53422554E+00  7.00476280E+00
  29   29   29     O    8   --   1.14540297E+02  8.86901512E+00  1.25364059E+00  6.84648444E+00
  30   30   30     O    8   --   1.08431145E+02  8.95992763E+00 -2.86424158E-01  6.90191216E+00
  31   31   31     O    8   --   1.14972209E+02  8.77589692E+00  5.86354811E-01  6.77883811E+00
  32   32   32     O    8   --   1.12186030E+02  8.79790901E+00 -8.07981949E-02  6.80618523E+00
  33   33   33     O    8   --   1.01000824E+02  8.89072579E+00 -6.71345565E-01  6.89324046E+00
  34   34   34     O    8   --   1.06681042E+02  8.91212748E+00 -2.10673217E+00  6.86580030E+00
  35   35   35     Na   11  --   5.65403144E+01  1.02337143E+01  7.67464719E-01  6.11231424E+00
  36   36   36     Cr   24  --   4.99395511E+01  2.16814273E+01  1.36394077E+00  1.18313306E+01
  37   37   37     Cr   24  --   4.91092961E+01  2.20851459E+01  9.56782277E-01  1.18505378E+01
  38   38   38     Cr   24  --   5.01256003E+01  2.11451766E+01  1.36929825E-01  1.18448168E+01
  39   39   39     Cr   24  --   4.91918686E+01  2.31243147E+01  9.38233113E-01  1.18473871E+01
  40   40   40     Cr   24  --   4.89905677E+01  2.23633747E+01  1.58290043E+00  1.18265493E+01
  41   41   41     Cr   24  --   4.99118980E+01  2.30661864E+01 -1.79790173E+00  1.18362768E+01
  42   42   42     Cr   24  --   4.90142860E+01  2.12874566E+01 -1.42057749E-01  1.18477526E+01
  43   43   43     Cr   24  --   4.90365007E+01  2.14936159E+01  6.86303383E-01  1.18503313E+01
  44   44   44     Cu   29  --   6.61826196E+01  2.70228933E+01  5.96208890E-01  9.83991403E+00
------------------------------------------------------------------------------------------------
  Sum                            3.63558197E+03  4.75128093E+02  1.69186887E-12  3.16000000E+02
```

critic2 took 17.8 s, reading the grids included, with 16 threads (AMD EPYC).

The basins hold 316.000 of the cell's 316 valence electrons, and fill 538.74 of its 538.74 Å³. An atom's charge is the valence count that the calculation gives it, less the electrons N in its basin. Its radius is that of a sphere of the basin's volume.

| Site | Atoms | Fractional position | Valence | N | Charge (e) | Volume (Å³) | Radius (Å) |
| --- | --- | --- | --- | --- | --- | --- | --- |
| Na | 1 | 0.027 0.188 0.121 | 7 | 6.112 | +0.888 | 8.38 | 1.26 |
| Li1 | 1 | 0.710 0.126 0.363 | 3 | 2.083 | +0.917 | 3.33 | 0.93 |
| Li2 | 1 | 0.276 0.431 0.385 | 3 | 2.082 | +0.918 | 3.13 | 0.91 |
| Li3 | 1 | 0.901 0.318 0.629 | 3 | 2.081 | +0.919 | 3.42 | 0.93 |
| Li4 | 1 | 0.173 0.606 0.862 | 3 | 2.085 | +0.915 | 3.06 | 0.90 |
| Li5 | 1 | 0.833 0.990 0.857 | 3 | 2.084 | +0.916 | 3.31 | 0.92 |
| Li6 | 1 | 0.479 0.881 0.109 | 3 | 2.084 | +0.916 | 3.27 | 0.92 |
| Cr1 | 1 | 0.927 0.768 0.173 | 14 | 11.831 | +2.169 | 7.40 | 1.21 |
| Cr2 | 1 | 0.942 0.800 0.577 | 14 | 11.851 | +2.149 | 7.28 | 1.20 |
| Cr3 | 1 | 0.197 0.037 0.425 | 14 | 11.845 | +2.155 | 7.43 | 1.21 |
| Cr4 | 1 | 0.256 0.981 0.844 | 14 | 11.847 | +2.153 | 7.29 | 1.20 |
| Cr5 | 1 | 0.495 0.257 0.667 | 14 | 11.826 | +2.174 | 7.26 | 1.20 |
| Cr6 | 1 | 0.529 0.271 0.073 | 14 | 11.836 | +2.164 | 7.40 | 1.21 |
| Cr7 | 1 | 0.788 0.504 0.909 | 14 | 11.848 | +2.152 | 7.26 | 1.20 |
| Cr8 | 1 | 0.660 0.546 0.337 | 14 | 11.850 | +2.150 | 7.27 | 1.20 |
| Cu | 1 | 0.551 0.700 0.635 | 11 | 9.840 | +1.160 | 9.81 | 1.33 |
| O1 | 1 | 0.709 0.733 0.226 | 6 | 7.030 | -1.030 | 14.86 | 1.53 |
| O2 | 1 | 0.095 0.589 0.243 | 6 | 6.769 | -0.769 | 17.44 | 1.61 |
| O3 | 1 | 0.083 0.605 0.523 | 6 | 6.791 | -0.791 | 16.70 | 1.59 |
| O4 | 1 | 0.718 0.856 0.562 | 6 | 6.858 | -0.858 | 15.21 | 1.54 |
| O5 | 1 | 0.889 0.958 0.223 | 6 | 6.900 | -0.900 | 16.31 | 1.57 |
| O6 | 1 | 0.270 0.039 0.260 | 6 | 6.876 | -0.876 | 16.67 | 1.58 |
| O7 | 1 | 0.695 0.528 0.495 | 6 | 6.909 | -0.909 | 14.33 | 1.51 |
| O8 | 1 | 0.989 0.989 0.468 | 6 | 7.013 | -1.013 | 14.45 | 1.51 |
| O9 | 1 | 0.365 0.875 0.510 | 6 | 6.830 | -0.830 | 15.36 | 1.54 |
| O10 | 1 | 0.351 0.775 0.795 | 6 | 6.880 | -0.880 | 13.90 | 1.49 |
| O11 | 1 | 0.041 0.105 0.800 | 6 | 6.907 | -0.907 | 16.44 | 1.58 |
| O12 | 1 | 0.132 0.240 0.468 | 6 | 6.901 | -0.901 | 17.32 | 1.60 |
| O13 | 1 | 0.498 0.265 0.505 | 6 | 6.908 | -0.908 | 15.03 | 1.53 |
| O14 | 1 | 0.965 0.789 0.735 | 6 | 6.923 | -0.923 | 15.47 | 1.55 |
| O15 | 1 | 0.408 0.093 0.762 | 6 | 6.965 | -0.965 | 15.63 | 1.55 |
| O16 | 1 | 0.714 0.191 0.699 | 6 | 6.930 | -0.930 | 15.35 | 1.54 |
| O17 | 1 | 0.581 0.077 0.019 | 6 | 6.932 | -0.932 | 16.20 | 1.57 |
| O18 | 1 | 0.349 0.440 0.007 | 6 | 6.773 | -0.773 | 17.38 | 1.61 |
| O19 | 1 | 0.359 0.461 0.710 | 6 | 6.800 | -0.800 | 15.64 | 1.55 |
| O20 | 1 | 0.757 0.520 0.750 | 6 | 6.932 | -0.932 | 14.39 | 1.51 |
| O21 | 1 | 0.252 0.956 0.008 | 6 | 6.888 | -0.888 | 16.67 | 1.58 |
| O22 | 1 | 0.737 0.320 0.016 | 6 | 7.005 | -1.005 | 14.24 | 1.50 |
| O23 | 1 | 0.012 0.444 0.921 | 6 | 6.846 | -0.846 | 16.97 | 1.59 |
| O24 | 1 | 0.798 0.347 0.284 | 6 | 6.902 | -0.902 | 16.07 | 1.57 |
| O25 | 1 | 0.437 0.602 0.330 | 6 | 6.779 | -0.779 | 17.04 | 1.60 |
| O26 | 1 | 0.649 0.697 0.968 | 6 | 6.806 | -0.806 | 16.62 | 1.58 |
| O27 | 1 | 0.981 0.787 0.006 | 6 | 6.893 | -0.893 | 14.97 | 1.53 |
| O28 | 1 | 0.485 0.251 0.240 | 6 | 6.866 | -0.866 | 15.81 | 1.56 |

For an error bar the charges were found again in r²SCAN with lighter settings: 500 eV, a 2×2×2 mesh, a grid of 108×120×144 points and no rVV10.

```
* Integrated atomic properties
# Integrable properties 1 to 4
# Id   cp   ncp   Name  Z   mult     Volume            Pop             Lap          electrons
  1    1    1      Li   3   --   2.26140956E+01  2.08320295E+00 -1.64982932E-01  2.08325379E+00
  2    2    2      Li   3   --   2.12607161E+01  2.08236417E+00 -2.12785602E-01  2.08308226E+00
  3    3    3      Li   3   --   2.32161854E+01  2.08068741E+00  1.28840040E+00  2.08132679E+00
  4    4    4      Li   3   --   2.07699880E+01  2.08558169E+00 -3.18863469E-01  2.08591931E+00
  5    5    5      Li   3   --   2.24420475E+01  2.08455862E+00 -1.46968778E-01  2.08471138E+00
  6    6    6      Li   3   --   2.21885442E+01  2.08418700E+00 -8.81979762E-02  2.08479157E+00
  7    7    7      O    8   --   1.00049789E+02  8.98241028E+00 -7.28192997E+00  7.02294728E+00
  8    8    8      O    8   --   1.17404678E+02  8.81171152E+00 -1.45957373E+00  6.76273666E+00
  9    9    9      O    8   --   1.12460056E+02  8.76417958E+00 -1.16807261E+00  6.78478909E+00
  10   10   10     O    8   --   1.02405287E+02  8.84197753E+00  4.23457773E+00  6.85256439E+00
  11   11   11     O    8   --   1.09995696E+02  9.01220512E+00 -8.87697234E+00  6.89491977E+00
  12   12   12     O    8   --   1.12251638E+02  8.83992873E+00  6.06019378E-01  6.87012852E+00
  13   13   13     O    8   --   9.64631829E+01  8.88232455E+00  7.17914900E-01  6.90293877E+00
  14   14   14     O    8   --   9.72339856E+01  8.98547210E+00 -1.53395434E+00  7.00526531E+00
  15   15   15     O    8   --   1.03482565E+02  8.78621908E+00  2.29455808E-01  6.82399272E+00
  16   16   16     O    8   --   9.37060197E+01  8.87473974E+00  3.21098083E-01  6.87418186E+00
  17   17   17     O    8   --   1.10809539E+02  8.88914876E+00  9.97587542E-02  6.90231773E+00
  18   18   18     O    8   --   1.16928321E+02  8.87323188E+00  2.37002342E-01  6.89603150E+00
  19   19   19     O    8   --   1.01337055E+02  8.87848152E+00  1.07417052E+00  6.90299776E+00
  20   20   20     O    8   --   1.04353471E+02  8.93518864E+00  5.40213686E+00  6.91784867E+00
  21   21   21     O    8   --   1.05233432E+02  9.01885924E+00  2.53445556E-01  6.95783698E+00
  22   22   22     O    8   --   1.03312915E+02  8.94513241E+00 -4.24584291E-01  6.92511334E+00
  23   23   23     O    8   --   1.09292432E+02  8.94206240E+00  1.60259823E-01  6.92690435E+00
  24   24   24     O    8   --   1.17136878E+02  8.76788165E+00 -2.39842004E-01  6.76704946E+00
  25   25   25     O    8   --   1.05281966E+02  8.81740283E+00  2.32940985E-01  6.79301484E+00
  26   26   26     O    8   --   9.70550238E+01  8.94304283E+00  6.62441158E-01  6.92646866E+00
  27   27   27     O    8   --   1.12231316E+02  8.89674074E+00  1.81179294E+00  6.88197232E+00
  28   28   28     O    8   --   9.58957295E+01  8.96370818E+00 -8.04041575E-01  6.99698460E+00
  29   29   29     O    8   --   1.14072807E+02  8.80601776E+00  2.12081142E+00  6.84112987E+00
  30   30   30     O    8   --   1.08539188E+02  8.91427543E+00  5.88825544E-02  6.89646612E+00
  31   31   31     O    8   --   1.14578241E+02  8.73704385E+00  4.16728792E-01  6.77350573E+00
  32   32   32     O    8   --   1.12340148E+02  8.78652507E+00  3.37448733E-02  6.80071623E+00
  33   33   33     O    8   --   1.00826331E+02  8.89209160E+00  1.00694064E+00  6.88777697E+00
  34   34   34     O    8   --   1.06465881E+02  8.82257951E+00  2.68562116E-01  6.85981507E+00
  35   35   35     Na   11  --   5.66614162E+01  1.00120727E+01  1.71277947E+00  6.11255385E+00
  36   36   36     Cr   24  --   5.04228868E+01  2.45987776E+01  1.23720198E+01  1.18514088E+01
  37   37   37     Cr   24  --   4.95834637E+01  2.41597940E+01 -1.10007516E+01  1.18700995E+01
  38   38   38     Cr   24  --   5.05501552E+01  2.12793356E+01  1.45360889E+00  1.18645995E+01
  39   39   39     Cr   24  --   4.95305295E+01  2.08191641E+01 -5.82298351E-01  1.18667323E+01
  40   40   40     Cr   24  --   4.95458145E+01  2.14867892E+01 -1.01660427E+00  1.18467574E+01
  41   41   41     Cr   24  --   5.04044053E+01  2.09399480E+01  8.79758613E-01  1.18570104E+01
  42   42   42     Cr   24  --   4.94968861E+01  2.17423613E+01 -3.39098633E+00  1.18678050E+01
  43   43   43     Cr   24  --   4.94990591E+01  2.08336521E+01 -7.13382210E-01  1.18701158E+01
  44   44   44     Cu   29  --   6.62522068E+01  2.65525394E+01  1.76954003E+00  9.84141983E+00
------------------------------------------------------------------------------------------------
  Sum                            3.63558197E+03  4.73535598E+02 -5.79958304E-12  3.16000002E+02
```

critic2 took 6.3 s, reading the grids included, with 16 threads (Intel(R) Xeon(R) Processor @ 2.80GHz).

Then they were found with those settings in the hybrid HSE06.

```
       N       E                     dE             d eps       ncg     rms          rms(c)
DAV:   1    -0.408369688714E+03   -0.40837E+03   -0.56458E+00  5028   0.362E+01    0.684E+00
DAV:   2    -0.407658310116E+03    0.71138E+00   -0.30059E+00  4920   0.282E+01    0.433E+00
DAV:   3    -0.407909665355E+03   -0.25136E+00   -0.81077E-01  5784   0.700E+00    0.438E+00
DAV:   4    -0.407815686939E+03    0.93978E-01   -0.22669E-01  5300   0.851E+00    0.219E+00
DAV:   5    -0.407833647280E+03   -0.17960E-01   -0.11419E-01  4964   0.363E+00    0.157E+00
DAV:   6    -0.407830347650E+03    0.32996E-02   -0.50340E-02  5136   0.316E+00    0.130E+00
DAV:   7    -0.407830173585E+03    0.17406E-03   -0.18518E-02  3904   0.171E+00    0.800E-01
DAV:   8    -0.407830360463E+03   -0.18688E-03   -0.22826E-03  2384   0.749E-01    0.583E-01
DAV:   9    -0.407830018703E+03    0.34176E-03   -0.17580E-03  2232   0.694E-01    0.497E-01
DAV:  10    -0.407830040567E+03   -0.21864E-04   -0.86863E-04  2072   0.394E-01    0.362E-01
DAV:  11    -0.407830029846E+03    0.10721E-04   -0.83079E-04  1948   0.317E-01    0.257E-01
DAV:  12    -0.407830064928E+03   -0.35082E-04   -0.59572E-04  1924   0.351E-01    0.186E-01
DAV:  13    -0.407830101186E+03   -0.36257E-04   -0.52107E-04  1912   0.235E-01    0.132E-01
DAV:  14    -0.407830136152E+03   -0.34966E-04   -0.37227E-04  1876   0.281E-01
   1 F= -.40783014E+03 E0= -.40783014E+03  d E =-.109180E-75
```

```
* Integrated atomic properties
# Integrable properties 1 to 4
# Id   cp   ncp   Name  Z   mult     Volume            Pop             Lap          electrons
  1    1    1      Li   3   --   2.28090821E+01  2.08583904E+00 -1.69552285E-01  2.08593141E+00
  2    2    2      Li   3   --   2.14241789E+01  2.08488985E+00 -1.75712916E-01  2.08568229E+00
  3    3    3      Li   3   --   2.34545915E+01  2.08364773E+00  1.38302962E+00  2.08429956E+00
  4    4    4      Li   3   --   2.09087741E+01  2.08766755E+00 -3.30196518E-01  2.08807084E+00
  5    5    5      Li   3   --   2.26417254E+01  2.08727602E+00 -1.80777182E-01  2.08746520E+00
  6    6    6      Li   3   --   2.23596644E+01  2.08676322E+00 -1.20745111E-01  2.08737770E+00
  7    7    7      O    8   --   1.00065985E+02  9.00602513E+00 -7.00009900E+00  7.04621871E+00
  8    8    8      O    8   --   1.17397060E+02  8.81872336E+00 -1.26774282E+00  6.77006627E+00
  9    9    9      O    8   --   1.12461810E+02  8.77112639E+00 -1.26754107E+00  6.79179012E+00
  10   10   10     O    8   --   1.02300667E+02  8.83908660E+00  4.16325996E+00  6.85003729E+00
  11   11   11     O    8   --   1.09912075E+02  9.02114814E+00 -8.73273479E+00  6.90410074E+00
  12   12   12     O    8   --   1.12118933E+02  8.84955324E+00  6.24402783E-01  6.87974462E+00
  13   13   13     O    8   --   9.63486323E+01  8.87969698E+00  6.63628313E-01  6.90051227E+00
  14   14   14     O    8   --   9.72504552E+01  9.00953679E+00 -1.43258129E+00  7.02890577E+00
  15   15   15     O    8   --   1.03362046E+02  8.77870092E+00  2.35744534E-01  6.81695126E+00
  16   16   16     O    8   --   9.35296622E+01  8.86819529E+00  3.54080505E-01  6.86786958E+00
  17   17   17     O    8   --   1.10707070E+02  8.89733215E+00  1.37042512E-01  6.91032448E+00
  18   18   18     O    8   --   1.16849029E+02  8.88312635E+00  1.94581986E-01  6.90592368E+00
  19   19   19     O    8   --   1.01192424E+02  8.88717354E+00  1.06882394E+00  6.91156344E+00
  20   20   20     O    8   --   1.04278114E+02  8.94461323E+00  5.34571454E+00  6.92718182E+00
  21   21   21     O    8   --   1.05437212E+02  9.04401484E+00  2.36157438E-01  6.98254322E+00
  22   22   22     O    8   --   1.03209556E+02  8.95310220E+00 -4.32880623E-01  6.93306462E+00
  23   23   23     O    8   --   1.09202344E+02  8.95204605E+00  1.79030789E-01  6.93704973E+00
  24   24   24     O    8   --   1.17164291E+02  8.77460501E+00 -2.51072051E-01  6.77404916E+00
  25   25   25     O    8   --   1.05223630E+02  8.81969011E+00  1.93864316E-01  6.79536201E+00
  26   26   26     O    8   --   9.69663809E+01  8.94273690E+00  6.67433574E-01  6.92636936E+00
  27   27   27     O    8   --   1.12174356E+02  8.90678763E+00  1.66063248E+00  6.89184762E+00
  28   28   28     O    8   --   9.59266442E+01  8.98813917E+00 -8.04177457E-01  7.02109274E+00
  29   29   29     O    8   --   1.14049671E+02  8.81543774E+00  2.10100802E+00  6.85044112E+00
  30   30   30     O    8   --   1.08449694E+02  8.92318356E+00  9.73085141E-02  6.90530131E+00
  31   31   31     O    8   --   1.14622306E+02  8.74360304E+00  3.34326879E-01  6.78003594E+00
  32   32   32     O    8   --   1.12279879E+02  8.79240866E+00  4.14875235E-02  6.80651582E+00
  33   33   33     O    8   --   1.00686022E+02  8.90138901E+00  1.04265281E+00  6.89712224E+00
  34   34   34     O    8   --   1.06359746E+02  8.83202107E+00  2.56083613E-01  6.86936704E+00
  35   35   35     Na   11  --   5.68334695E+01  1.00129825E+01  1.65907569E+00  6.11361465E+00
  36   36   36     Cr   24  --   5.04034091E+01  2.45568571E+01  1.20297779E+01  1.18090476E+01
  37   37   37     Cr   24  --   4.95588068E+01  2.41165560E+01 -1.09289013E+01  1.18259941E+01
  38   38   38     Cr   24  --   5.05406844E+01  2.12373502E+01  1.34805297E+00  1.18221436E+01
  39   39   39     Cr   24  --   4.95333817E+01  2.07774377E+01 -5.64502290E-01  1.18234883E+01
  40   40   40     Cr   24  --   4.95056007E+01  2.14419118E+01 -9.99029382E-01  1.18014898E+01
  41   41   41     Cr   24  --   5.03887232E+01  2.08976668E+01  8.66015295E-01  1.18146598E+01
  42   42   42     Cr   24  --   4.94656860E+01  2.16984608E+01 -3.34683601E+00  1.18238194E+01
  43   43   43     Cr   24  --   4.94585167E+01  2.07901266E+01 -6.78047466E-01  1.18262440E+01
  44   44   44     Cu   29  --   6.67699826E+01  2.66473116E+01  1.79991306E+00  9.93932194E+00
------------------------------------------------------------------------------------------------
  Sum                            3.63558197E+03  4.73535948E+02 -2.22488694E-12  3.16000002E+02
```

The error bar is the root of the sum of the squares of the two changes in each element's mean. It covers the settings and the choice between these two functionals, and not the choice of how to divide space.

| Element | First run (e) | Lighter settings (e) | HSE06 (e) | ± |
| --- | --- | --- | --- | --- |
| Na | +0.888 | +0.887 | +0.886 | 0.001 |
| Li | +0.917 | +0.916 | +0.914 | 0.003 |
| Cr | +2.158 | +2.138 | +2.182 | 0.048 |
| Cu | +1.160 | +1.159 | +1.061 | 0.098 |
| O | -0.886 | -0.880 | -0.889 | 0.010 |

Hirshfeld's rule divides space otherwise. It shares the density at each point among the atoms in proportion to their free, neutral densities, and usually gives smaller charges. Here it was applied to the smooth valence density of the first run.

```
* Integrated atomic properties
# Integrable properties 1 to 4
# Id   cp   ncp   Name  Z   mult     Volume            Pop             Lap          electrons
  1    1    1      Li   3   --   8.06454591E+01  2.84143115E+00  2.48358570E+00  2.82995041E+00
  2    2    2      Li   3   --   8.58204462E+01  2.85007396E+00  2.54856021E+00  2.83975363E+00
  3    3    3      Li   3   --   8.50305495E+01  2.83373902E+00  2.46266577E+00  2.82281696E+00
  4    4    4      Li   3   --   8.03670452E+01  2.86162597E+00  2.56884061E+00  2.84981470E+00
  5    5    5      Li   3   --   7.89720637E+01  2.84183339E+00  2.44136625E+00  2.83129645E+00
  6    6    6      Li   3   --   8.74279361E+01  2.83597186E+00  2.45878605E+00  2.82423925E+00
  7    7    7      O    8   --   6.23644320E+01  8.29923632E+00 -1.79616864E+00  6.31628747E+00
  8    8    8      O    8   --   7.51523821E+01  8.22411467E+00 -1.30732166E+00  6.24231591E+00
  9    9    9      O    8   --   7.31535884E+01  8.26916949E+00 -1.34554738E+00  6.25193110E+00
  10   10   10     O    8   --   6.65993554E+01  8.25617433E+00 -1.45502040E+00  6.26644094E+00
  11   11   11     O    8   --   6.94221787E+01  8.32254092E+00 -1.53204178E+00  6.29132197E+00
  12   12   12     O    8   --   7.08062886E+01  8.27589667E+00 -1.48649422E+00  6.28465476E+00
  13   13   13     O    8   --   6.31600798E+01  8.31405750E+00 -1.53701335E+00  6.28068688E+00
  14   14   14     O    8   --   6.12383572E+01  8.28495964E+00 -1.81530815E+00  6.29868899E+00
  15   15   15     O    8   --   6.64380070E+01  8.25674672E+00 -1.37492469E+00  6.25573724E+00
  16   16   16     O    8   --   6.32054379E+01  8.26966945E+00 -1.43719532E+00  6.27106024E+00
  17   17   17     O    8   --   6.91461591E+01  8.32554395E+00 -1.58558885E+00  6.28124578E+00
  18   18   18     O    8   --   7.26902949E+01  8.27932017E+00 -1.55291728E+00  6.28852496E+00
  19   19   19     O    8   --   6.67072377E+01  8.30587486E+00 -1.53349323E+00  6.29667290E+00
  20   20   20     O    8   --   6.73538600E+01  8.29689852E+00 -1.56501958E+00  6.30085864E+00
  21   21   21     O    8   --   6.44670213E+01  8.29096361E+00 -1.65155622E+00  6.29745654E+00
  22   22   22     O    8   --   6.67470846E+01  8.29163307E+00 -1.56704007E+00  6.30459170E+00
  23   23   23     O    8   --   6.87306173E+01  8.27666889E+00 -1.59394714E+00  6.29618064E+00
  24   24   24     O    8   --   7.44718012E+01  8.22747452E+00 -1.29614943E+00  6.24322680E+00
  25   25   25     O    8   --   7.05309563E+01  8.24706598E+00 -1.34329034E+00  6.25954578E+00
  26   26   26     O    8   --   6.25821177E+01  8.35514725E+00 -1.55543698E+00  6.29100528E+00
  27   27   27     O    8   --   7.07218700E+01  8.27480974E+00 -1.42823866E+00  6.29614956E+00
  28   28   28     O    8   --   6.06979180E+01  8.37236259E+00 -1.76130159E+00  6.30159920E+00
  29   29   29     O    8   --   7.24249919E+01  8.28573752E+00 -1.45617305E+00  6.26799995E+00
  30   30   30     O    8   --   6.86090673E+01  8.34562574E+00 -1.52389831E+00  6.29202965E+00
  31   31   31     O    8   --   7.39924468E+01  8.22832758E+00 -1.38438790E+00  6.23589165E+00
  32   32   32     O    8   --   7.17083977E+01  8.23684557E+00 -1.42430178E+00  6.25008263E+00
  33   33   33     O    8   --   6.66372186E+01  8.27244279E+00 -1.56122832E+00  6.28111934E+00
  34   34   34     O    8   --   6.88100492E+01  8.30883819E+00 -1.51256674E+00  6.26820622E+00
  35   35   35     Na   11  --   1.15219202E+02  1.08649671E+01  1.83915168E+00  6.74890015E+00
  36   36   36     Cr   24  --   1.30223333E+02  2.30802910E+01  2.97107175E+00  1.32200766E+01
  37   37   37     Cr   24  --   1.23744144E+02  2.34947977E+01  3.01028713E+00  1.32500292E+01
  38   38   38     Cr   24  --   1.29644827E+02  2.25433463E+01  3.02910174E+00  1.32323639E+01
  39   39   39     Cr   24  --   1.25464334E+02  2.45276530E+01  2.98321093E+00  1.32396126E+01
  40   40   40     Cr   24  --   1.25264867E+02  2.37755411E+01  2.99356203E+00  1.32287765E+01
  41   41   41     Cr   24  --   1.28574884E+02  2.44608624E+01  2.87557688E+00  1.32208243E+01
  42   42   42     Cr   24  --   1.23790440E+02  2.26922663E+01  3.07018711E+00  1.32408144E+01
  43   43   43     Cr   24  --   1.24057584E+02  2.28969162E+01  3.04285248E+00  1.32432867E+01
  44   44   44     Cu   29  --   1.02765640E+02  2.77326303E+01  1.60476473E+00  1.05659318E+01
------------------------------------------------------------------------------------------------
  Sum                            3.63558197E+03  4.75128093E+02  3.51778606E-11  3.16000000E+02
```

critic2 took 45.3 s, reading the grids included, with 16 threads (AMD EPYC).

| Element | Valence | Mean N | Hirshfeld charge (e) | Bader charge (e) |
| --- | --- | --- | --- | --- |
| Na | 7 | 6.749 | +0.251 | +0.888 |
| Li | 3 | 2.833 | +0.167 | +0.917 |
| Cr | 14 | 13.234 | +0.766 | +2.158 |
| Cu | 11 | 10.566 | +0.434 | +1.160 |
| O | 6 | 6.279 | -0.279 | -0.886 |

The nominal charges are oxidation states that were assumed with the composition, and not calculated, so they need not be this structure's. Against them the mean Bader charges are Na +0.89 for +1 (89%), Li +0.92 for +1 (92%), Cr +2.16 for +6 (36%), Cu +1.16 for +1 (116%) and O -0.89 for -2 (44%).

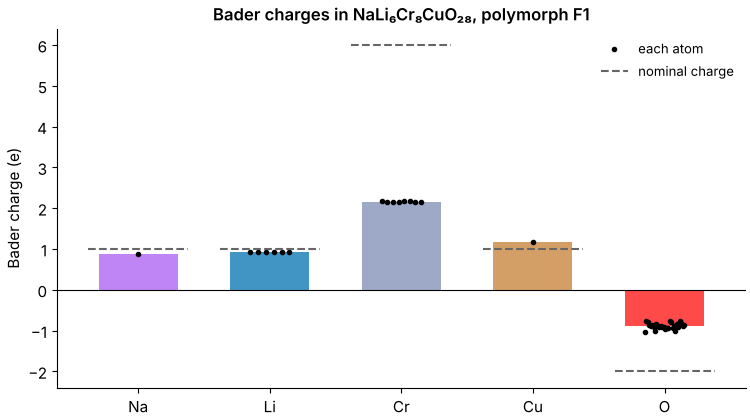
Ordering F1-25 (P1). The Bader charge of each atom (dots) and each element's mean (bars), with the assumed nominal charges (dashed).

Neighbours are pairs with no third atom in the sphere that they span, and within 1.2 times either atom's nearest distance, with each distance scaled by the two covalent radii. A contact with under a fifth of the density of the densest one between the same elements is left out, as is one whose line dips twice. Along each pair's straight line the density of all electrons was interpolated, and its least value found. That lies close to the bond critical point of an unbent bond. It is low where closed shells touch, and higher where electrons are shared. Its place divides the distance into two radii.

| Pair | Distance (Å) | In the cell | Least density (e/Å³) | First radius (Å) | Second radius (Å) |
| --- | --- | --- | --- | --- | --- |
| Cr1–O2 | 1.587 | 1 | 1.883 | 0.83 | 0.76 |
| Cr6–O18 | 1.587 | 1 | 1.882 | 0.83 | 0.76 |
| Cr2–O3 | 1.592 | 1 | 1.855 | 0.83 | 0.76 |
| Cr8–O25 | 1.595 | 1 | 1.849 | 0.83 | 0.77 |
| Cr7–O26 | 1.596 | 1 | 1.833 | 0.83 | 0.77 |
| Cr5–O19 | 1.597 | 1 | 1.837 | 0.83 | 0.77 |
| Cr7–O23 | 1.609 | 1 | 1.784 | 0.84 | 0.77 |
| Cr3–O9 | 1.611 | 1 | 1.732 | 0.84 | 0.77 |
| Cr6–O28 | 1.614 | 1 | 1.755 | 0.84 | 0.77 |
| Cr3–O6 | 1.615 | 1 | 1.743 | 0.84 | 0.78 |
| Cr4–O21 | 1.615 | 1 | 1.747 | 0.84 | 0.78 |
| Cr8–O24 | 1.616 | 1 | 1.740 | 0.84 | 0.78 |
| Cr1–O5 | 1.618 | 1 | 1.728 | 0.84 | 0.78 |
| Cr1–O27 | 1.619 | 1 | 1.727 | 0.84 | 0.78 |
| Cr4–O11 | 1.619 | 1 | 1.730 | 0.84 | 0.78 |
| Cr5–O13 | 1.620 | 1 | 1.724 | 0.84 | 0.78 |
| Cr2–O4 | 1.623 | 1 | 1.705 | 0.84 | 0.78 |
| Cr3–O12 | 1.623 | 1 | 1.714 | 0.84 | 0.78 |
| Cr5–O16 | 1.623 | 1 | 1.711 | 0.84 | 0.78 |
| Cr2–O14 | 1.625 | 1 | 1.698 | 0.83 | 0.80 |
| Cr6–O17 | 1.628 | 1 | 1.688 | 0.85 | 0.78 |
| Cr4–O10 | 1.637 | 1 | 1.640 | 0.83 | 0.80 |
| Cr8–O7 | 1.639 | 1 | 1.625 | 0.84 | 0.80 |
| Cr7–O20 | 1.645 | 1 | 1.593 | 0.84 | 0.81 |
| Cr5–O15 | 1.729 | 1 | 1.198 | 0.88 | 0.85 |
| Cr4–O15 | 1.732 | 1 | 1.188 | 0.88 | 0.85 |
| Cr7–O22 | 1.753 | 1 | 1.157 | 0.89 | 0.86 |
| Cr3–O8 | 1.756 | 1 | 1.153 | 0.90 | 0.86 |
| Cr6–O22 | 1.758 | 1 | 1.139 | 0.90 | 0.86 |
| Cr8–O1 | 1.767 | 1 | 1.117 | 0.88 | 0.88 |
| Cr2–O8 | 1.771 | 1 | 1.102 | 0.90 | 0.87 |
| Cr1–O1 | 1.775 | 1 | 1.095 | 0.89 | 0.89 |
| Cu–O10 | 1.944 | 1 | 0.626 | 0.97 | 0.97 |
| Cu–O9 | 1.958 | 1 | 0.586 | 0.98 | 0.98 |
| Cu–O20 | 1.991 | 1 | 0.553 | 1.00 | 1.00 |
| Cu–O7 | 1.995 | 1 | 0.548 | 1.00 | 1.00 |
| Cu–O4 | 2.079 | 1 | 0.448 | 1.04 | 1.04 |
| Na–O21 | 2.235 | 1 | 0.170 | 1.03 | 1.21 |
| Na–O24 | 2.248 | 1 | 0.157 | 1.03 | 1.21 |
| Na–O6 | 2.318 | 1 | 0.135 | 1.04 | 1.27 |
| Na–O22 | 2.401 | 1 | 0.109 | 1.08 | 1.32 |
| Na–O5 | 2.438 | 1 | 0.096 | 1.10 | 1.34 |
| Na–O23 | 2.482 | 1 | 0.091 | 1.12 | 1.37 |
| Li1–O13 | 1.993 | 1 | 0.161 | 0.76 | 1.24 |
| Li6–O17 | 2.001 | 1 | 0.154 | 0.76 | 1.24 |
| Li1–O5 | 2.012 | 1 | 0.147 | 0.76 | 1.25 |
| Li5–O14 | 2.015 | 1 | 0.150 | 0.77 | 1.25 |
| Li5–O16 | 2.023 | 1 | 0.143 | 0.77 | 1.25 |
| Li3–O20 | 2.025 | 1 | 0.146 | 0.77 | 1.26 |
| Li6–O21 | 2.026 | 1 | 0.144 | 0.77 | 1.26 |
| Li2–O2 | 2.028 | 1 | 0.136 | 0.77 | 1.26 |
| Li4–O19 | 2.028 | 1 | 0.137 | 0.77 | 1.26 |
| Li3–O16 | 2.031 | 1 | 0.141 | 0.77 | 1.26 |
| Li4–O18 | 2.033 | 1 | 0.134 | 0.77 | 1.26 |
| Li5–O27 | 2.040 | 1 | 0.140 | 0.78 | 1.26 |
| Li2–O3 | 2.054 | 1 | 0.126 | 0.78 | 1.27 |
| Li3–O12 | 2.074 | 1 | 0.127 | 0.79 | 1.29 |
| Li4–O23 | 2.078 | 1 | 0.120 | 0.79 | 1.29 |
| Li6–O26 | 2.083 | 1 | 0.117 | 0.79 | 1.29 |
| Li4–O14 | 2.085 | 1 | 0.123 | 0.79 | 1.29 |
| Li2–O13 | 2.086 | 1 | 0.121 | 0.79 | 1.29 |
| Li1–O24 | 2.094 | 1 | 0.120 | 0.80 | 1.30 |
| Li6–O1 | 2.095 | 1 | 0.120 | 0.80 | 1.30 |
| Li5–O11 | 2.110 | 1 | 0.114 | 0.80 | 1.31 |
| Li6–O6 | 2.112 | 1 | 0.112 | 0.80 | 1.31 |
| Li4–O27 | 2.115 | 1 | 0.112 | 0.80 | 1.31 |
| Li1–O28 | 2.116 | 1 | 0.112 | 0.80 | 1.31 |
| Li2–O25 | 2.156 | 1 | 0.096 | 0.82 | 1.34 |
| Li2–O28 | 2.159 | 1 | 0.098 | 0.82 | 1.34 |
| Li3–O7 | 2.166 | 1 | 0.098 | 0.82 | 1.34 |
| Li2–O12 | 2.179 | 1 | 0.092 | 0.83 | 1.35 |
| Li5–O17 | 2.183 | 1 | 0.093 | 0.83 | 1.35 |
| Li3–O11 | 2.204 | 1 | 0.086 | 0.84 | 1.37 |
| Li4–O10 | 2.235 | 1 | 0.080 | 0.85 | 1.39 |
| Li1–O8 | 2.318 | 1 | 0.066 | 0.86 | 1.46 |

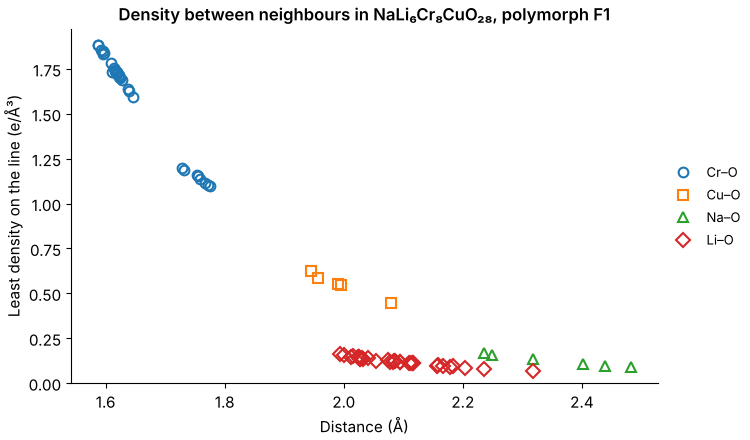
Ordering F1-25 (P1). The least electron density on the straight line between each pair of neighbours, against their distance.

This is the density in e/Å³ along the densest contact of each pair of elements, against the share of the way from the first atom to the second.

| Share | Cr–O, 1.59 Å | Cu–O, 1.94 Å | Na–O, 2.24 Å | Li–O, 1.99 Å |
| --- | --- | --- | --- | --- |
| 0.15 | 27.6 | 38.4 | 12.4 | 3.81 |
| 0.20 | 16.1 | 19.7 | 5.33 | 1.44 |
| 0.25 | 11.9 | 8.75 | 2.21 | 0.587 |
| 0.30 | 7.86 | 3.86 | 0.93 | 0.272 |
| 0.35 | 4.88 | 1.83 | 0.417 | 0.171 |
| 0.40 | 3.11 | 1.01 | 0.223 | 0.166 |
| 0.45 | 2.23 | 0.698 | 0.17 | 0.215 |
| 0.50 | 1.9 | 0.626 | 0.197 | 0.312 |
| 0.55 | 1.95 | 0.705 | 0.289 | 0.474 |
| 0.60 | 2.27 | 0.939 | 0.464 | 0.745 |
| 0.65 | 2.85 | 1.37 | 0.781 | 1.2 |
| 0.70 | 3.71 | 2.05 | 1.34 | 1.92 |
| 0.75 | 4.84 | 3.11 | 2.29 | 3.04 |
| 0.80 | 6.18 | 4.58 | 3.81 | 4.65 |
| 0.85 | 8.58 | 6.42 | 5.91 | 6.68 |

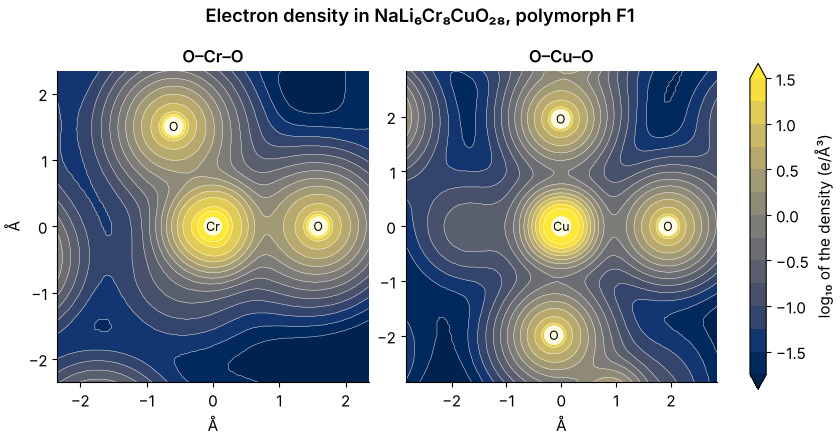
Ordering F1-25 (P1). The density of all electrons in planes through O–Cr–O and O–Cu–O, with contours a quarter of a decade apart. Atoms within 0.35 Å of a plane are labelled.

The electron localisation function, ELF, is near 1 where electrons pair, 0.5 in a uniform gas, and near 0 between closed shells. It was found from the smooth valence orbitals on a grid of 48×48×60 points, so it is only qualitative near a nucleus, and means nothing inside the cores. These are its values along the same lines.

| Share | Cr–O | Cu–O | Na–O | Li–O |
| --- | --- | --- | --- | --- |
| 0.25 | 0.67 | 0.05 | 0.31 | 0.55 |
| 0.30 | 0.65 | 0.11 | 0.31 | 0.07 |
| 0.35 | 0.55 | 0.15 | 0.16 | 0.01 |
| 0.40 | 0.42 | 0.15 | 0.04 | 0.04 |
| 0.45 | 0.32 | 0.14 | 0.03 | 0.23 |
| 0.50 | 0.33 | 0.19 | 0.11 | 0.56 |
| 0.55 | 0.47 | 0.39 | 0.43 | 0.76 |
| 0.60 | 0.65 | 0.65 | 0.71 | 0.83 |
| 0.65 | 0.75 | 0.79 | 0.82 | 0.86 |
| 0.70 | 0.76 | 0.82 | 0.86 | 0.87 |
| 0.75 | 0.71 | 0.81 | 0.86 | 0.85 |

| Pair | Mean ELF where the density is least |
| --- | --- |
| Cr–O | 0.35 |
| Cu–O | 0.17 |
| Na–O | 0.02 |
| Li–O | 0.02 |

Its maxima above 0.6 that lie over 0.45 Å from every nucleus mark bonding pairs, lone pairs, or the closed outer shell of an anion or a cation. One this close to a heavy atom can lie inside its core. In a void with almost no density the function is unreliable. Those over 0.5 Å beyond the nearest atom's covalent radius aren't listed. This is the highest beside each site.

| Nearest site | ELF | Fractional position | Distance (Å) | Next nearest | Its distance (Å) |
| --- | --- | --- | --- | --- | --- |
| O2 | 0.88 | 0.146 0.562 0.283 | 0.58 | Li2 | 1.48 |
| O18 | 0.88 | 0.292 0.479 0.967 | 0.60 | Li4 | 1.44 |
| O20 | 0.88 | 0.812 0.458 0.717 | 0.61 | Li3 | 1.43 |
| O28 | 0.88 | 0.417 0.292 0.283 | 0.62 | Li2 | 1.56 |
| O27 | 0.88 | 0.042 0.729 0.967 | 0.63 | Li4 | 1.49 |
| O7 | 0.88 | 0.771 0.479 0.517 | 0.60 | Li3 | 1.62 |
| O23 | 0.87 | 0.062 0.479 0.933 | 0.62 | Li4 | 1.56 |
| O1 | 0.87 | 0.646 0.792 0.200 | 0.57 | Li6 | 1.56 |
| O25 | 0.87 | 0.375 0.583 0.333 | 0.56 | Li2 | 1.65 |
| O26 | 0.87 | 0.646 0.750 0.000 | 0.59 | Li6 | 1.63 |
| O13 | 0.87 | 0.438 0.312 0.467 | 0.61 | Li2 | 1.48 |
| O14 | 0.87 | 0.021 0.729 0.767 | 0.57 | Li4 | 1.53 |
| O6 | 0.87 | 0.333 0.000 0.217 | 0.60 | Li6 | 1.52 |
| O3 | 0.87 | 0.125 0.542 0.483 | 0.65 | Li2 | 1.44 |
| O22 | 0.87 | 0.812 0.250 0.033 | 0.63 | Na | 1.89 |
| O19 | 0.87 | 0.312 0.521 0.750 | 0.63 | Li4 | 1.43 |
| O17 | 0.87 | 0.583 0.000 0.050 | 0.61 | Li6 | 1.45 |
| O8 | 0.87 | 0.917 0.042 0.433 | 0.65 | Li1 | 1.69 |
| O10 | 0.87 | 0.396 0.708 0.833 | 0.60 | Cr4 | 1.98 |
| O21 | 0.87 | 0.312 0.896 0.050 | 0.65 | Li6 | 1.50 |
| O12 | 0.87 | 0.125 0.312 0.433 | 0.59 | Li2 | 1.73 |
| O4 | 0.87 | 0.667 0.917 0.600 | 0.62 | Cr2 | 1.89 |
| O16 | 0.87 | 0.771 0.229 0.683 | 0.62 | Li3 | 1.42 |
| O24 | 0.86 | 0.771 0.312 0.250 | 0.61 | Li1 | 1.82 |
| O5 | 0.86 | 0.917 0.000 0.250 | 0.61 | Li1 | 1.77 |
| O9 | 0.86 | 0.396 0.833 0.467 | 0.56 | Cr3 | 1.71 |
| O11 | 0.86 | 0.958 0.146 0.833 | 0.62 | Li5 | 1.85 |
| O15 | 0.85 | 0.479 0.021 0.767 | 0.59 | Cr4 | 1.85 |
| Cr8 | 0.79 | 0.625 0.604 0.350 | 0.46 | O25 | 1.53 |
| Cr3 | 0.78 | 0.146 0.083 0.400 | 0.48 | O6 | 1.52 |
| Cr1 | 0.78 | 0.875 0.812 0.150 | 0.46 | O27 | 1.50 |
| Cr5 | 0.78 | 0.500 0.250 0.717 | 0.50 | O16 | 1.48 |
| Cr6 | 0.78 | 0.479 0.250 0.083 | 0.47 | O17 | 1.48 |
| Cr4 | 0.77 | 0.229 0.042 0.850 | 0.45 | O11 | 1.49 |
| Cr2 | 0.77 | 0.896 0.854 0.600 | 0.49 | O14 | 1.47 |
| Cr7 | 0.77 | 0.833 0.438 0.900 | 0.51 | O23 | 1.49 |

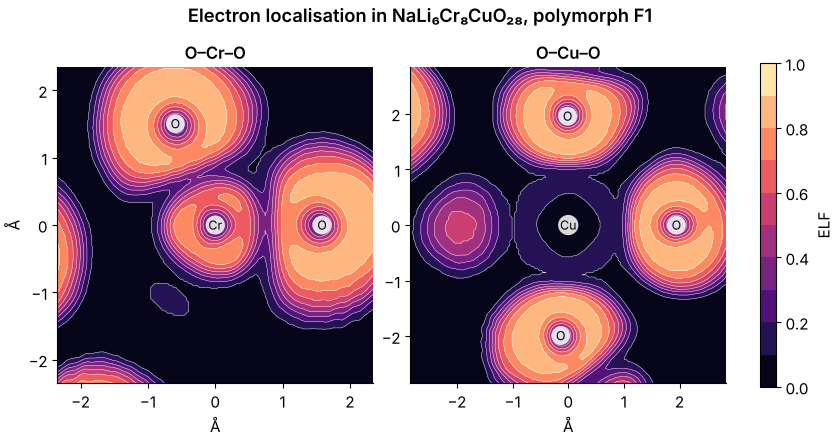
Ordering F1-25 (P1). The electron localisation function of the valence electrons in planes through O–Cr–O and O–Cu–O. Atoms within 0.35 Å of a plane are labelled, and values inside their cores mean nothing. Any specks or ragged edges where the density is low are numerical noise.

VASP averages an electron's electrostatic energy in the smooth density over a small sphere round each nucleus. Between atoms of one element, a lower energy tends to bind the core electrons more tightly. It isn't a core level, which also feels exchange and correlation, and the true shape of the atom's own shells inside its sphere. So calculated core levels can split by more or less. These are VASP's values in eV, with the atoms in order of atomic number.

```
 average (electrostatic) potential at core
       1 -42.1434       2 -41.6152       3 -42.1055       4 -41.5385       5 -41.9555
       6 -41.9147       7-122.7991       8-122.4878       9-122.2439      10-122.3334
      11-122.2297      12-122.2389      13-122.4147      14-122.7209      15-122.6125
      16-122.4404      17-122.2358      18-122.1633      19-122.1797      20-122.0629
      21-122.8001      22-122.1588      23-122.1980      24-122.4954      25-122.2995
      26-122.5086      27-122.2050      28-122.9059      29-122.3862      30-122.2889
      31-122.3855      32-122.4337      33-122.2281      34-122.2705      35 -50.2607
      36-104.0458      37-103.8254      38-103.9623      39-103.8858      40-103.9873
      41-104.0565      42-104.0473      43-103.9644      44 -61.8188
```

| Site | Energy at the core (eV) | Below the element's mean (eV) | Madelung potential of the Bader charges (V) | Of the nominal charges (V) |
| --- | --- | --- | --- | --- |
| Na | -50.261 | 0.00 | -9.48 | -13.81 |
| Li1 | -42.143 | +0.26 | -11.16 | -16.74 |
| Li2 | -41.615 | -0.26 | -12.37 | -22.54 |
| Li3 | -42.105 | +0.23 | -11.29 | -18.60 |
| Li4 | -41.538 | -0.34 | -12.27 | -22.32 |
| Li5 | -41.956 | +0.08 | -11.30 | -17.29 |
| Li6 | -41.915 | +0.04 | -11.68 | -17.76 |
| Cr1 | -104.046 | +0.07 | -24.29 | -61.57 |
| Cr2 | -103.825 | -0.15 | -24.00 | -62.15 |
| Cr3 | -103.962 | -0.01 | -24.28 | -62.20 |
| Cr4 | -103.886 | -0.09 | -24.29 | -62.67 |
| Cr5 | -103.987 | +0.02 | -24.54 | -63.04 |
| Cr6 | -104.056 | +0.08 | -24.14 | -61.81 |
| Cr7 | -104.047 | +0.08 | -23.75 | -61.14 |
| Cr8 | -103.964 | -0.01 | -23.83 | -61.41 |
| Cu | -61.819 | 0.00 | -14.05 | -22.24 |
| O1 | -122.799 | +0.42 | +15.63 | +38.11 |
| O2 | -122.488 | +0.10 | +10.62 | +27.66 |
| O3 | -122.244 | -0.14 | +10.66 | +26.47 |
| O4 | -122.333 | -0.05 | +11.79 | +27.72 |
| O5 | -122.230 | -0.15 | +12.42 | +29.93 |
| O6 | -122.239 | -0.14 | +11.76 | +27.97 |
| O7 | -122.415 | +0.03 | +12.70 | +26.83 |
| O8 | -122.721 | +0.34 | +15.15 | +37.30 |
| O9 | -122.612 | +0.23 | +11.73 | +28.03 |
| O10 | -122.440 | +0.06 | +12.15 | +25.52 |
| O11 | -122.236 | -0.15 | +12.53 | +29.13 |
| O12 | -122.163 | -0.22 | +12.06 | +27.00 |
| O13 | -122.180 | -0.20 | +12.55 | +27.66 |
| O14 | -122.063 | -0.32 | +12.67 | +27.96 |
| O15 | -122.800 | +0.42 | +14.65 | +37.78 |
| O16 | -122.159 | -0.22 | +13.06 | +29.02 |
| O17 | -122.198 | -0.19 | +12.86 | +29.65 |
| O18 | -122.495 | +0.11 | +10.72 | +27.53 |
| O19 | -122.299 | -0.08 | +10.91 | +25.82 |
| O20 | -122.509 | +0.13 | +13.21 | +27.24 |
| O21 | -122.205 | -0.18 | +12.07 | +27.96 |
| O22 | -122.906 | +0.52 | +15.53 | +38.75 |
| O23 | -122.386 | 0.00 | +11.74 | +28.52 |
| O24 | -122.289 | -0.09 | +12.73 | +30.40 |
| O25 | -122.385 | 0.00 | +10.57 | +27.21 |
| O26 | -122.434 | +0.05 | +11.33 | +29.80 |
| O27 | -122.228 | -0.16 | +12.25 | +27.92 |
| O28 | -122.270 | -0.11 | +11.73 | +27.26 |

The Madelung potentials are Ewald sums over point charges at the other nuclei. A higher one binds electrons more tightly, but it leaves out the atom's own charge and the shapes of its neighbours, so it need not follow small shifts. Their energy, E = ½ Σ qV, is -9.28 eV per atom with the Bader charges and -54.22 with the nominal ones.

### Ordering F1-40 (P1)

The cell has 44 atoms, and these vectors in Å, which fix the axes x, y and z and all fractional coordinates: a₁ = (7.7034, -0.0108, -0.0017); a₂ = (3.6309, 7.1625, 0.0045); a₃ = (2.5398, 1.2389, 9.6993). The density is that of r²SCAN+rVV10 in VASP at 600 eV, on a 3×3×2 mesh of k-points, and is tabulated on a grid of 144×144×180 points.

```
       N       E                     dE             d eps       ncg     rms          rms(c)
DAV:   1    -0.420968748011E+03   -0.42097E+03   -0.10644E+01  7512   0.360E+01    0.377E+01
DAV:   2    -0.484753901463E+03   -0.63785E+02   -0.65891E+02  6848   0.228E+02    0.198E+02
DAV:   3    -0.470876009333E+03    0.13878E+02   -0.60583E+01  7608   0.399E+01    0.112E+02
DAV:   4    -0.441711553038E+03    0.29164E+02   -0.87085E+01  6992   0.840E+01    0.575E+01
DAV:   5    -0.427484868777E+03    0.14227E+02   -0.36320E+01  7072   0.651E+01    0.245E+01
DAV:   6    -0.421538274512E+03    0.59466E+01   -0.70607E+00  7536   0.208E+01    0.143E+01
DAV:   7    -0.419348575037E+03    0.21897E+01   -0.17701E+00  7624   0.166E+01    0.104E+01
DAV:   8    -0.417890488841E+03    0.14581E+01   -0.12505E+00  7440   0.158E+01    0.797E+00
DAV:   9    -0.417242038749E+03    0.64845E+00   -0.10134E+00  7600   0.107E+01    0.621E+00
DAV:  10    -0.417002260693E+03    0.23978E+00   -0.60498E-01  7568   0.732E+00    0.467E+00
DAV:  11    -0.416761412564E+03    0.24085E+00   -0.16318E-01  7536   0.518E+00    0.290E+00
DAV:  12    -0.416659379199E+03    0.10203E+00   -0.24754E-01  7608   0.513E+00    0.176E+00
DAV:  13    -0.416673005804E+03   -0.13627E-01   -0.10003E-01  6704   0.258E+00    0.152E+00
DAV:  14    -0.416670976341E+03    0.20295E-02   -0.15872E-02  7544   0.841E-01    0.148E+00
DAV:  15    -0.416703374899E+03   -0.32399E-01   -0.41587E-02  7400   0.237E+00    0.181E+00
DAV:  16    -0.416702716911E+03    0.65799E-03   -0.15606E-02  7672   0.206E+00    0.193E+00
DAV:  17    -0.416672681843E+03    0.30035E-01   -0.19416E-02  7816   0.136E+00    0.118E+00
DAV:  18    -0.416657890643E+03    0.14791E-01   -0.20071E-02  7248   0.121E+00    0.378E-01
DAV:  19    -0.416657173847E+03    0.71680E-03   -0.88412E-03  7720   0.627E-01    0.193E-01
DAV:  20    -0.416657642589E+03   -0.46874E-03   -0.16725E-03  6904   0.383E-01    0.301E-01
DAV:  21    -0.416657223682E+03    0.41891E-03   -0.12405E-03  5592   0.348E-01    0.128E-01
DAV:  22    -0.416657310182E+03   -0.86500E-04   -0.40767E-04  6584   0.175E-01    0.116E-01
DAV:  23    -0.416657256347E+03    0.53835E-04   -0.16709E-04  4848   0.151E-01    0.928E-02
DAV:  24    -0.416657252648E+03    0.36992E-05   -0.17398E-05  2816   0.553E-02
   1 F= -.41665725E+03 E0= -.41665725E+03  d E =-.726208E-15
```

This is critic2's table, with the atoms in order of atomic number. Volumes are in bohr³, each of 0.14818 Å³. The last column has the valence electrons in each basin, and the columns cp, ncp and mult, which label the sites, aren't used. Nor are Pop and Lap, the sums of the whole density and its Laplacian, which the cusps spoil.

```
* Integrated atomic properties
# Integrable properties 1 to 4
# Id   cp   ncp   Name  Z   mult     Volume            Pop             Lap          electrons
  1    1    1      Li   3   --   2.25195224E+01  2.08290042E+00  2.79135962E-02  2.08300033E+00
  2    2    2      Li   3   --   2.10304382E+01  2.08382813E+00  5.89794624E-01  2.08418081E+00
  3    3    3      Li   3   --   2.04092826E+01  2.08660685E+00 -8.64994866E-01  2.08686511E+00
  4    4    4      Li   3   --   2.25986111E+01  2.08315078E+00 -1.12374808E+00  2.08322472E+00
  5    5    5      Li   3   --   2.28949132E+01  2.08163393E+00 -2.14296221E-01  2.08195615E+00
  6    6    6      Li   3   --   2.24468852E+01  2.08446385E+00  1.68033609E-01  2.08473363E+00
  7    7    7      O    8   --   9.71007009E+01  9.05614153E+00  1.53312384E+00  7.05136933E+00
  8    8    8      O    8   --   1.07870477E+02  8.81183215E+00  5.32726497E-01  6.81067757E+00
  9    9    9      O    8   --   1.03767795E+02  8.82721833E+00  8.30109092E-02  6.84057211E+00
  10   10   10     O    8   --   1.05291843E+02  8.87455995E+00  1.13256493E+00  6.87803167E+00
  11   11   11     O    8   --   1.04734601E+02  8.88621590E+00  4.38297378E+00  6.89706839E+00
  12   12   12     O    8   --   1.11502787E+02  8.88361372E+00  1.65364354E-01  6.89427956E+00
  13   13   13     O    8   --   1.02620164E+02  8.92303453E+00 -5.34413464E-01  6.91110624E+00
  14   14   14     O    8   --   1.02084318E+02  8.98122978E+00  5.94903351E-02  6.96851335E+00
  15   15   15     O    8   --   1.08533309E+02  8.86185496E+00 -3.62077106E-02  6.86308788E+00
  16   16   16     O    8   --   1.05240314E+02  8.83053370E+00  8.70676428E-01  6.83705009E+00
  17   17   17     O    8   --   1.06129421E+02  8.86528103E+00  1.07378548E+00  6.88382565E+00
  18   18   18     O    8   --   1.06362110E+02  8.86736490E+00  8.73741041E-01  6.88739584E+00
  19   19   19     O    8   --   9.71384039E+01  8.88739308E+00 -2.67024301E+00  6.88870224E+00
  20   20   20     O    8   --   1.03393469E+02  8.90050059E+00  8.80785673E-03  6.90715134E+00
  21   21   21     O    8   --   1.07311779E+02  8.95113110E+00 -1.33371555E-01  6.96374173E+00
  22   22   22     O    8   --   1.04322449E+02  8.88698517E+00  5.32431929E-02  6.90147640E+00
  23   23   23     O    8   --   1.11518001E+02  8.93072054E+00  3.29296819E-01  6.94545008E+00
  24   24   24     O    8   --   1.15559666E+02  8.77038193E+00 -2.60061917E-01  6.77428138E+00
  25   25   25     O    8   --   1.04709847E+02  8.86454758E+00 -4.28174481E-01  6.82964388E+00
  26   26   26     O    8   --   1.03676887E+02  8.90470069E+00 -1.48325006E+00  6.91359186E+00
  27   27   27     O    8   --   1.11894456E+02  8.88511790E+00 -8.99764904E-01  6.89930889E+00
  28   28   28     O    8   --   9.37321851E+01  9.00570302E+00 -1.02961245E+00  7.00367247E+00
  29   29   29     O    8   --   1.14676941E+02  8.80361694E+00  1.06805555E+00  6.81151034E+00
  30   30   30     O    8   --   1.16676528E+02  8.83672913E+00 -3.80715230E-01  6.83546339E+00
  31   31   31     O    8   --   1.08274872E+02  8.81558774E+00  8.68569652E-01  6.82166680E+00
  32   32   32     O    8   --   1.17617300E+02  8.85922616E+00  5.34165706E-01  6.83649396E+00
  33   33   33     O    8   --   1.01352296E+02  8.96411027E+00 -2.28118257E+00  6.88521968E+00
  34   34   34     O    8   --   9.55225133E+01  8.87332820E+00  5.15910505E-01  6.87890932E+00
  35   35   35     Na   11  --   5.44824005E+01  1.02265553E+01 -1.63211201E-01  6.11537972E+00
  36   36   36     Cr   24  --   5.03277081E+01  2.32316885E+01 -3.73156822E+00  1.18542395E+01
  37   37   37     Cr   24  --   4.95154374E+01  2.12012579E+01 -8.88189220E-01  1.18511641E+01
  38   38   38     Cr   24  --   4.97142689E+01  2.12809017E+01 -2.62200508E-01  1.18485776E+01
  39   39   39     Cr   24  --   4.88358282E+01  2.15419314E+01  4.06054503E-01  1.18211916E+01
  40   40   40     Cr   24  --   4.89873563E+01  2.18344311E+01  2.54683934E+00  1.18325396E+01
  41   41   41     Cr   24  --   5.04050022E+01  2.12229464E+01  8.21549233E-01  1.18475996E+01
  42   42   42     Cr   24  --   4.84558291E+01  2.13939688E+01  3.24201088E-01  1.18370682E+01
  43   43   43     Cr   24  --   4.90158087E+01  2.15880764E+01 -1.81413080E+00  1.18488764E+01
  44   44   44     Cu   29  --   6.36506652E+01  2.84719821E+01  2.29443584E-01  9.82014134E+00
------------------------------------------------------------------------------------------------
  Sum                            3.61390539E+03  4.73304984E+02 -2.83162382E-12  3.16000000E+02
```

critic2 took 14.4 s, reading the grids included, with 16 threads (AMD EPYC).

The basins hold 316.000 of the cell's 316 valence electrons, and fill 535.53 of its 535.53 Å³. An atom's charge is the valence count that the calculation gives it, less the electrons N in its basin. Its radius is that of a sphere of the basin's volume.

| Site | Atoms | Fractional position | Valence | N | Charge (e) | Volume (Å³) | Radius (Å) |
| --- | --- | --- | --- | --- | --- | --- | --- |
| Na | 1 | 0.624 0.015 0.388 | 7 | 6.115 | +0.885 | 8.07 | 1.24 |
| Li1 | 1 | 0.895 0.326 0.625 | 3 | 2.083 | +0.917 | 3.34 | 0.93 |
| Li2 | 1 | 0.545 0.684 0.641 | 3 | 2.084 | +0.916 | 3.12 | 0.91 |
| Li3 | 1 | 0.181 0.607 0.864 | 3 | 2.087 | +0.913 | 3.02 | 0.90 |
| Li4 | 1 | 0.831 0.990 0.856 | 3 | 2.083 | +0.917 | 3.35 | 0.93 |
| Li5 | 1 | 0.467 0.893 0.103 | 3 | 2.082 | +0.918 | 3.39 | 0.93 |
| Li6 | 1 | 0.006 0.157 0.147 | 3 | 2.085 | +0.915 | 3.33 | 0.93 |
| Cr1 | 1 | 0.938 0.772 0.172 | 14 | 11.854 | +2.146 | 7.46 | 1.21 |
| Cr2 | 1 | 0.951 0.781 0.586 | 14 | 11.851 | +2.149 | 7.34 | 1.21 |
| Cr3 | 1 | 0.195 0.032 0.420 | 14 | 11.849 | +2.151 | 7.37 | 1.21 |
| Cr4 | 1 | 0.240 0.010 0.844 | 14 | 11.821 | +2.179 | 7.24 | 1.20 |
| Cr5 | 1 | 0.491 0.274 0.661 | 14 | 11.832 | +2.168 | 7.26 | 1.20 |
| Cr6 | 1 | 0.534 0.274 0.069 | 14 | 11.848 | +2.152 | 7.47 | 1.21 |
| Cr7 | 1 | 0.793 0.496 0.918 | 14 | 11.837 | +2.163 | 7.18 | 1.20 |
| Cr8 | 1 | 0.680 0.548 0.330 | 14 | 11.849 | +2.151 | 7.26 | 1.20 |
| Cu | 1 | 0.280 0.443 0.379 | 11 | 9.820 | +1.180 | 9.43 | 1.31 |
| O1 | 1 | 0.710 0.755 0.240 | 6 | 7.051 | -1.051 | 14.39 | 1.51 |
| O2 | 1 | 0.111 0.594 0.239 | 6 | 6.811 | -0.811 | 15.98 | 1.56 |
| O3 | 1 | 0.091 0.579 0.531 | 6 | 6.841 | -0.841 | 15.38 | 1.54 |
| O4 | 1 | 0.723 0.833 0.586 | 6 | 6.878 | -0.878 | 15.60 | 1.55 |
| O5 | 1 | 0.906 0.964 0.220 | 6 | 6.897 | -0.897 | 15.52 | 1.55 |
| O6 | 1 | 0.253 0.039 0.254 | 6 | 6.894 | -0.894 | 16.52 | 1.58 |
| O7 | 1 | 0.709 0.518 0.489 | 6 | 6.911 | -0.911 | 15.21 | 1.54 |
| O8 | 1 | 0.004 0.959 0.473 | 6 | 6.968 | -0.968 | 15.13 | 1.53 |
| O9 | 1 | 0.382 0.889 0.491 | 6 | 6.863 | -0.863 | 16.08 | 1.57 |
| O10 | 1 | 0.346 0.801 0.802 | 6 | 6.837 | -0.837 | 15.59 | 1.55 |
| O11 | 1 | 0.026 0.115 0.797 | 6 | 6.884 | -0.884 | 15.73 | 1.55 |
| O12 | 1 | 0.121 0.240 0.464 | 6 | 6.887 | -0.887 | 15.76 | 1.56 |
| O13 | 1 | 0.481 0.275 0.501 | 6 | 6.889 | -0.889 | 14.39 | 1.51 |
| O14 | 1 | 0.985 0.782 0.738 | 6 | 6.907 | -0.907 | 15.32 | 1.54 |
| O15 | 1 | 0.380 0.134 0.765 | 6 | 6.964 | -0.964 | 15.90 | 1.56 |
| O16 | 1 | 0.718 0.183 0.685 | 6 | 6.902 | -0.902 | 15.46 | 1.55 |
| O17 | 1 | 0.583 0.080 0.013 | 6 | 6.946 | -0.946 | 16.53 | 1.58 |
| O18 | 1 | 0.370 0.448 0.994 | 6 | 6.774 | -0.774 | 17.12 | 1.60 |
| O19 | 1 | 0.382 0.485 0.699 | 6 | 6.830 | -0.830 | 15.52 | 1.55 |
| O20 | 1 | 0.753 0.507 0.765 | 6 | 6.914 | -0.914 | 15.36 | 1.54 |
| O21 | 1 | 0.220 0.001 0.008 | 6 | 6.899 | -0.899 | 16.58 | 1.58 |
| O22 | 1 | 0.753 0.305 0.027 | 6 | 7.004 | -1.004 | 13.89 | 1.49 |
| O23 | 1 | 0.018 0.449 0.916 | 6 | 6.811 | -0.811 | 16.99 | 1.59 |
| O24 | 1 | 0.838 0.368 0.257 | 6 | 6.835 | -0.835 | 17.29 | 1.60 |
| O25 | 1 | 0.457 0.593 0.318 | 6 | 6.822 | -0.822 | 16.04 | 1.56 |
| O26 | 1 | 0.648 0.687 0.983 | 6 | 6.837 | -0.837 | 17.43 | 1.61 |
| O27 | 1 | 0.985 0.785 0.006 | 6 | 6.885 | -0.885 | 15.02 | 1.53 |
| O28 | 1 | 0.461 0.263 0.235 | 6 | 6.879 | -0.879 | 14.16 | 1.50 |

For an error bar the charges were found again in r²SCAN with lighter settings: 500 eV, a 2×2×2 mesh, a grid of 108×120×144 points and no rVV10.

```
* Integrated atomic properties
# Integrable properties 1 to 4
# Id   cp   ncp   Name  Z   mult     Volume            Pop             Lap          electrons
  1    1    1      Li   3   --   2.26592138E+01  2.08429083E+00  2.24174126E+00  2.08361779E+00
  2    2    2      Li   3   --   2.11640201E+01  2.08540650E+00 -7.80813401E-02  2.08482416E+00
  3    3    3      Li   3   --   2.05117962E+01  2.08627746E+00 -3.27060081E-01  2.08718009E+00
  4    4    4      Li   3   --   2.27303926E+01  2.08376116E+00  6.11590913E-01  2.08379628E+00
  5    5    5      Li   3   --   2.30837567E+01  2.08197279E+00  4.30507893E-02  2.08251022E+00
  6    6    6      Li   3   --   2.26551202E+01  2.08543628E+00  4.19071720E-01  2.08531967E+00
  7    7    7      O    8   --   9.69693946E+01  9.00186540E+00 -7.26117662E-01  7.04491925E+00
  8    8    8      O    8   --   1.07630729E+02  8.78149596E+00 -3.31042352E-01  6.80497798E+00
  9    9    9      O    8   --   1.03538898E+02  8.79680138E+00 -5.86605211E-01  6.83432029E+00
  10   10   10     O    8   --   1.05079760E+02  8.87746194E+00  1.35622488E+00  6.87280373E+00
  11   11   11     O    8   --   1.04726436E+02  8.86781672E+00 -1.41897545E+00  6.89229671E+00
  12   12   12     O    8   --   1.11137322E+02  8.85480956E+00 -1.05922591E-01  6.88796405E+00
  13   13   13     O    8   --   1.02536997E+02  8.87011520E+00  1.19985081E+00  6.90669073E+00
  14   14   14     O    8   --   1.01721195E+02  8.95055086E+00 -5.73309979E-01  6.96056481E+00
  15   15   15     O    8   --   1.08350797E+02  8.84966282E+00 -5.01857109E-02  6.85739610E+00
  16   16   16     O    8   --   1.05053073E+02  8.79447888E+00 -1.88131259E-02  6.83065308E+00
  17   17   17     O    8   --   1.05766716E+02  8.88343055E+00 -8.60480165E-01  6.87752791E+00
  18   18   18     O    8   --   1.06338758E+02  8.91497991E+00 -1.77681432E-01  6.88253028E+00
  19   19   19     O    8   --   9.70938153E+01  8.97391313E+00  5.46768952E+00  6.88295991E+00
  20   20   20     O    8   --   1.03385322E+02  8.88274458E+00  7.74589098E-01  6.90223746E+00
  21   21   21     O    8   --   1.07008481E+02  9.07663738E+00  1.38851584E-01  6.95495369E+00
  22   22   22     O    8   --   1.04068874E+02  8.86155332E+00 -3.08732192E+00  6.89564676E+00
  23   23   23     O    8   --   1.11527049E+02  8.94127165E+00  5.20152779E-01  6.94051327E+00
  24   24   24     O    8   --   1.15393205E+02  8.82275466E+00  9.72904960E-01  6.76901748E+00
  25   25   25     O    8   --   1.04492543E+02  8.81624538E+00  1.38975238E-01  6.82308240E+00
  26   26   26     O    8   --   1.03577549E+02  8.90910326E+00  7.59355327E-01  6.90823375E+00
  27   27   27     O    8   --   1.11613981E+02  8.92863258E+00  3.04322046E-01  6.89300780E+00
  28   28   28     O    8   --   9.35799154E+01  9.00324748E+00  9.29581024E-02  6.99638447E+00
  29   29   29     O    8   --   1.14313037E+02  8.90645398E+00  9.17498535E-01  6.80587486E+00
  30   30   30     O    8   --   1.16713064E+02  8.82062108E+00 -2.62403437E-01  6.83062900E+00
  31   31   31     O    8   --   1.08068663E+02  8.81119325E+00  9.94273522E-01  6.81742505E+00
  32   32   32     O    8   --   1.17553225E+02  8.79626864E+00  2.31272203E-01  6.83039048E+00
  33   33   33     O    8   --   1.01199126E+02  8.85741520E+00  3.36447540E-02  6.88000178E+00
  34   34   34     O    8   --   9.54136980E+01  8.86947781E+00  3.89003686E-02  6.87345202E+00
  35   35   35     Na   11  --   5.46789339E+01  1.01561360E+01  1.33916501E-01  6.11623062E+00
  36   36   36     Cr   24  --   5.08144777E+01  2.12253915E+01  1.24819720E+00  1.18740773E+01
  37   37   37     Cr   24  --   4.99931669E+01  2.09544943E+01 -1.89066551E+00  1.18707634E+01
  38   38   38     Cr   24  --   5.01085812E+01  2.13730827E+01  9.60296655E-01  1.18689220E+01
  39   39   39     Cr   24  --   4.93405326E+01  2.12837756E+01  5.78819250E-02  1.18415646E+01
  40   40   40     Cr   24  --   4.94877674E+01  2.43449672E+01 -5.49025715E+00  1.18528801E+01
  41   41   41     Cr   24  --   5.09145548E+01  2.14464504E+01 -3.30431463E-01  1.18675820E+01
  42   42   42     Cr   24  --   4.88521757E+01  2.10909260E+01 -1.91136505E+00  1.18566809E+01
  43   43   43     Cr   24  --   4.93885842E+01  2.10273590E+01 -1.06525613E+00  1.18674335E+01
  44   44   44     Cu   29  --   6.36706914E+01  2.66764304E+01 -3.65234930E-01  9.82016015E+00
------------------------------------------------------------------------------------------------
  Sum                            3.61390539E+03  4.70807161E+02 -3.05866443E-12  3.15999998E+02
```

critic2 took 5.8 s, reading the grids included, with 16 threads (AMD EPYC).

Then they were found with those settings in the hybrid HSE06.

```
       N       E                     dE             d eps       ncg     rms          rms(c)
DAV:   1    -0.408341145612E+03   -0.40834E+03   -0.56767E+00  5308   0.351E+01    0.711E+00
DAV:   2    -0.407579511401E+03    0.76163E+00   -0.28286E+00  5156   0.274E+01    0.454E+00
DAV:   3    -0.407802017406E+03   -0.22251E+00   -0.62862E-01  5616   0.613E+00    0.411E+00
DAV:   4    -0.407730135774E+03    0.71882E-01   -0.15125E-01  5488   0.781E+00    0.226E+00
DAV:   5    -0.407738175254E+03   -0.80395E-02   -0.93753E-02  5084   0.355E+00    0.163E+00
DAV:   6    -0.407738110080E+03    0.65174E-04   -0.38600E-02  5036   0.256E+00    0.134E+00
DAV:   7    -0.407736705821E+03    0.14043E-02   -0.12651E-02  3860   0.149E+00    0.767E-01
DAV:   8    -0.407736853075E+03   -0.14725E-03   -0.23066E-03  2620   0.675E-01    0.611E-01
DAV:   9    -0.407736615990E+03    0.23709E-03   -0.95507E-04  2124   0.574E-01    0.464E-01
DAV:  10    -0.407736563009E+03    0.52981E-04   -0.67286E-04  2088   0.362E-01    0.345E-01
DAV:  11    -0.407736562995E+03    0.13644E-07   -0.75764E-04  2064   0.279E-01    0.245E-01
DAV:  12    -0.407736580580E+03   -0.17585E-04   -0.49782E-04  2004   0.298E-01    0.182E-01
DAV:  13    -0.407736604947E+03   -0.24367E-04   -0.40079E-04  1956   0.222E-01    0.131E-01
DAV:  14    -0.407736630897E+03   -0.25950E-04   -0.31688E-04  1920   0.244E-01
   1 F= -.40773663E+03 E0= -.40773663E+03  d E =-.482556E-33
```

```
* Integrated atomic properties
# Integrable properties 1 to 4
# Id   cp   ncp   Name  Z   mult     Volume            Pop             Lap          electrons
  1    1    1      Li   3   --   2.28581771E+01  2.08678224E+00  2.37487508E+00  2.08619282E+00
  2    2    2      Li   3   --   2.13188942E+01  2.08772655E+00 -2.86491008E-01  2.08722006E+00
  3    3    3      Li   3   --   2.06467327E+01  2.08851944E+00 -3.45549600E-01  2.08946690E+00
  4    4    4      Li   3   --   2.29371800E+01  2.08657843E+00  5.48485874E-01  2.08664993E+00
  5    5    5      Li   3   --   2.32831067E+01  2.08457943E+00  3.18588370E-02  2.08508329E+00
  6    6    6      Li   3   --   2.28425044E+01  2.08808025E+00  4.28556040E-01  2.08789219E+00
  7    7    7      O    8   --   9.68943073E+01  9.02433710E+00 -7.24863505E-01  7.06625195E+00
  8    8    8      O    8   --   1.07487868E+02  8.77310084E+00 -3.82951688E-01  6.79584774E+00
  9    9    9      O    8   --   1.03393465E+02  8.78765562E+00 -5.80590660E-01  6.82543945E+00
  10   10   10     O    8   --   1.04988764E+02  8.88589612E+00  1.28530440E+00  6.88133276E+00
  11   11   11     O    8   --   1.04575249E+02  8.87594247E+00 -1.41448852E+00  6.89924774E+00
  12   12   12     O    8   --   1.11019651E+02  8.86230548E+00 -9.12458901E-02  6.89537390E+00
  13   13   13     O    8   --   1.02460767E+02  8.87989443E+00  1.18040804E+00  6.91563803E+00
  14   14   14     O    8   --   1.01830770E+02  8.97522824E+00 -6.07806633E-01  6.98476513E+00
  15   15   15     O    8   --   1.08280721E+02  8.85641664E+00 -9.70576615E-02  6.86392474E+00
  16   16   16     O    8   --   1.05017791E+02  8.80245543E+00  1.33501679E-02  6.84029871E+00
  17   17   17     O    8   --   1.05681620E+02  8.89053414E+00 -7.57021333E-01  6.88618999E+00
  18   18   18     O    8   --   1.06201195E+02  8.91464350E+00 -8.48040667E-02  6.88179402E+00
  19   19   19     O    8   --   9.69707419E+01  8.97146194E+00  5.43670888E+00  6.88081404E+00
  20   20   20     O    8   --   1.03278181E+02  8.89266905E+00  7.62451902E-01  6.91218153E+00
  21   21   21     O    8   --   1.07267214E+02  9.10341683E+00  1.84713512E-01  6.98248854E+00
  22   22   22     O    8   --   1.03956027E+02  8.87155491E+00 -3.15996759E+00  6.90560034E+00
  23   23   23     O    8   --   1.11401586E+02  8.95161935E+00  6.15667537E-01  6.95081108E+00
  24   24   24     O    8   --   1.15386495E+02  8.82854276E+00  1.14162882E+00  6.77558645E+00
  25   25   25     O    8   --   1.04468806E+02  8.82401105E+00  2.48079868E-01  6.83132279E+00
  26   26   26     O    8   --   1.03511848E+02  8.92006610E+00  7.39688579E-01  6.91946386E+00
  27   27   27     O    8   --   1.11531396E+02  8.93628050E+00  3.61030743E-01  6.90274089E+00
  28   28   28     O    8   --   9.35952203E+01  9.02762369E+00  1.66796060E-01  7.02056762E+00
  29   29   29     O    8   --   1.14350829E+02  8.91472467E+00  9.15965605E-01  6.81482847E+00
  30   30   30     O    8   --   1.16675037E+02  8.82731448E+00 -2.87693255E-01  6.83692880E+00
  31   31   31     O    8   --   1.08000069E+02  8.80685634E+00  8.76892907E-01  6.81239994E+00
  32   32   32     O    8   --   1.17579302E+02  8.80452975E+00  2.35198657E-01  6.83938248E+00
  33   33   33     O    8   --   1.01043124E+02  8.86732703E+00  2.81714847E-02  6.88872114E+00
  34   34   34     O    8   --   9.52905684E+01  8.86709838E+00  6.98560518E-02  6.87135510E+00
  35   35   35     Na   11  --   5.48187569E+01  1.01568886E+01  1.85220250E-01  6.11670311E+00
  36   36   36     Cr   24  --   5.07890591E+01  2.11821260E+01  1.19162475E+00  1.18311224E+01
  37   37   37     Cr   24  --   4.99853038E+01  2.09134835E+01 -1.86569424E+00  1.18280981E+01
  38   38   38     Cr   24  --   5.00870320E+01  2.13283021E+01  9.71710546E-01  1.18243581E+01
  39   39   39     Cr   24  --   4.92972050E+01  2.12409411E+01  8.24424393E-02  1.17972772E+01
  40   40   40     Cr   24  --   4.94243386E+01  2.42987159E+01 -5.79142199E+00  1.18073326E+01
  41   41   41     Cr   24  --   5.09089607E+01  2.14060891E+01 -3.60573012E-01  1.18248960E+01
  42   42   42     Cr   24  --   4.88317312E+01  2.10485736E+01 -1.83447420E+00  1.18143458E+01
  43   43   43     Cr   24  --   4.93874221E+01  2.09868873E+01 -1.02858700E+00  1.18251285E+01
  44   44   44     Cu   29  --   6.43503728E+01  2.67793608E+01 -3.75405186E-01  9.92693358E+00
------------------------------------------------------------------------------------------------
  Sum                            3.61390539E+03  4.70807141E+02 -1.23046018E-12  3.15999998E+02
```

The error bar is the root of the sum of the squares of the two changes in each element's mean. It covers the settings and the choice between these two functionals, and not the choice of how to divide space.

| Element | First run (e) | Lighter settings (e) | HSE06 (e) | ± |
| --- | --- | --- | --- | --- |
| Na | +0.885 | +0.884 | +0.883 | 0.001 |
| Li | +0.916 | +0.915 | +0.913 | 0.003 |
| Cr | +2.157 | +2.138 | +2.181 | 0.048 |
| Cu | +1.180 | +1.180 | +1.073 | 0.107 |
| O | -0.886 | -0.881 | -0.889 | 0.010 |

Hirshfeld's rule divides space otherwise. It shares the density at each point among the atoms in proportion to their free, neutral densities, and usually gives smaller charges. Here it was applied to the smooth valence density of the first run.

```
* Integrated atomic properties
# Integrable properties 1 to 4
# Id   cp   ncp   Name  Z   mult     Volume            Pop             Lap          electrons
  1    1    1      Li   3   --   8.29683849E+01  2.83971917E+00  2.46137591E+00  2.82921633E+00
  2    2    2      Li   3   --   7.80833129E+01  2.85332815E+00  2.52934037E+00  2.84228861E+00
  3    3    3      Li   3   --   8.00109409E+01  2.85643336E+00  2.52394194E+00  2.84529140E+00
  4    4    4      Li   3   --   8.01094045E+01  2.83356832E+00  2.41636419E+00  2.82328542E+00
  5    5    5      Li   3   --   8.96255146E+01  2.82792533E+00  2.42774130E+00  2.81783764E+00
  6    6    6      Li   3   --   8.82385960E+01  2.83195542E+00  2.42675646E+00  2.82074179E+00
  7    7    7      O    8   --   6.08520026E+01  8.31244349E+00 -1.86153982E+00  6.31224411E+00
  8    8    8      O    8   --   6.87706107E+01  8.25132608E+00 -1.29924585E+00  6.25114634E+00
  9    9    9      O    8   --   6.63656112E+01  8.24349748E+00 -1.40912662E+00  6.25782184E+00
  10   10   10     O    8   --   6.84880070E+01  8.27696276E+00 -1.48043231E+00  6.28490882E+00
  11   11   11     O    8   --   6.82295568E+01  8.28160054E+00 -1.45718606E+00  6.29789220E+00
  12   12   12     O    8   --   7.00849967E+01  8.27064465E+00 -1.53760598E+00  6.28718390E+00
  13   13   13     O    8   --   6.71827387E+01  8.29965601E+00 -1.56626420E+00  6.29400288E+00
  14   14   14     O    8   --   6.36946326E+01  8.30012084E+00 -1.70750053E+00  6.29180732E+00
  15   15   15     O    8   --   6.96736815E+01  8.26541767E+00 -1.50050879E+00  6.27116680E+00
  16   16   16     O    8   --   6.94188946E+01  8.24336562E+00 -1.47787762E+00  6.25584202E+00
  17   17   17     O    8   --   6.76046771E+01  8.24608494E+00 -1.57531397E+00  6.27038174E+00
  18   18   18     O    8   --   6.86486706E+01  8.26674969E+00 -1.49408909E+00  6.29086773E+00
  19   19   19     O    8   --   6.36433070E+01  8.28270380E+00 -1.44266677E+00  6.28507190E+00
  20   20   20     O    8   --   6.66673484E+01  8.27790044E+00 -1.55220273E+00  6.29136477E+00
  21   21   21     O    8   --   6.48237923E+01  8.27391972E+00 -1.68465662E+00  6.29116792E+00
  22   22   22     O    8   --   6.71303715E+01  8.26363794E+00 -1.56802025E+00  6.28419569E+00
  23   23   23     O    8   --   6.92087318E+01  8.28039140E+00 -1.62808245E+00  6.30140334E+00
  24   24   24     O    8   --   7.40376700E+01  8.23520341E+00 -1.32185207E+00  6.24447927E+00
  25   25   25     O    8   --   6.91591207E+01  8.28461199E+00 -1.46522180E+00  6.25522642E+00
  26   26   26     O    8   --   6.70956124E+01  8.27720799E+00 -1.57865071E+00  6.29258494E+00
  27   27   27     O    8   --   6.96828206E+01  8.26909326E+00 -1.53382657E+00  6.28984252E+00
  28   28   28     O    8   --   6.03892086E+01  8.29446878E+00 -1.79877943E+00  6.29736229E+00
  29   29   29     O    8   --   7.30813769E+01  8.23884499E+00 -1.42377459E+00  6.25172324E+00
  30   30   30     O    8   --   7.36025381E+01  8.27065387E+00 -1.40145436E+00  6.27485288E+00
  31   31   31     O    8   --   6.96272832E+01  8.25006734E+00 -1.38738648E+00  6.25789004E+00
  32   32   32     O    8   --   7.33127101E+01  8.28238781E+00 -1.45593827E+00  6.26479630E+00
  33   33   33     O    8   --   6.66252090E+01  8.34755083E+00 -1.54057299E+00  6.27479689E+00
  34   34   34     O    8   --   6.35532610E+01  8.27363711E+00 -1.44817306E+00  6.28052980E+00
  35   35   35     Na   11  --   1.05152594E+02  1.08792768E+01  1.91535710E+00  6.77197823E+00
  36   36   36     Cr   24  --   1.26533328E+02  2.46279772E+01  2.93028108E+00  1.32393559E+01
  37   37   37     Cr   24  --   1.24260749E+02  2.26024808E+01  3.05944792E+00  1.32413639E+01
  38   38   38     Cr   24  --   1.26457850E+02  2.26853369E+01  3.03877248E+00  1.32420373E+01
  39   39   39     Cr   24  --   1.27004226E+02  2.29399277E+01  2.97547983E+00  1.32096838E+01
  40   40   40     Cr   24  --   1.24815316E+02  2.32399376E+01  3.04154595E+00  1.32271876E+01
  41   41   41     Cr   24  --   1.27758812E+02  2.26181508E+01  3.00471794E+00  1.32321528E+01
  42   42   42     Cr   24  --   1.23397935E+02  2.28014973E+01  3.01143051E+00  1.32349449E+01
  43   43   43     Cr   24  --   1.24378236E+02  2.30022646E+01  3.06383384E+00  1.32523407E+01
  44   44   44     Cu   29  --   1.04455750E+02  2.92050542E+01  1.77156316E+00  1.05677395E+01
------------------------------------------------------------------------------------------------
  Sum                            3.61390539E+03  4.73304984E+02  3.48549412E-10  3.16000000E+02
```

critic2 took 39.7 s, reading the grids included, with 16 threads (AMD EPYC).

| Element | Valence | Mean N | Hirshfeld charge (e) | Bader charge (e) |
| --- | --- | --- | --- | --- |
| Na | 7 | 6.772 | +0.228 | +0.885 |
| Li | 3 | 2.830 | +0.170 | +0.916 |
| Cr | 14 | 13.235 | +0.765 | +2.157 |
| Cu | 11 | 10.568 | +0.432 | +1.180 |
| O | 6 | 6.279 | -0.279 | -0.886 |

The nominal charges are oxidation states that were assumed with the composition, and not calculated, so they need not be this structure's. Against them the mean Bader charges are Na +0.88 for +1 (88%), Li +0.92 for +1 (92%), Cr +2.16 for +6 (36%), Cu +1.18 for +1 (118%) and O -0.89 for -2 (44%).

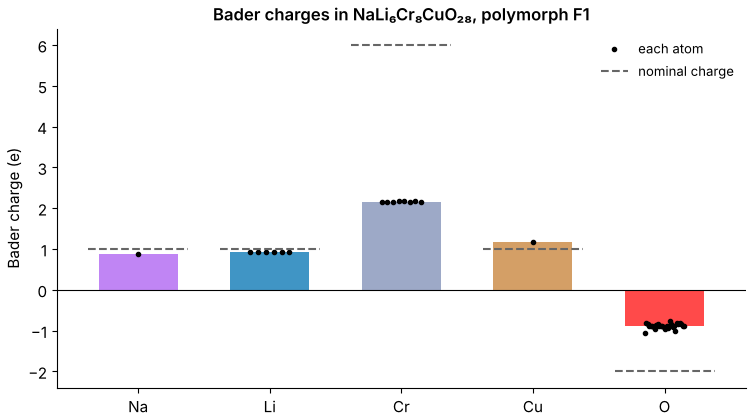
Ordering F1-40 (P1). The Bader charge of each atom (dots) and each element's mean (bars), with the assumed nominal charges (dashed).

Neighbours are pairs with no third atom in the sphere that they span, and within 1.2 times either atom's nearest distance, with each distance scaled by the two covalent radii. A contact with under a fifth of the density of the densest one between the same elements is left out, as is one whose line dips twice. Along each pair's straight line the density of all electrons was interpolated, and its least value found. That lies close to the bond critical point of an unbent bond. It is low where closed shells touch, and higher where electrons are shared. Its place divides the distance into two radii.

| Pair | Distance (Å) | In the cell | Least density (e/Å³) | First radius (Å) | Second radius (Å) |
| --- | --- | --- | --- | --- | --- |
| Cr6–O18 | 1.588 | 1 | 1.875 | 0.83 | 0.76 |
| Cr8–O24 | 1.600 | 1 | 1.810 | 0.83 | 0.77 |
| Cr7–O23 | 1.601 | 1 | 1.821 | 0.83 | 0.77 |
| Cr4–O10 | 1.603 | 1 | 1.809 | 0.83 | 0.77 |
| Cr5–O19 | 1.603 | 1 | 1.809 | 0.83 | 0.77 |
| Cr7–O26 | 1.603 | 1 | 1.798 | 0.83 | 0.77 |
| Cr3–O9 | 1.607 | 1 | 1.784 | 0.84 | 0.77 |
| Cr1–O2 | 1.609 | 1 | 1.750 | 0.84 | 0.77 |
| Cr4–O11 | 1.612 | 1 | 1.765 | 0.84 | 0.77 |
| Cr1–O27 | 1.613 | 1 | 1.753 | 0.84 | 0.77 |
| Cr2–O4 | 1.615 | 1 | 1.750 | 0.84 | 0.78 |
| Cr8–O25 | 1.616 | 1 | 1.734 | 0.84 | 0.78 |
| Cr2–O14 | 1.617 | 1 | 1.732 | 0.84 | 0.78 |
| Cr1–O5 | 1.618 | 1 | 1.729 | 0.84 | 0.78 |
| Cr5–O16 | 1.618 | 1 | 1.740 | 0.84 | 0.78 |
| Cr4–O21 | 1.619 | 1 | 1.731 | 0.84 | 0.78 |
| Cr3–O6 | 1.620 | 1 | 1.725 | 0.84 | 0.78 |
| Cr2–O3 | 1.622 | 1 | 1.696 | 0.84 | 0.78 |
| Cr8–O7 | 1.622 | 1 | 1.706 | 0.83 | 0.79 |
| Cr7–O20 | 1.624 | 1 | 1.700 | 0.83 | 0.80 |
| Cr3–O12 | 1.628 | 1 | 1.692 | 0.85 | 0.78 |
| Cr6–O28 | 1.629 | 1 | 1.665 | 0.83 | 0.80 |
| Cr6–O17 | 1.630 | 1 | 1.678 | 0.83 | 0.80 |
| Cr5–O13 | 1.633 | 1 | 1.652 | 0.83 | 0.80 |
| Cr4–O15 | 1.727 | 1 | 1.202 | 0.88 | 0.85 |
| Cr5–O15 | 1.728 | 1 | 1.199 | 0.88 | 0.85 |
| Cr3–O8 | 1.736 | 1 | 1.203 | 0.89 | 0.85 |
| Cr6–O22 | 1.756 | 1 | 1.159 | 0.90 | 0.86 |
| Cr2–O8 | 1.757 | 1 | 1.132 | 0.90 | 0.86 |
| Cr1–O1 | 1.774 | 1 | 1.105 | 0.89 | 0.89 |
| Cr7–O22 | 1.775 | 1 | 1.099 | 0.89 | 0.89 |
| Cr8–O1 | 1.790 | 1 | 1.057 | 0.90 | 0.90 |
| Cu–O2 | 1.966 | 1 | 0.577 | 0.98 | 0.98 |
| Cu–O3 | 1.972 | 1 | 0.577 | 0.99 | 0.99 |
| Cu–O13 | 2.022 | 1 | 0.512 | 0.99 | 1.03 |
| Cu–O28 | 2.059 | 1 | 0.463 | 1.01 | 1.05 |
| Cu–O25 | 2.100 | 1 | 0.424 | 1.05 | 1.05 |
| Cu–O12 | 2.354 | 1 | 0.239 | 1.15 | 1.20 |
| Na–O4 | 2.273 | 1 | 0.152 | 1.05 | 1.23 |
| Na–O13 | 2.293 | 1 | 0.144 | 1.03 | 1.26 |
| Na–O28 | 2.296 | 1 | 0.145 | 1.03 | 1.26 |
| Na–O5 | 2.329 | 1 | 0.134 | 1.05 | 1.28 |
| Na–O9 | 2.415 | 1 | 0.106 | 1.09 | 1.33 |
| Na–O1 | 2.588 | 1 | 0.072 | 1.16 | 1.42 |
| Li6–O5 | 1.958 | 1 | 0.172 | 0.74 | 1.21 |
| Li6–O24 | 1.981 | 1 | 0.160 | 0.75 | 1.23 |
| Li3–O18 | 2.001 | 1 | 0.148 | 0.76 | 1.24 |
| Li2–O10 | 2.002 | 1 | 0.148 | 0.76 | 1.24 |
| Li6–O21 | 2.002 | 1 | 0.155 | 0.76 | 1.24 |
| Li4–O14 | 2.004 | 1 | 0.155 | 0.76 | 1.24 |
| Li1–O20 | 2.010 | 1 | 0.152 | 0.76 | 1.25 |
| Li5–O17 | 2.011 | 1 | 0.150 | 0.76 | 1.25 |
| Li5–O26 | 2.027 | 1 | 0.139 | 0.77 | 1.26 |
| Li3–O14 | 2.034 | 1 | 0.140 | 0.77 | 1.26 |
| Li2–O7 | 2.035 | 1 | 0.141 | 0.77 | 1.26 |
| Li1–O12 | 2.038 | 1 | 0.139 | 0.77 | 1.26 |
| Li3–O19 | 2.051 | 1 | 0.129 | 0.78 | 1.27 |
| Li5–O6 | 2.055 | 1 | 0.133 | 0.78 | 1.27 |
| Li1–O16 | 2.057 | 1 | 0.132 | 0.78 | 1.28 |
| Li3–O27 | 2.061 | 1 | 0.129 | 0.78 | 1.28 |
| Li3–O23 | 2.062 | 1 | 0.126 | 0.78 | 1.28 |
| Li4–O11 | 2.066 | 1 | 0.128 | 0.79 | 1.28 |
| Li2–O20 | 2.079 | 1 | 0.124 | 0.79 | 1.29 |
| Li5–O21 | 2.084 | 1 | 0.123 | 0.79 | 1.29 |
| Li1–O7 | 2.092 | 1 | 0.120 | 0.79 | 1.30 |
| Li2–O4 | 2.105 | 1 | 0.113 | 0.80 | 1.31 |
| Li4–O27 | 2.108 | 1 | 0.115 | 0.80 | 1.31 |
| Li4–O17 | 2.108 | 1 | 0.115 | 0.80 | 1.31 |
| Li4–O16 | 2.116 | 1 | 0.110 | 0.80 | 1.31 |
| Li2–O9 | 2.132 | 1 | 0.101 | 0.81 | 1.32 |
| Li6–O6 | 2.151 | 1 | 0.103 | 0.82 | 1.33 |
| Li1–O11 | 2.224 | 1 | 0.080 | 0.85 | 1.38 |
| Li6–O22 | 2.265 | 1 | 0.075 | 0.84 | 1.43 |
| Li3–O10 | 2.320 | 1 | 0.063 | 0.88 | 1.44 |
| Li5–O1 | 2.325 | 1 | 0.065 | 0.86 | 1.46 |
| Li2–O19 | 2.340 | 1 | 0.060 | 0.89 | 1.45 |

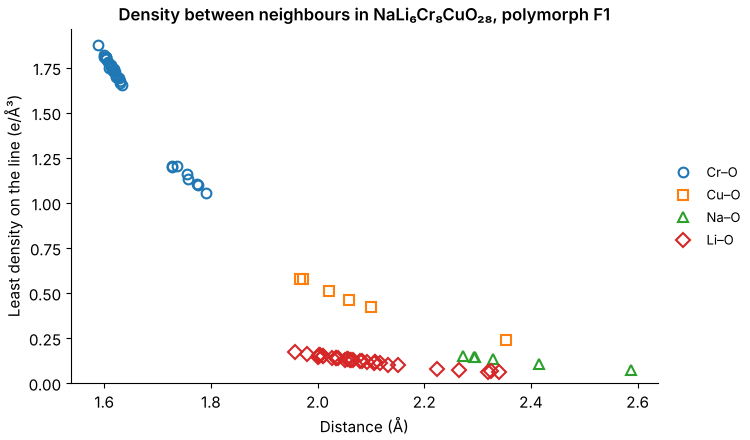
Ordering F1-40 (P1). The least electron density on the straight line between each pair of neighbours, against their distance.

This is the density in e/Å³ along the densest contact of each pair of elements, against the share of the way from the first atom to the second.

| Share | Cr–O, 1.59 Å | Cu–O, 1.97 Å | Na–O, 2.27 Å | Li–O, 1.96 Å |
| --- | --- | --- | --- | --- |
| 0.15 | 27.4 | 38.1 | 11.9 | 4.01 |
| 0.20 | 16.1 | 19.2 | 5.02 | 1.53 |
| 0.25 | 11.9 | 8.43 | 2.05 | 0.63 |
| 0.30 | 7.83 | 3.68 | 0.852 | 0.295 |
| 0.35 | 4.86 | 1.73 | 0.378 | 0.184 |
| 0.40 | 3.1 | 0.944 | 0.2 | 0.177 |
| 0.45 | 2.22 | 0.644 | 0.152 | 0.228 |
| 0.50 | 1.89 | 0.577 | 0.176 | 0.33 |
| 0.55 | 1.94 | 0.658 | 0.26 | 0.502 |
| 0.60 | 2.26 | 0.892 | 0.419 | 0.787 |
| 0.65 | 2.84 | 1.32 | 0.71 | 1.26 |
| 0.70 | 3.7 | 2.02 | 1.23 | 2 |
| 0.75 | 4.83 | 3.11 | 2.12 | 3.15 |
| 0.80 | 6.17 | 4.66 | 3.56 | 4.77 |
| 0.85 | 8.57 | 6.58 | 5.57 | 6.78 |

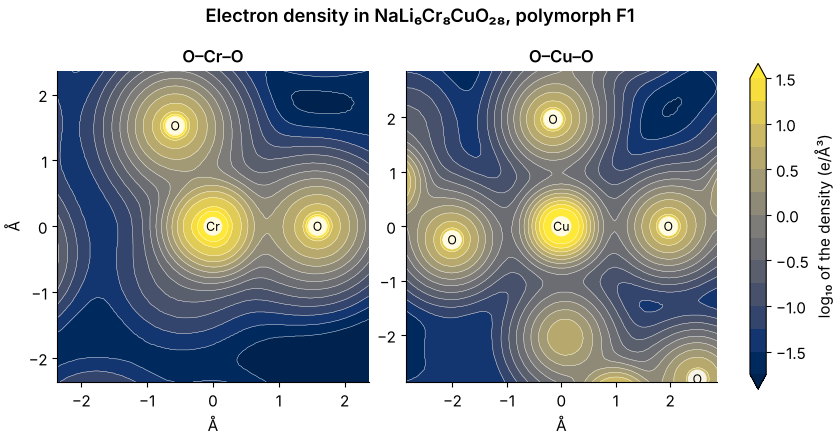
Ordering F1-40 (P1). The density of all electrons in planes through O–Cr–O and O–Cu–O, with contours a quarter of a decade apart. Atoms within 0.35 Å of a plane are labelled.

The electron localisation function, ELF, is near 1 where electrons pair, 0.5 in a uniform gas, and near 0 between closed shells. It was found from the smooth valence orbitals on a grid of 48×48×64 points, so it is only qualitative near a nucleus, and means nothing inside the cores. These are its values along the same lines.

| Share | Cr–O | Cu–O | Na–O | Li–O |
| --- | --- | --- | --- | --- |
| 0.25 | 0.67 | 0.06 | 0.32 | 0.49 |
| 0.30 | 0.65 | 0.11 | 0.31 | 0.08 |
| 0.35 | 0.55 | 0.14 | 0.16 | 0.00 |
| 0.40 | 0.41 | 0.14 | 0.04 | 0.05 |
| 0.45 | 0.32 | 0.12 | 0.02 | 0.25 |
| 0.50 | 0.33 | 0.17 | 0.11 | 0.56 |
| 0.55 | 0.47 | 0.37 | 0.40 | 0.76 |
| 0.60 | 0.65 | 0.64 | 0.67 | 0.84 |
| 0.65 | 0.75 | 0.80 | 0.79 | 0.86 |
| 0.70 | 0.76 | 0.85 | 0.83 | 0.87 |
| 0.75 | 0.72 | 0.84 | 0.84 | 0.85 |

| Pair | Mean ELF where the density is least |
| --- | --- |
| Cr–O | 0.35 |
| Cu–O | 0.14 |
| Na–O | 0.02 |
| Li–O | 0.02 |

Its maxima above 0.6 that lie over 0.45 Å from every nucleus mark bonding pairs, lone pairs, or the closed outer shell of an anion or a cation. One this close to a heavy atom can lie inside its core. In a void with almost no density the function is unreliable. Those over 0.5 Å beyond the nearest atom's covalent radius aren't listed. This is the highest beside each site.

| Nearest site | ELF | Fractional position | Distance (Å) | Next nearest | Its distance (Å) |
| --- | --- | --- | --- | --- | --- |
| O18 | 0.88 | 0.312 0.479 0.953 | 0.61 | Li3 | 1.41 |
| O23 | 0.88 | 0.083 0.479 0.906 | 0.63 | Li3 | 1.46 |
| O24 | 0.88 | 0.854 0.312 0.219 | 0.61 | Li6 | 1.45 |
| O27 | 0.88 | 0.042 0.729 0.969 | 0.59 | Li3 | 1.47 |
| O22 | 0.87 | 0.812 0.250 0.062 | 0.60 | Li6 | 1.69 |
| O13 | 0.87 | 0.542 0.208 0.469 | 0.63 | Na | 1.70 |
| O20 | 0.87 | 0.688 0.562 0.734 | 0.60 | Li2 | 1.48 |
| O14 | 0.87 | 0.062 0.729 0.766 | 0.64 | Li3 | 1.42 |
| O26 | 0.87 | 0.625 0.750 0.016 | 0.60 | Li5 | 1.49 |
| O7 | 0.87 | 0.646 0.562 0.531 | 0.59 | Li2 | 1.47 |
| O28 | 0.87 | 0.500 0.188 0.266 | 0.59 | Na | 1.73 |
| O6 | 0.87 | 0.333 0.000 0.219 | 0.61 | Li5 | 1.49 |
| O21 | 0.87 | 0.146 0.042 0.047 | 0.60 | Li6 | 1.42 |
| O1 | 0.87 | 0.646 0.792 0.203 | 0.62 | Li5 | 1.71 |
| O5 | 0.87 | 0.938 0.021 0.219 | 0.60 | Li6 | 1.41 |
| O9 | 0.87 | 0.438 0.854 0.531 | 0.59 | Li2 | 1.60 |
| O4 | 0.87 | 0.667 0.792 0.594 | 0.64 | Li2 | 1.48 |
| O2 | 0.87 | 0.125 0.542 0.203 | 0.58 | Cr1 | 1.78 |
| O25 | 0.87 | 0.396 0.646 0.359 | 0.61 | Cr8 | 1.93 |
| O8 | 0.87 | 0.938 0.000 0.438 | 0.62 | Cr2 | 2.02 |
| O17 | 0.87 | 0.583 0.000 0.031 | 0.62 | Li5 | 1.47 |
| O12 | 0.86 | 0.104 0.271 0.516 | 0.59 | Li1 | 1.64 |
| O16 | 0.86 | 0.771 0.229 0.672 | 0.64 | Li1 | 1.42 |
| O10 | 0.86 | 0.396 0.729 0.828 | 0.58 | Li2 | 1.97 |
| O11 | 0.86 | 0.979 0.083 0.781 | 0.59 | Li4 | 1.59 |
| O19 | 0.86 | 0.396 0.542 0.719 | 0.59 | Li3 | 1.88 |
| O3 | 0.86 | 0.146 0.521 0.562 | 0.57 | Cu | 1.97 |
| O15 | 0.85 | 0.417 0.125 0.812 | 0.60 | Cr5 | 1.86 |
| Cr7 | 0.78 | 0.729 0.500 0.922 | 0.47 | O20 | 1.54 |
| Cr4 | 0.78 | 0.250 0.021 0.797 | 0.46 | O11 | 1.54 |
| Cr1 | 0.78 | 0.917 0.771 0.219 | 0.46 | O5 | 1.52 |
| Cr6 | 0.78 | 0.583 0.229 0.094 | 0.47 | O28 | 1.51 |
| Cr5 | 0.78 | 0.521 0.208 0.656 | 0.48 | O16 | 1.53 |
| Cr2 | 0.78 | 0.021 0.771 0.578 | 0.49 | O3 | 1.53 |
| Cr3 | 0.77 | 0.188 0.021 0.469 | 0.47 | O9 | 1.43 |
| Cr8 | 0.77 | 0.667 0.500 0.359 | 0.46 | O7 | 1.48 |

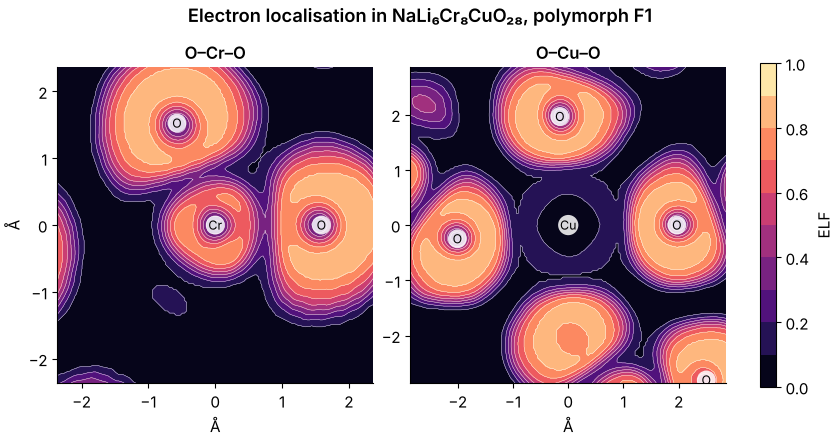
Ordering F1-40 (P1). The electron localisation function of the valence electrons in planes through O–Cr–O and O–Cu–O. Atoms within 0.35 Å of a plane are labelled, and values inside their cores mean nothing. Any specks or ragged edges where the density is low are numerical noise.

VASP averages an electron's electrostatic energy in the smooth density over a small sphere round each nucleus. Between atoms of one element, a lower energy tends to bind the core electrons more tightly. It isn't a core level, which also feels exchange and correlation, and the true shape of the atom's own shells inside its sphere. So calculated core levels can split by more or less. These are VASP's values in eV, with the atoms in order of atomic number.

```
 average (electrostatic) potential at core
       1 -41.8911       2 -41.6355       3 -41.4137       4 -42.0301       5 -41.9778
       6 -41.8299       7-122.7332       8-122.6049       9-122.4067      10-122.1558
      11-122.2345      12-122.1897      13-122.0984      14-122.7284      15-122.3344
      16-122.2805      17-122.2971      18-122.1858      19-122.4038      20-122.1547
      21-122.8330      22-122.2059      23-122.1808      24-122.4434      25-122.2522
      26-122.0693      27-122.2143      28-122.7197      29-122.2235      30-122.2628
      31-122.3330      32-122.2005      33-122.2274      34-122.4128      35 -50.3065
      36-103.9191      37-103.8144      38-103.9391      39-104.0737      40-103.9707
      41-103.9607      42-103.9011      43-103.8485      44 -61.6757
```

| Site | Energy at the core (eV) | Below the element's mean (eV) | Madelung potential of the Bader charges (V) | Of the nominal charges (V) |
| --- | --- | --- | --- | --- |
| Na | -50.306 | 0.00 | -9.03 | -13.10 |
| Li1 | -41.891 | +0.09 | -11.44 | -19.01 |
| Li2 | -41.636 | -0.16 | -12.07 | -21.32 |
| Li3 | -41.414 | -0.38 | -12.43 | -22.50 |
| Li4 | -42.030 | +0.23 | -11.19 | -17.11 |
| Li5 | -41.978 | +0.18 | -11.57 | -17.73 |
| Li6 | -41.830 | +0.03 | -11.76 | -18.08 |
| Cr1 | -103.919 | -0.01 | -23.81 | -60.91 |
| Cr2 | -103.814 | -0.11 | -24.02 | -61.96 |
| Cr3 | -103.939 | +0.01 | -24.15 | -62.46 |
| Cr4 | -104.074 | +0.15 | -24.68 | -63.21 |
| Cr5 | -103.971 | +0.04 | -24.41 | -63.08 |
| Cr6 | -103.961 | +0.03 | -23.97 | -61.55 |
| Cr7 | -103.901 | -0.03 | -24.12 | -61.26 |
| Cr8 | -103.849 | -0.08 | -23.93 | -61.20 |
| Cu | -61.676 | 0.00 | -14.39 | -23.58 |
| O1 | -122.733 | +0.40 | +15.87 | +38.26 |
| O2 | -122.605 | +0.27 | +11.43 | +27.21 |
| O3 | -122.407 | +0.07 | +11.68 | +26.32 |
| O4 | -122.156 | -0.18 | +12.12 | +28.78 |
| O5 | -122.234 | -0.10 | +12.53 | +29.96 |
| O6 | -122.190 | -0.15 | +12.00 | +27.18 |
| O7 | -122.098 | -0.24 | +12.57 | +27.84 |
| O8 | -122.728 | +0.39 | +14.55 | +37.60 |
| O9 | -122.334 | 0.00 | +12.13 | +29.18 |
| O10 | -122.281 | -0.05 | +11.33 | +26.01 |
| O11 | -122.297 | -0.04 | +12.39 | +29.08 |
| O12 | -122.186 | -0.15 | +12.01 | +26.10 |
| O13 | -122.404 | +0.07 | +12.43 | +26.71 |
| O14 | -122.155 | -0.18 | +12.54 | +27.88 |
| O15 | -122.833 | +0.50 | +14.63 | +37.79 |
| O16 | -122.206 | -0.13 | +12.55 | +28.99 |
| O17 | -122.181 | -0.15 | +13.06 | +29.71 |
| O18 | -122.443 | +0.11 | +10.72 | +27.75 |
| O19 | -122.252 | -0.08 | +11.28 | +26.01 |
| O20 | -122.069 | -0.27 | +12.58 | +27.87 |
| O21 | -122.214 | -0.12 | +12.22 | +27.54 |
| O22 | -122.720 | +0.38 | +15.21 | +38.00 |
| O23 | -122.224 | -0.11 | +11.02 | +28.36 |
| O24 | -122.263 | -0.07 | +11.64 | +30.11 |
| O25 | -122.333 | 0.00 | +11.25 | +27.05 |
| O26 | -122.201 | -0.13 | +11.54 | +29.67 |
| O27 | -122.227 | -0.11 | +12.16 | +28.03 |
| O28 | -122.413 | +0.08 | +12.15 | +26.49 |

The Madelung potentials are Ewald sums over point charges at the other nuclei. A higher one binds electrons more tightly, but it leaves out the atom's own charge and the shapes of its neighbours, so it need not follow small shifts. Their energy, E = ½ Σ qV, is -9.27 eV per atom with the Bader charges and -54.20 with the nominal ones.

### Ordering F1-8 (P1)

The cell has 44 atoms, and these vectors in Å, which fix the axes x, y and z and all fractional coordinates: a₁ = (7.9663, -0.0217, 0.0701); a₂ = (3.7225, 7.0877, 0.0640); a₃ = (2.3014, 1.2621, 9.6184). The density is that of r²SCAN+rVV10 in VASP at 600 eV, on a 3×3×2 mesh of k-points, and is tabulated on a grid of 144×144×180 points.

```
       N       E                     dE             d eps       ncg     rms          rms(c)
DAV:   1    -0.547181637940E+03   -0.54718E+03   -0.14150E+02  5976   0.184E+02    0.850E+01
DAV:   2    -0.637313360706E+03   -0.90132E+02   -0.41333E+02  7288   0.321E+02    0.430E+02
DAV:   3    -0.611048511823E+03    0.26265E+02   -0.29990E+02  7544   0.851E+01    0.317E+02
DAV:   4    -0.581633161865E+03    0.29415E+02   -0.16734E+02  7304   0.144E+02    0.176E+02
DAV:   5    -0.454911390549E+03    0.12672E+03   -0.30295E+02  6824   0.224E+02    0.586E+01
DAV:   6    -0.427105619610E+03    0.27806E+02   -0.54144E+01  7136   0.879E+01    0.283E+01
DAV:   7    -0.424185345652E+03    0.29203E+01   -0.14781E+01  7360   0.323E+01    0.267E+01
DAV:   8    -0.422785272113E+03    0.14001E+01   -0.21133E+00  7712   0.177E+01    0.243E+01
DAV:   9    -0.421734909648E+03    0.10504E+01   -0.59350E-01  7632   0.954E+00    0.220E+01
DAV:  10    -0.420454623094E+03    0.12803E+01   -0.40577E-01  7768   0.671E+00    0.194E+01
DAV:  11    -0.417736577662E+03    0.27180E+01   -0.21031E+00  6456   0.200E+01    0.140E+01
DAV:  12    -0.417545927224E+03    0.19065E+00   -0.17569E+00  7656   0.705E+00    0.129E+01
DAV:  13    -0.417666692775E+03   -0.12077E+00   -0.36195E-01  6736   0.732E+00    0.108E+01
DAV:  14    -0.416963940925E+03    0.70275E+00   -0.37156E-01  6640   0.118E+01    0.801E+00
DAV:  15    -0.416736595815E+03    0.22735E+00   -0.55886E-01  7504   0.707E+00    0.615E+00
DAV:  16    -0.416824041320E+03   -0.87446E-01   -0.20882E-01  7056   0.410E+00    0.607E+00
DAV:  17    -0.416720741224E+03    0.10330E+00   -0.11226E-01  7304   0.489E+00    0.451E+00
DAV:  18    -0.416736308461E+03   -0.15567E-01   -0.67495E-02  7240   0.291E+00    0.353E+00
DAV:  19    -0.416716168764E+03    0.20140E-01   -0.25899E-02  7480   0.168E+00    0.258E+00
DAV:  20    -0.416684379621E+03    0.31789E-01   -0.51177E-02  7616   0.252E+00    0.163E+00
DAV:  21    -0.416691879254E+03   -0.74996E-02   -0.48361E-02  7320   0.169E+00    0.154E+00
DAV:  22    -0.416686767312E+03    0.51119E-02   -0.14763E-02  6416   0.113E+00    0.117E+00
DAV:  23    -0.416679456850E+03    0.73105E-02   -0.53938E-03  7472   0.909E-01    0.920E-01
DAV:  24    -0.416676754670E+03    0.27022E-02   -0.57577E-03  7624   0.943E-01    0.730E-01
DAV:  25    -0.416675165158E+03    0.15895E-02   -0.40476E-03  7320   0.526E-01    0.390E-01
DAV:  26    -0.416674902837E+03    0.26232E-03   -0.12537E-03  7368   0.319E-01    0.313E-01
DAV:  27    -0.416674723913E+03    0.17892E-03   -0.43115E-04  6256   0.267E-01    0.305E-01
DAV:  28    -0.416674016122E+03    0.70779E-03   -0.21680E-03  6720   0.452E-01    0.892E-02
DAV:  29    -0.416673883988E+03    0.13213E-03   -0.93553E-04  7416   0.283E-01    0.745E-02
DAV:  30    -0.416673904865E+03   -0.20877E-04   -0.37964E-04  6944   0.193E-01    0.786E-02
DAV:  31    -0.416673947312E+03   -0.42447E-04   -0.12665E-04  4728   0.115E-01    0.979E-02
DAV:  32    -0.416673927042E+03    0.20270E-04   -0.62681E-05  4320   0.731E-02    0.846E-02
DAV:  33    -0.416673874392E+03    0.52650E-04   -0.17677E-05  2240   0.739E-02    0.499E-02
DAV:  34    -0.416673853053E+03    0.21338E-04   -0.81072E-05  2992   0.833E-02    0.200E-02
DAV:  35    -0.416673857632E+03   -0.45784E-05   -0.29973E-05  2928   0.518E-02
   1 F= -.41667386E+03 E0= -.41667386E+03  d E =-.381505E-25
```

This is critic2's table, with the atoms in order of atomic number. Volumes are in bohr³, each of 0.14818 Å³. The last column has the valence electrons in each basin, and the columns cp, ncp and mult, which label the sites, aren't used. Nor are Pop and Lap, the sums of the whole density and its Laplacian, which the cusps spoil.

```
* Integrated atomic properties
# Integrable properties 1 to 4
# Id   cp   ncp   Name  Z   mult     Volume            Pop             Lap          electrons
  1    1    1      Li   3   --   2.28265937E+01  2.08520871E+00  4.34606836E-01  2.08449002E+00
  2    2    2      Li   3   --   2.04973014E+01  2.08556703E+00 -6.16835944E-02  2.08579620E+00
  3    3    3      Li   3   --   2.20760812E+01  2.08283351E+00  2.32049479E-02  2.08300977E+00
  4    4    4      Li   3   --   2.36313287E+01  2.07688671E+00  4.21684218E-01  2.07712465E+00
  5    5    5      Li   3   --   2.01217670E+01  2.08790250E+00 -6.72416607E-01  2.08771072E+00
  6    6    6      Li   3   --   2.27508016E+01  2.07944760E+00  8.45063107E-01  2.07956222E+00
  7    7    7      O    8   --   1.01465268E+02  9.00798170E+00 -1.33867720E+00  7.00621199E+00
  8    8    8      O    8   --   1.14482565E+02  8.74520109E+00  9.54779478E-01  6.75123771E+00
  9    9    9      O    8   --   1.13761221E+02  8.74360933E+00 -4.36254797E-01  6.74839107E+00
  10   10   10     O    8   --   1.09137506E+02  8.93127135E+00 -1.40162182E+00  6.93732418E+00
  11   11   11     O    8   --   1.06739376E+02  8.93354763E+00  3.02105080E+00  6.94435319E+00
  12   12   12     O    8   --   1.16590261E+02  8.87817264E+00 -1.18148717E-01  6.89118829E+00
  13   13   13     O    8   --   1.13146839E+02  8.89923608E+00 -5.49979837E-01  6.91284094E+00
  14   14   14     O    8   --   9.63619769E+01  9.03594711E+00 -9.54345747E-01  7.00670531E+00
  15   15   15     O    8   --   1.16106588E+02  8.82998931E+00  5.00219586E-02  6.84013809E+00
  16   16   16     O    8   --   1.13482083E+02  8.83698490E+00  4.54252241E-01  6.83337154E+00
  17   17   17     O    8   --   1.05613291E+02  8.84325641E+00  2.64610940E-01  6.84873726E+00
  18   18   18     O    8   --   1.14200822E+02  8.81963674E+00  8.92164680E-01  6.83017648E+00
  19   19   19     O    8   --   1.00757204E+02  8.93063093E+00 -3.77693087E-01  6.91659019E+00
  20   20   20     O    8   --   9.06401681E+01  8.89617508E+00 -9.35688354E-01  6.90928045E+00
  21   21   21     O    8   --   9.98716746E+01  8.98779538E+00 -3.46630059E-01  6.99799020E+00
  22   22   22     O    8   --   9.47804235E+01  8.92932142E+00  4.10471682E-02  6.94248185E+00
  23   23   23     O    8   --   9.75939649E+01  8.91487274E+00  3.98262228E-01  6.92594823E+00
  24   24   24     O    8   --   1.16240200E+02  8.76115719E+00  1.36151324E-02  6.76319263E+00
  25   25   25     O    8   --   1.13812029E+02  8.75038798E+00 -2.78281526E-01  6.75698472E+00
  26   26   26     O    8   --   1.16163191E+02  8.91276138E+00 -2.10550810E-01  6.91960044E+00
  27   27   27     O    8   --   1.16955102E+02  8.91631274E+00 -4.98542724E-01  6.90570866E+00
  28   28   28     O    8   --   9.96829717E+01  9.05469098E+00 -1.38942286E+00  7.01591792E+00
  29   29   29     O    8   --   1.14639463E+02  8.81892405E+00  1.13223712E+00  6.82239905E+00
  30   30   30     O    8   --   1.09010874E+02  8.83054438E+00 -4.68029056E-01  6.84411186E+00
  31   31   31     O    8   --   1.12568505E+02  8.83363632E+00 -7.33806482E-01  6.83459824E+00
  32   32   32     O    8   --   1.05564150E+02  8.84091448E+00 -1.99816840E-01  6.84891102E+00
  33   33   33     O    8   --   9.22115472E+01  8.88303797E+00 -1.61670463E+00  6.90029385E+00
  34   34   34     O    8   --   1.05065268E+02  8.93978855E+00 -2.11139683E-01  6.90838661E+00
  35   35   35     Na   11  --   5.52472610E+01  1.01402595E+01  1.44826964E-02  6.11347760E+00
  36   36   36     Cr   24  --   5.01979019E+01  2.28871934E+01 -3.52634457E-01  1.18460319E+01
  37   37   37     Cr   24  --   4.98068540E+01  2.20595270E+01  2.61465789E+00  1.18488880E+01
  38   38   38     Cr   24  --   4.88343110E+01  2.12269128E+01 -1.17378101E-01  1.18376975E+01
  39   39   39     Cr   24  --   4.88671511E+01  2.13350683E+01  8.50426023E-02  1.18349183E+01
  40   40   40     Cr   24  --   4.99313465E+01  2.12511618E+01  4.70571872E-01  1.18474816E+01
  41   41   41     Cr   24  --   5.05056069E+01  2.16170589E+01  5.93023536E-01  1.18514182E+01
  42   42   42     Cr   24  --   4.90125525E+01  2.19251616E+01  1.92160073E-01  1.18401472E+01
  43   43   43     Cr   24  --   4.89580867E+01  2.13418428E+01  2.63603219E-01  1.18375435E+01
  44   44   44     Cu   29  --   7.03800860E+01  2.70328673E+01  8.93042424E-02  9.88163104E+00
------------------------------------------------------------------------------------------------
  Sum                            3.66028956E+03  4.72020685E+02 -9.27055654E-12  3.16000000E+02
```

critic2 took 14.8 s, reading the grids included, with 16 threads (AMD EPYC).

The basins hold 316.000 of the cell's 316 valence electrons, and fill 542.40 of its 542.40 Å³. An atom's charge is the valence count that the calculation gives it, less the electrons N in its basin. Its radius is that of a sphere of the basin's volume.

| Site | Atoms | Fractional position | Valence | N | Charge (e) | Volume (Å³) | Radius (Å) |
| --- | --- | --- | --- | --- | --- | --- | --- |
| Na | 1 | 0.133 0.554 0.871 | 7 | 6.114 | +0.886 | 8.19 | 1.25 |
| Li1 | 1 | 0.910 0.313 0.627 | 3 | 2.084 | +0.916 | 3.38 | 0.93 |
| Li2 | 1 | 0.554 0.699 0.621 | 3 | 2.086 | +0.914 | 3.04 | 0.90 |
| Li3 | 1 | 0.700 0.137 0.363 | 3 | 2.083 | +0.917 | 3.27 | 0.92 |
| Li4 | 1 | 0.266 0.416 0.386 | 3 | 2.077 | +0.923 | 3.50 | 0.94 |
| Li5 | 1 | 0.411 0.833 0.126 | 3 | 2.088 | +0.912 | 2.98 | 0.89 |
| Li6 | 1 | 0.835 0.995 0.868 | 3 | 2.080 | +0.920 | 3.37 | 0.93 |
| Cr1 | 1 | 0.230 0.063 0.821 | 14 | 11.846 | +2.154 | 7.44 | 1.21 |
| Cr2 | 1 | 0.180 0.033 0.429 | 14 | 11.849 | +2.151 | 7.38 | 1.21 |
| Cr3 | 1 | 0.920 0.808 0.576 | 14 | 11.838 | +2.162 | 7.24 | 1.20 |
| Cr4 | 1 | 0.025 0.757 0.170 | 14 | 11.835 | +2.165 | 7.24 | 1.20 |
| Cr5 | 1 | 0.772 0.517 0.324 | 14 | 11.848 | +2.152 | 7.40 | 1.21 |
| Cr6 | 1 | 0.728 0.466 0.925 | 14 | 11.851 | +2.149 | 7.48 | 1.21 |
| Cr7 | 1 | 0.501 0.207 0.091 | 14 | 11.840 | +2.160 | 7.26 | 1.20 |
| Cr8 | 1 | 0.462 0.319 0.663 | 14 | 11.838 | +2.162 | 7.25 | 1.20 |
| Cu | 1 | 0.052 0.213 0.124 | 11 | 9.882 | +1.118 | 10.43 | 1.36 |
| O1 | 1 | 0.271 0.267 0.754 | 6 | 7.006 | -1.006 | 15.04 | 1.53 |
| O2 | 1 | 0.406 0.884 0.761 | 6 | 6.751 | -0.751 | 16.96 | 1.59 |
| O3 | 1 | 0.352 0.857 0.493 | 6 | 6.748 | -0.748 | 16.86 | 1.59 |
| O4 | 1 | 0.148 0.230 0.474 | 6 | 6.937 | -0.937 | 16.17 | 1.57 |
| O5 | 1 | 0.033 0.097 0.775 | 6 | 6.944 | -0.944 | 15.82 | 1.56 |
| O6 | 1 | 0.917 0.787 0.742 | 6 | 6.891 | -0.891 | 17.28 | 1.60 |
| O7 | 1 | 0.490 0.309 0.498 | 6 | 6.913 | -0.913 | 16.77 | 1.59 |
| O8 | 1 | 0.967 0.006 0.493 | 6 | 7.007 | -1.007 | 14.28 | 1.51 |
| O9 | 1 | 0.081 0.619 0.514 | 6 | 6.840 | -0.840 | 17.21 | 1.60 |
| O10 | 1 | 0.241 0.689 0.193 | 6 | 6.833 | -0.833 | 16.82 | 1.59 |
| O11 | 1 | 0.885 0.948 0.238 | 6 | 6.849 | -0.849 | 15.65 | 1.55 |
| O12 | 1 | 0.715 0.858 0.541 | 6 | 6.830 | -0.830 | 16.92 | 1.59 |
| O13 | 1 | 0.737 0.494 0.493 | 6 | 6.917 | -0.917 | 14.93 | 1.53 |
| O14 | 1 | 0.219 0.043 0.258 | 6 | 6.909 | -0.909 | 13.43 | 1.47 |
| O15 | 1 | 0.971 0.567 0.260 | 6 | 6.998 | -0.998 | 14.80 | 1.52 |
| O16 | 1 | 0.831 0.314 0.269 | 6 | 6.942 | -0.942 | 14.04 | 1.50 |
| O17 | 1 | 0.928 0.412 0.981 | 6 | 6.926 | -0.926 | 14.46 | 1.51 |
| O18 | 1 | 0.558 0.644 0.990 | 6 | 6.763 | -0.763 | 17.22 | 1.60 |
| O19 | 1 | 0.589 0.680 0.265 | 6 | 6.757 | -0.757 | 16.87 | 1.59 |
| O20 | 1 | 0.484 0.232 0.251 | 6 | 6.920 | -0.920 | 17.21 | 1.60 |
| O21 | 1 | 0.005 0.793 0.007 | 6 | 6.906 | -0.906 | 17.33 | 1.61 |
| O22 | 1 | 0.681 0.264 0.982 | 6 | 7.016 | -1.016 | 14.77 | 1.52 |
| O23 | 1 | 0.569 0.991 0.069 | 6 | 6.822 | -0.822 | 16.99 | 1.59 |
| O24 | 1 | 0.656 0.176 0.724 | 6 | 6.844 | -0.844 | 16.15 | 1.57 |
| O25 | 1 | 0.400 0.531 0.694 | 6 | 6.835 | -0.835 | 16.68 | 1.59 |
| O26 | 1 | 0.296 0.338 0.040 | 6 | 6.849 | -0.849 | 15.64 | 1.55 |
| O27 | 1 | 0.211 0.031 0.991 | 6 | 6.900 | -0.900 | 13.66 | 1.48 |
| O28 | 1 | 0.756 0.506 0.756 | 6 | 6.908 | -0.908 | 15.57 | 1.55 |

For an error bar the charges were found again in r²SCAN with lighter settings: 500 eV, a 2×2×2 mesh, a grid of 120×120×144 points and no rVV10.

```
* Integrated atomic properties
# Integrable properties 1 to 4
# Id   cp   ncp   Name  Z   mult     Volume            Pop             Lap          electrons
  1    1    1      Li   3   --   2.29597490E+01  2.08456548E+00 -2.18895014E-01  2.08473031E+00
  2    2    2      Li   3   --   2.06526862E+01  2.08620905E+00  2.66423687E-01  2.08680458E+00
  3    3    3      Li   3   --   2.21978097E+01  2.08277367E+00  3.92266800E-01  2.08327968E+00
  4    4    4      Li   3   --   2.37907707E+01  2.07727657E+00 -1.03727756E-01  2.07761353E+00
  5    5    5      Li   3   --   2.02626161E+01  2.08911998E+00 -4.30426762E+00  2.08846469E+00
  6    6    6      Li   3   --   2.28792321E+01  2.08002913E+00  2.40571082E-01  2.08000651E+00
  7    7    7      O    8   --   1.01331567E+02  8.97222191E+00 -2.91407436E-02  6.99941078E+00
  8    8    8      O    8   --   1.14388212E+02  8.71832239E+00 -6.81583720E-02  6.74601073E+00
  9    9    9      O    8   --   1.13644031E+02  8.79745156E+00  1.75987502E-01  6.74326224E+00
  10   10   10     O    8   --   1.09008875E+02  8.91830128E+00 -1.76916921E+00  6.93287364E+00
  11   11   11     O    8   --   1.06617889E+02  8.90466820E+00 -1.33716079E+00  6.93955227E+00
  12   12   12     O    8   --   1.16392480E+02  8.88093945E+00  1.27193249E+00  6.88649883E+00
  13   13   13     O    8   --   1.12926509E+02  8.92489222E+00  1.45539641E+00  6.90821523E+00
  14   14   14     O    8   --   9.62268917E+01  9.08100779E+00  5.95923152E-02  6.99999972E+00
  15   15   15     O    8   --   1.16013887E+02  8.89504899E+00  3.81700920E-01  6.83507438E+00
  16   16   16     O    8   --   1.13490384E+02  8.83234993E+00 -8.53560869E-01  6.82853459E+00
  17   17   17     O    8   --   1.05502862E+02  8.83899721E+00 -2.27563783E-02  6.84364450E+00
  18   18   18     O    8   --   1.14111409E+02  8.84619402E+00 -9.55809115E-01  6.82523940E+00
  19   19   19     O    8   --   1.00544389E+02  8.90981132E+00  9.93783254E-02  6.91115779E+00
  20   20   20     O    8   --   9.03935038E+01  8.89992451E+00 -1.61832456E-01  6.90385051E+00
  21   21   21     O    8   --   9.98097246E+01  8.96559033E+00  3.18829838E-01  6.99112106E+00
  22   22   22     O    8   --   9.47077068E+01  8.91860519E+00 -8.97459902E-02  6.93737720E+00
  23   23   23     O    8   --   9.74875890E+01  8.89580194E+00 -5.72443198E-01  6.92028235E+00
  24   24   24     O    8   --   1.16089271E+02  8.74484688E+00  9.24607251E-01  6.75748492E+00
  25   25   25     O    8   --   1.13639187E+02  8.73820699E+00 -4.88454775E-02  6.75131588E+00
  26   26   26     O    8   --   1.15940423E+02  8.98777880E+00  6.02939170E+00  6.91428214E+00
  27   27   27     O    8   --   1.16696278E+02  8.92250854E+00  8.41133830E-02  6.90060919E+00
  28   28   28     O    8   --   9.96455476E+01  8.97588052E+00  1.70238256E+00  7.00918088E+00
  29   29   29     O    8   --   1.14468973E+02  8.86949819E+00 -2.09845127E+00  6.81721106E+00
  30   30   30     O    8   --   1.09003656E+02  8.86425971E+00  3.35386664E-01  6.83917205E+00
  31   31   31     O    8   --   1.12320756E+02  8.85555964E+00 -4.59036854E-01  6.82953902E+00
  32   32   32     O    8   --   1.05586623E+02  8.82511600E+00  1.03107777E+00  6.84421716E+00
  33   33   33     O    8   --   9.19696908E+01  8.89762623E+00  4.08253137E-01  6.89483856E+00
  34   34   34     O    8   --   1.04865660E+02  8.90018429E+00  4.03127657E-01  6.90318492E+00
  35   35   35     Na   11  --   5.54199491E+01  1.00029504E+01  3.58920378E-01  6.11396795E+00
  36   36   36     Cr   24  --   5.05676198E+01  2.12283298E+01  7.47921302E-01  1.18643679E+01
  37   37   37     Cr   24  --   5.01366160E+01  2.11463824E+01  1.59996252E+00  1.18669868E+01
  38   38   38     Cr   24  --   4.91576852E+01  2.16991184E+01 -3.28071522E-01  1.18555377E+01
  39   39   39     Cr   24  --   4.92044983E+01  2.11896898E+01  9.82296126E-01  1.18533281E+01
  40   40   40     Cr   24  --   5.02776241E+01  2.12593601E+01 -1.40521814E+00  1.18658414E+01
  41   41   41     Cr   24  --   5.08710389E+01  2.13369904E+01 -2.00930954E+00  1.18695550E+01
  42   42   42     Cr   24  --   4.93919847E+01  2.63577726E+01 -1.88675549E+00  1.18585907E+01
  43   43   43     Cr   24  --   4.93252496E+01  2.08118992E+01  2.10282125E-01  1.18555283E+01
  44   44   44     Cu   29  --   7.03704596E+01  2.70452232E+01 -7.57446150E-01  9.88225792E+00
------------------------------------------------------------------------------------------------
  Sum                            3.66028956E+03  4.73359284E+02 -4.42801351E-12  3.16000002E+02
```

critic2 took 7.7 s, reading the grids included, with 16 threads (AMD EPYC).

Then they were found with those settings in the hybrid HSE06.

```
       N       E                     dE             d eps       ncg     rms          rms(c)
DAV:   1    -0.408484280456E+03   -0.40848E+03   -0.54309E+00  4996   0.366E+01    0.713E+00
DAV:   2    -0.407745758864E+03    0.73852E+00   -0.30114E+00  4916   0.296E+01    0.410E+00
DAV:   3    -0.408028007957E+03   -0.28225E+00   -0.87310E-01  5768   0.711E+00    0.447E+00
DAV:   4    -0.407914255634E+03    0.11375E+00   -0.25436E-01  5232   0.919E+00    0.219E+00
DAV:   5    -0.407942993681E+03   -0.28738E-01   -0.12639E-01  5236   0.335E+00    0.153E+00
DAV:   6    -0.407933851859E+03    0.91418E-02   -0.42272E-02  5072   0.362E+00    0.122E+00
DAV:   7    -0.407936181335E+03   -0.23295E-02   -0.17400E-02  3952   0.159E+00    0.852E-01
DAV:   8    -0.407935691407E+03    0.48993E-03   -0.26731E-03  2528   0.970E-01    0.585E-01
DAV:   9    -0.407935588845E+03    0.10256E-03   -0.14623E-03  2216   0.642E-01    0.473E-01
DAV:  10    -0.407935560200E+03    0.28645E-04   -0.72069E-04  1996   0.361E-01    0.360E-01
DAV:  11    -0.407935541404E+03    0.18796E-04   -0.60916E-04  1972   0.356E-01    0.262E-01
DAV:  12    -0.407935568855E+03   -0.27451E-04   -0.57103E-04  1936   0.260E-01    0.183E-01
DAV:  13    -0.407935595843E+03   -0.26988E-04   -0.42163E-04  1900   0.266E-01    0.136E-01
DAV:  14    -0.407935624539E+03   -0.28696E-04   -0.33528E-04  1900   0.218E-01
   1 F= -.40793562E+03 E0= -.40793562E+03  d E =-.236089E-14
```

```
* Integrated atomic properties
# Integrable properties 1 to 4
# Id   cp   ncp   Name  Z   mult     Volume            Pop             Lap          electrons
  1    1    1      Li   3   --   2.31606510E+01  2.08718524E+00 -2.44299123E-01  2.08737696E+00
  2    2    2      Li   3   --   2.07705046E+01  2.08812839E+00  2.56285058E-01  2.08879757E+00
  3    3    3      Li   3   --   2.23759101E+01  2.08542471E+00  4.21622860E-01  2.08596703E+00
  4    4    4      Li   3   --   2.40200783E+01  2.08002627E+00 -9.60822364E-02  2.08039020E+00
  5    5    5      Li   3   --   2.03831641E+01  2.09107752E+00 -4.24142260E+00  2.09048400E+00
  6    6    6      Li   3   --   2.30806571E+01  2.08274041E+00  2.26076194E-01  2.08274243E+00
  7    7    7      O    8   --   1.01382534E+02  8.99532451E+00  2.17765080E-03  7.02248029E+00
  8    8    8      O    8   --   1.14348010E+02  8.72454689E+00 -5.97553419E-02  6.75249113E+00
  9    9    9      O    8   --   1.13610449E+02  8.80465112E+00  1.83967931E-01  6.75036103E+00
  10   10   10     O    8   --   1.08916617E+02  8.92553793E+00 -1.73659260E+00  6.94132276E+00
  11   11   11     O    8   --   1.06526855E+02  8.91294477E+00 -1.27350338E+00  6.94827123E+00
  12   12   12     O    8   --   1.16338693E+02  8.89066158E+00  1.26068355E+00  6.89654462E+00
  13   13   13     O    8   --   1.12818921E+02  8.93284927E+00  1.43712440E+00  6.91680907E+00
  14   14   14     O    8   --   9.62452868E+01  9.10414020E+00  1.25664586E-01  7.02303600E+00
  15   15   15     O    8   --   1.15971139E+02  8.90280266E+00  3.51265004E-01  6.84310371E+00
  16   16   16     O    8   --   1.13485499E+02  8.84179332E+00 -8.43127354E-01  6.83774205E+00
  17   17   17     O    8   --   1.05475767E+02  8.84444783E+00 -5.00515036E-03  6.84906597E+00
  18   18   18     O    8   --   1.14149668E+02  8.85540071E+00 -9.47783033E-01  6.83477643E+00
  19   19   19     O    8   --   1.00417712E+02  8.92109140E+00  1.11752186E-01  6.92202730E+00
  20   20   20     O    8   --   9.02970497E+01  8.89853481E+00 -1.61515748E-01  6.90293149E+00
  21   21   21     O    8   --   9.99022489E+01  8.98895329E+00  3.22464211E-01  7.01408793E+00
  22   22   22     O    8   --   9.46163192E+01  8.91784828E+00 -1.91475083E-01  6.93636130E+00
  23   23   23     O    8   --   9.73829359E+01  8.89353800E+00 -5.64287343E-01  6.91772119E+00
  24   24   24     O    8   --   1.16090628E+02  8.75215732E+00  9.36496600E-01  6.76490386E+00
  25   25   25     O    8   --   1.13632994E+02  8.74539000E+00 -3.98932772E-02  6.75847981E+00
  26   26   26     O    8   --   1.15870974E+02  8.99788115E+00  6.05772049E+00  6.92418608E+00
  27   27   27     O    8   --   1.16632679E+02  8.93278971E+00  8.78374798E-02  6.91056321E+00
  28   28   28     O    8   --   9.97004402E+01  8.99926513E+00  1.25352770E+00  7.03223268E+00
  29   29   29     O    8   --   1.14470030E+02  8.87793474E+00 -2.08051092E+00  6.82566116E+00
  30   30   30     O    8   --   1.08898734E+02  8.87021520E+00  3.36673064E-01  6.84576037E+00
  31   31   31     O    8   --   1.12331341E+02  8.86355783E+00 -4.40263977E-01  6.83823352E+00
  32   32   32     O    8   --   1.05557668E+02  8.82753426E+00  9.16895793E-01  6.84692398E+00
  33   33   33     O    8   --   9.18437537E+01  8.89462619E+00  5.45705473E-01  6.89243773E+00
  34   34   34     O    8   --   1.04744436E+02  8.91127035E+00  3.91103475E-01  6.91401188E+00
  35   35   35     Na   11  --   5.55467116E+01  1.00038312E+01  3.63806622E-01  6.11505155E+00
  36   36   36     Cr   24  --   5.05366646E+01  2.11841733E+01  6.82846178E-01  1.18201623E+01
  37   37   37     Cr   24  --   5.01158763E+01  2.11035099E+01  1.54831392E+00  1.18230106E+01
  38   38   38     Cr   24  --   4.91403523E+01  2.16573331E+01 -3.78284613E-01  1.18134228E+01
  39   39   39     Cr   24  --   4.91808077E+01  2.11459401E+01  8.95559706E-01  1.18099455E+01
  40   40   40     Cr   24  --   5.02538717E+01  2.12143424E+01 -1.30814671E+00  1.18220418E+01
  41   41   41     Cr   24  --   5.08589780E+01  2.12927946E+01 -1.96143800E+00  1.18266659E+01
  42   42   42     Cr   24  --   4.93518468E+01  2.63141788E+01 -1.82524403E+00  1.18147841E+01
  43   43   43     Cr   24  --   4.92971571E+01  2.07696253E+01  1.95182673E-01  1.18127969E+01
  44   44   44     Cu   29  --   7.05569502E+01  2.71314994E+01 -5.12122279E-01  9.96383459E+00
------------------------------------------------------------------------------------------------
  Sum                            3.66028956E+03  4.73359499E+02  4.69513317E-12  3.16000002E+02
```

The error bar is the root of the sum of the squares of the two changes in each element's mean. It covers the settings and the choice between these two functionals, and not the choice of how to divide space.

| Element | First run (e) | Lighter settings (e) | HSE06 (e) | ± |
| --- | --- | --- | --- | --- |
| Na | +0.886 | +0.886 | +0.885 | 0.001 |
| Li | +0.917 | +0.917 | +0.914 | 0.003 |
| Cr | +2.157 | +2.139 | +2.182 | 0.047 |
| Cu | +1.118 | +1.118 | +1.036 | 0.082 |
| O | -0.884 | -0.879 | -0.888 | 0.010 |

Hirshfeld's rule divides space otherwise. It shares the density at each point among the atoms in proportion to their free, neutral densities, and usually gives smaller charges. Here it was applied to the smooth valence density of the first run.

```
* Integrated atomic properties
# Integrable properties 1 to 4
# Id   cp   ncp   Name  Z   mult     Volume            Pop             Lap          electrons
  1    1    1      Li   3   --   7.88208957E+01  2.83755753E+00  2.40268708E+00  2.82576166E+00
  2    2    2      Li   3   --   8.29844712E+01  2.85427843E+00  2.53952846E+00  2.84319674E+00
  3    3    3      Li   3   --   8.43385536E+01  2.84199703E+00  2.46328319E+00  2.83088780E+00
  4    4    4      Li   3   --   9.10194252E+01  2.82138858E+00  2.43800387E+00  2.81234379E+00
  5    5    5      Li   3   --   8.20750951E+01  2.86512330E+00  2.58052022E+00  2.85188340E+00
  6    6    6      Li   3   --   8.85438019E+01  2.83052631E+00  2.46785933E+00  2.81976548E+00
  7    7    7      O    8   --   6.28030379E+01  8.30224514E+00 -1.75669826E+00  6.30463096E+00
  8    8    8      O    8   --   7.38747580E+01  8.22159412E+00 -1.26403959E+00  6.23294177E+00
  9    9    9      O    8   --   7.39335165E+01  8.22025892E+00 -1.28398668E+00  6.23022789E+00
  10   10   10     O    8   --   6.90972804E+01  8.28999089E+00 -1.59350779E+00  6.30228476E+00
  11   11   11     O    8   --   6.78687315E+01  8.28913304E+00 -1.58616515E+00  6.30650788E+00
  12   12   12     O    8   --   7.19528951E+01  8.27865705E+00 -1.47618703E+00  6.29616616E+00
  13   13   13     O    8   --   7.00827922E+01  8.27340216E+00 -1.56478521E+00  6.29338359E+00
  14   14   14     O    8   --   6.08563605E+01  8.31670579E+00 -1.82407032E+00  6.29216683E+00
  15   15   15     O    8   --   7.31422697E+01  8.24776218E+00 -1.47926250E+00  6.26279717E+00
  16   16   16     O    8   --   7.30241335E+01  8.26434664E+00 -1.43602610E+00  6.26585529E+00
  17   17   17     O    8   --   6.93921350E+01  8.26802495E+00 -1.43628822E+00  6.27879656E+00
  18   18   18     O    8   --   7.32800592E+01  8.24026666E+00 -1.46677554E+00  6.25576938E+00
  19   19   19     O    8   --   6.60054263E+01  8.30166949E+00 -1.57475058E+00  6.29439157E+00
  20   20   20     O    8   --   6.07403602E+01  8.26123464E+00 -1.52322159E+00  6.27626838E+00
  21   21   21     O    8   --   6.25446960E+01  8.28785079E+00 -1.76039554E+00  6.30252976E+00
  22   22   22     O    8   --   6.20870882E+01  8.27984273E+00 -1.56108250E+00  6.29528981E+00
  23   23   23     O    8   --   6.30635332E+01  8.28380277E+00 -1.47950455E+00  6.29531479E+00
  24   24   24     O    8   --   7.43895944E+01  8.23576856E+00 -1.27595826E+00  6.24317886E+00
  25   25   25     O    8   --   7.36364729E+01  8.22699944E+00 -1.27748149E+00  6.23906024E+00
  26   26   26     O    8   --   7.11956417E+01  8.28995930E+00 -1.54481737E+00  6.30302018E+00
  27   27   27     O    8   --   7.20111181E+01  8.31152926E+00 -1.48973810E+00  6.30547010E+00
  28   28   28     O    8   --   6.21297926E+01  8.34063628E+00 -1.79231482E+00  6.30660764E+00
  29   29   29     O    8   --   7.32050101E+01  8.25018812E+00 -1.41930035E+00  6.25866122E+00
  30   30   30     O    8   --   6.95662240E+01  8.23511676E+00 -1.52103357E+00  6.25381657E+00
  31   31   31     O    8   --   7.22217508E+01  8.25886309E+00 -1.43136608E+00  6.26427354E+00
  32   32   32     O    8   --   6.87106131E+01  8.27069221E+00 -1.39960132E+00  6.28128141E+00
  33   33   33     O    8   --   6.15539726E+01  8.25523030E+00 -1.49437947E+00  6.27446796E+00
  34   34   34     O    8   --   6.77238209E+01  8.31473267E+00 -1.56370833E+00  6.28964397E+00
  35   35   35     Na   11  --   1.17608261E+02  1.07847409E+01  1.91324843E+00  6.76174042E+00
  36   36   36     Cr   24  --   1.27835186E+02  2.42810314E+01  2.93685347E+00  1.32291357E+01
  37   37   37     Cr   24  --   1.25033657E+02  2.34555251E+01  2.98330060E+00  1.32346757E+01
  38   38   38     Cr   24  --   1.25908211E+02  2.26341656E+01  3.02408087E+00  1.32349495E+01
  39   39   39     Cr   24  --   1.27136169E+02  2.27550719E+01  3.06168661E+00  1.32441857E+01
  40   40   40     Cr   24  --   1.26204137E+02  2.26484276E+01  3.02538065E+00  1.32341391E+01
  41   41   41     Cr   24  --   1.29186016E+02  2.30122784E+01  3.00514527E+00  1.32355646E+01
  42   42   42     Cr   24  --   1.26661781E+02  2.33392447E+01  3.00412025E+00  1.32439182E+01
  43   43   43     Cr   24  --   1.25458042E+02  2.27430827E+01  3.01710813E+00  1.32280858E+01
  44   44   44     Cu   29  --   1.01382778E+02  2.76997419E+01  1.41363988E+00  1.05649625E+01
------------------------------------------------------------------------------------------------
  Sum                            3.66028956E+03  4.72020685E+02  1.57252433E-10  3.16000000E+02
```

critic2 took 46.7 s, reading the grids included, with 16 threads (AMD EPYC).

| Element | Valence | Mean N | Hirshfeld charge (e) | Bader charge (e) |
| --- | --- | --- | --- | --- |
| Na | 7 | 6.762 | +0.238 | +0.886 |
| Li | 3 | 2.831 | +0.169 | +0.917 |
| Cr | 14 | 13.236 | +0.764 | +2.157 |
| Cu | 11 | 10.565 | +0.435 | +1.118 |
| O | 6 | 6.279 | -0.279 | -0.884 |

The nominal charges are oxidation states that were assumed with the composition, and not calculated, so they need not be this structure's. Against them the mean Bader charges are Na +0.89 for +1 (89%), Li +0.92 for +1 (92%), Cr +2.16 for +6 (36%), Cu +1.12 for +1 (112%) and O -0.88 for -2 (44%).

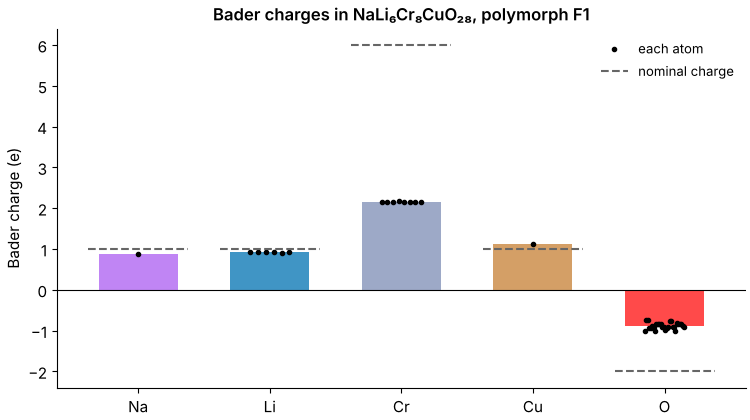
Ordering F1-8 (P1). The Bader charge of each atom (dots) and each element's mean (bars), with the assumed nominal charges (dashed).

Neighbours are pairs with no third atom in the sphere that they span, and within 1.2 times either atom's nearest distance, with each distance scaled by the two covalent radii. A contact with under a fifth of the density of the densest one between the same elements is left out, as is one whose line dips twice. Along each pair's straight line the density of all electrons was interpolated, and its least value found. That lies close to the bond critical point of an unbent bond. It is low where closed shells touch, and higher where electrons are shared. Its place divides the distance into two radii.

| Pair | Distance (Å) | In the cell | Least density (e/Å³) | First radius (Å) | Second radius (Å) |
| --- | --- | --- | --- | --- | --- |
| Cr1–O2 | 1.581 | 1 | 1.912 | 0.82 | 0.76 |
| Cr5–O19 | 1.581 | 1 | 1.913 | 0.82 | 0.76 |
| Cr2–O3 | 1.582 | 1 | 1.910 | 0.82 | 0.76 |
| Cr6–O18 | 1.583 | 1 | 1.902 | 0.82 | 0.76 |
| Cr8–O24 | 1.602 | 1 | 1.807 | 0.83 | 0.77 |
| Cr4–O11 | 1.603 | 1 | 1.797 | 0.83 | 0.77 |
| Cr3–O9 | 1.604 | 1 | 1.792 | 0.83 | 0.77 |
| Cr7–O23 | 1.604 | 1 | 1.806 | 0.83 | 0.77 |
| Cr3–O12 | 1.606 | 1 | 1.797 | 0.84 | 0.77 |
| Cr4–O10 | 1.606 | 1 | 1.798 | 0.84 | 0.77 |
| Cr8–O25 | 1.608 | 1 | 1.786 | 0.84 | 0.77 |
| Cr7–O26 | 1.609 | 1 | 1.775 | 0.84 | 0.77 |
| Cr3–O6 | 1.619 | 1 | 1.727 | 0.84 | 0.78 |
| Cr5–O13 | 1.620 | 1 | 1.722 | 0.84 | 0.78 |
| Cr6–O28 | 1.621 | 1 | 1.721 | 0.84 | 0.78 |
| Cr4–O21 | 1.622 | 1 | 1.710 | 0.84 | 0.78 |
| Cr8–O7 | 1.623 | 1 | 1.713 | 0.84 | 0.78 |
| Cr7–O20 | 1.624 | 1 | 1.706 | 0.84 | 0.78 |
| Cr1–O5 | 1.628 | 1 | 1.684 | 0.83 | 0.80 |
| Cr2–O4 | 1.629 | 1 | 1.685 | 0.83 | 0.80 |
| Cr1–O27 | 1.642 | 1 | 1.610 | 0.84 | 0.80 |
| Cr2–O14 | 1.645 | 1 | 1.598 | 0.84 | 0.81 |
| Cr6–O17 | 1.648 | 1 | 1.583 | 0.84 | 0.81 |
| Cr5–O16 | 1.652 | 1 | 1.572 | 0.84 | 0.81 |
| Cr5–O15 | 1.753 | 1 | 1.149 | 0.89 | 0.86 |
| Cr4–O15 | 1.754 | 1 | 1.149 | 0.89 | 0.86 |
| Cr7–O22 | 1.757 | 1 | 1.141 | 0.90 | 0.86 |
| Cr2–O8 | 1.758 | 1 | 1.145 | 0.90 | 0.86 |
| Cr8–O1 | 1.759 | 1 | 1.135 | 0.90 | 0.86 |
| Cr1–O1 | 1.763 | 1 | 1.120 | 0.90 | 0.86 |
| Cr6–O22 | 1.764 | 1 | 1.115 | 0.88 | 0.88 |
| Cr3–O8 | 1.770 | 1 | 1.108 | 0.90 | 0.87 |
| Cu–O17 | 1.931 | 1 | 0.640 | 0.95 | 0.98 |
| Cu–O14 | 1.939 | 1 | 0.628 | 0.95 | 0.99 |
| Cu–O27 | 1.956 | 1 | 0.603 | 0.96 | 1.00 |
| Cu–O16 | 1.966 | 1 | 0.591 | 0.98 | 0.98 |
| Na–O6 | 2.262 | 1 | 0.157 | 1.04 | 1.22 |
| Na–O26 | 2.271 | 1 | 0.147 | 1.04 | 1.23 |
| Na–O21 | 2.290 | 1 | 0.144 | 1.03 | 1.26 |
| Na–O17 | 2.334 | 1 | 0.128 | 1.05 | 1.28 |
| Na–O25 | 2.380 | 1 | 0.116 | 1.07 | 1.31 |
| Na–O1 | 2.473 | 1 | 0.092 | 1.11 | 1.36 |
| Li1–O13 | 1.981 | 1 | 0.166 | 0.75 | 1.23 |
| Li3–O11 | 1.985 | 1 | 0.156 | 0.75 | 1.23 |
| Li1–O28 | 1.992 | 1 | 0.160 | 0.76 | 1.24 |
| Li5–O19 | 1.995 | 1 | 0.149 | 0.76 | 1.24 |
| Li5–O18 | 2.003 | 1 | 0.146 | 0.76 | 1.24 |
| Li2–O2 | 2.017 | 1 | 0.141 | 0.77 | 1.25 |
| Li1–O5 | 2.023 | 1 | 0.146 | 0.77 | 1.25 |
| Li3–O20 | 2.029 | 1 | 0.142 | 0.77 | 1.26 |
| Li3–O7 | 2.036 | 1 | 0.141 | 0.77 | 1.26 |
| Li6–O5 | 2.040 | 1 | 0.137 | 0.78 | 1.26 |
| Li2–O3 | 2.043 | 1 | 0.130 | 0.78 | 1.27 |
| Li4–O4 | 2.046 | 1 | 0.134 | 0.78 | 1.27 |
| Li6–O21 | 2.058 | 1 | 0.132 | 0.78 | 1.28 |
| Li5–O10 | 2.061 | 1 | 0.127 | 0.78 | 1.28 |
| Li3–O16 | 2.066 | 1 | 0.128 | 0.79 | 1.28 |
| Li4–O7 | 2.067 | 1 | 0.128 | 0.79 | 1.28 |
| Li1–O4 | 2.068 | 1 | 0.131 | 0.79 | 1.28 |
| Li4–O9 | 2.071 | 1 | 0.123 | 0.79 | 1.28 |
| Li6–O24 | 2.071 | 1 | 0.121 | 0.79 | 1.28 |
| Li2–O13 | 2.073 | 1 | 0.127 | 0.79 | 1.29 |
| Li6–O6 | 2.078 | 1 | 0.123 | 0.79 | 1.29 |
| Li5–O23 | 2.084 | 1 | 0.119 | 0.79 | 1.29 |
| Li4–O20 | 2.094 | 1 | 0.120 | 0.80 | 1.30 |
| Li2–O12 | 2.107 | 1 | 0.111 | 0.80 | 1.31 |
| Li2–O25 | 2.125 | 1 | 0.105 | 0.81 | 1.32 |
| Li5–O14 | 2.138 | 1 | 0.106 | 0.81 | 1.33 |
| Li5–O27 | 2.138 | 1 | 0.106 | 0.81 | 1.33 |
| Li2–O28 | 2.143 | 1 | 0.104 | 0.81 | 1.33 |
| Li6–O22 | 2.337 | 1 | 0.063 | 0.86 | 1.47 |

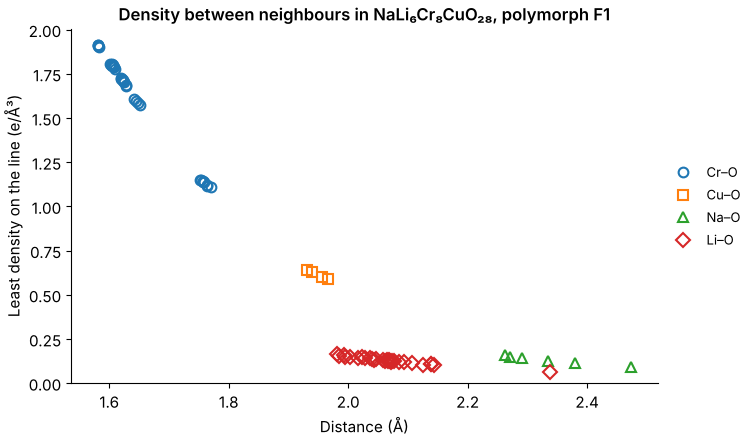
Ordering F1-8 (P1). The least electron density on the straight line between each pair of neighbours, against their distance.

This is the density in e/Å³ along the densest contact of each pair of elements, against the share of the way from the first atom to the second.

| Share | Cr–O, 1.58 Å | Cu–O, 1.93 Å | Na–O, 2.26 Å | Li–O, 1.98 Å |
| --- | --- | --- | --- | --- |
| 0.15 | 27.8 | 38.4 | 12.1 | 3.88 |
| 0.20 | 16.1 | 19.9 | 5.12 | 1.48 |
| 0.25 | 12 | 8.87 | 2.1 | 0.603 |
| 0.30 | 7.92 | 3.91 | 0.874 | 0.281 |
| 0.35 | 4.94 | 1.85 | 0.389 | 0.177 |
| 0.40 | 3.16 | 1.02 | 0.206 | 0.172 |
| 0.45 | 2.26 | 0.709 | 0.157 | 0.222 |
| 0.50 | 1.93 | 0.641 | 0.183 | 0.32 |
| 0.55 | 1.98 | 0.726 | 0.27 | 0.485 |
| 0.60 | 2.3 | 0.968 | 0.438 | 0.761 |
| 0.65 | 2.88 | 1.4 | 0.742 | 1.22 |
| 0.70 | 3.74 | 2.1 | 1.29 | 1.95 |
| 0.75 | 4.87 | 3.16 | 2.22 | 3.07 |
| 0.80 | 6.22 | 4.63 | 3.73 | 4.68 |
| 0.85 | 8.65 | 6.48 | 5.83 | 6.69 |

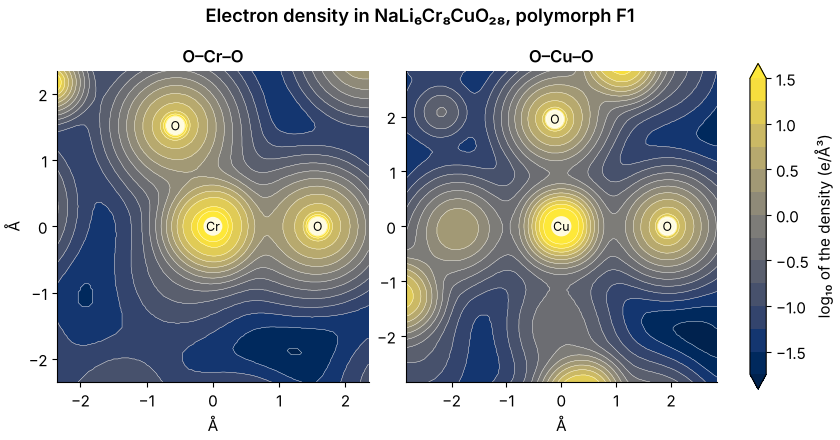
Ordering F1-8 (P1). The density of all electrons in planes through O–Cr–O and O–Cu–O, with contours a quarter of a decade apart. Atoms within 0.35 Å of a plane are labelled.

The electron localisation function, ELF, is near 1 where electrons pair, 0.5 in a uniform gas, and near 0 between closed shells. It was found from the smooth valence orbitals on a grid of 48×48×60 points, so it is only qualitative near a nucleus, and means nothing inside the cores. These are its values along the same lines.

| Share | Cr–O | Cu–O | Na–O | Li–O |
| --- | --- | --- | --- | --- |
| 0.25 | 0.67 | 0.04 | 0.32 | 0.54 |
| 0.30 | 0.65 | 0.09 | 0.31 | 0.10 |
| 0.35 | 0.56 | 0.13 | 0.15 | 0.02 |
| 0.40 | 0.42 | 0.14 | 0.04 | 0.04 |
| 0.45 | 0.32 | 0.13 | 0.03 | 0.22 |
| 0.50 | 0.34 | 0.20 | 0.11 | 0.55 |
| 0.55 | 0.47 | 0.40 | 0.42 | 0.76 |
| 0.60 | 0.65 | 0.66 | 0.72 | 0.83 |
| 0.65 | 0.75 | 0.79 | 0.82 | 0.86 |
| 0.70 | 0.76 | 0.83 | 0.86 | 0.87 |
| 0.75 | 0.71 | 0.81 | 0.87 | 0.85 |

| Pair | Mean ELF where the density is least |
| --- | --- |
| Cr–O | 0.35 |
| Cu–O | 0.17 |
| Na–O | 0.02 |
| Li–O | 0.01 |

Its maxima above 0.6 that lie over 0.45 Å from every nucleus mark bonding pairs, lone pairs, or the closed outer shell of an anion or a cation. One this close to a heavy atom can lie inside its core. In a void with almost no density the function is unreliable. Those over 0.5 Å beyond the nearest atom's covalent radius aren't listed. This is the highest beside each site.

| Nearest site | ELF | Fractional position | Distance (Å) | Next nearest | Its distance (Å) |
| --- | --- | --- | --- | --- | --- |
| O2 | 0.88 | 0.438 0.833 0.717 | 0.59 | Li2 | 1.43 |
| O19 | 0.88 | 0.521 0.729 0.233 | 0.61 | Li5 | 1.40 |
| O14 | 0.88 | 0.292 0.979 0.233 | 0.61 | Li5 | 1.57 |
| O3 | 0.88 | 0.417 0.812 0.533 | 0.64 | Li2 | 1.40 |
| O27 | 0.88 | 0.271 0.958 0.017 | 0.60 | Li5 | 1.58 |
| O18 | 0.88 | 0.521 0.708 0.033 | 0.66 | Li5 | 1.35 |
| O28 | 0.87 | 0.708 0.562 0.717 | 0.58 | Li2 | 1.57 |
| O13 | 0.87 | 0.667 0.542 0.533 | 0.62 | Li2 | 1.49 |
| O11 | 0.87 | 0.854 0.000 0.283 | 0.61 | Li3 | 1.43 |
| O7 | 0.87 | 0.562 0.250 0.467 | 0.62 | Li3 | 1.43 |
| O24 | 0.87 | 0.708 0.146 0.767 | 0.59 | Li6 | 1.51 |
| O23 | 0.87 | 0.542 0.938 0.067 | 0.57 | Li5 | 1.56 |
| O20 | 0.87 | 0.417 0.292 0.283 | 0.61 | Li4 | 1.49 |
| O21 | 0.87 | 0.958 0.854 0.967 | 0.60 | Li6 | 1.46 |
| O9 | 0.87 | 0.083 0.583 0.467 | 0.60 | Li4 | 1.64 |
| O10 | 0.87 | 0.312 0.708 0.183 | 0.64 | Li5 | 1.47 |
| O12 | 0.87 | 0.667 0.833 0.517 | 0.61 | Li2 | 1.72 |
| O8 | 0.87 | 0.896 0.062 0.467 | 0.61 | Li3 | 1.86 |
| O16 | 0.87 | 0.812 0.250 0.300 | 0.60 | Li3 | 1.49 |
| O25 | 0.87 | 0.438 0.583 0.683 | 0.60 | Li2 | 1.54 |
| O1 | 0.87 | 0.208 0.333 0.783 | 0.61 | Na | 1.93 |
| O22 | 0.87 | 0.750 0.188 0.967 | 0.63 | Li6 | 1.79 |
| O15 | 0.87 | 0.042 0.500 0.283 | 0.62 | Cr5 | 2.03 |
| O6 | 0.87 | 0.854 0.833 0.783 | 0.60 | Li6 | 1.63 |
| O17 | 0.87 | 0.000 0.417 0.950 | 0.59 | Na | 1.80 |
| O26 | 0.87 | 0.229 0.417 0.050 | 0.62 | Na | 1.99 |
| O4 | 0.87 | 0.188 0.271 0.483 | 0.58 | Li4 | 1.60 |
| O5 | 0.86 | 0.979 0.062 0.783 | 0.59 | Li6 | 1.49 |
| Cr7 | 0.78 | 0.562 0.167 0.100 | 0.46 | O23 | 1.48 |
| Cr2 | 0.78 | 0.125 0.083 0.417 | 0.46 | O4 | 1.51 |
| Cr4 | 0.78 | 0.958 0.771 0.167 | 0.50 | O11 | 1.53 |
| Cr5 | 0.78 | 0.833 0.479 0.333 | 0.46 | O15 | 1.53 |
| Cr6 | 0.78 | 0.771 0.417 0.900 | 0.46 | O28 | 1.45 |
| Cr1 | 0.78 | 0.188 0.125 0.833 | 0.48 | O1 | 1.54 |
| Cr8 | 0.78 | 0.396 0.354 0.650 | 0.51 | O1 | 1.55 |
| Cr3 | 0.78 | 0.875 0.875 0.583 | 0.50 | O12 | 1.51 |

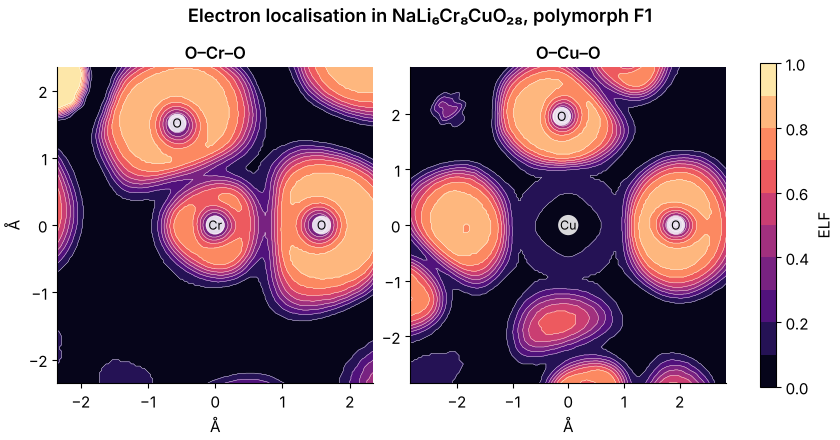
Ordering F1-8 (P1). The electron localisation function of the valence electrons in planes through O–Cr–O and O–Cu–O. Atoms within 0.35 Å of a plane are labelled, and values inside their cores mean nothing. Any specks or ragged edges where the density is low are numerical noise.

VASP averages an electron's electrostatic energy in the smooth density over a small sphere round each nucleus. Between atoms of one element, a lower energy tends to bind the core electrons more tightly. It isn't a core level, which also feels exchange and correlation, and the true shape of the atom's own shells inside its sphere. So calculated core levels can split by more or less. These are VASP's values in eV, with the atoms in order of atomic number.

```
 average (electrostatic) potential at core
       1 -42.1695       2 -41.5428       3 -41.9849       4 -42.2342       5 -41.4588
       6 -42.1822       7-122.9355       8-122.6425       9-122.5955      10-122.2858
      11-122.3096      12-122.1745      13-122.2952      14-122.8594      15-122.3302
      16-122.2556      17-122.3523      18-122.2828      19-122.2516      20-122.5609
      21-122.8156      22-122.4673      23-122.4815      24-122.5293      25-122.5305
      26-122.1761      27-122.1623      28-122.8294      29-122.3150      30-122.5055
      31-122.4026      32-122.3895      33-122.5917      34-122.2428      35 -50.1196
      36-104.0786      37-104.0487      38-104.0268      39-104.0134      40-103.9693
      41-103.9517      42-104.0213      43-104.1682      44 -62.0384
```

| Site | Energy at the core (eV) | Below the element's mean (eV) | Madelung potential of the Bader charges (V) | Of the nominal charges (V) |
| --- | --- | --- | --- | --- |
| Na | -50.120 | 0.00 | -9.70 | -15.06 |
| Li1 | -42.169 | +0.24 | -10.99 | -15.94 |
| Li2 | -41.543 | -0.39 | -12.44 | -22.51 |
| Li3 | -41.985 | +0.06 | -11.55 | -18.03 |
| Li4 | -42.234 | +0.31 | -11.42 | -17.85 |
| Li5 | -41.459 | -0.47 | -12.52 | -23.71 |
| Li6 | -42.182 | +0.25 | -11.44 | -17.84 |
| Cr1 | -104.079 | +0.04 | -23.94 | -61.79 |
| Cr2 | -104.049 | +0.01 | -23.88 | -61.66 |
| Cr3 | -104.027 | -0.01 | -24.18 | -61.80 |
| Cr4 | -104.013 | -0.02 | -24.25 | -62.26 |
| Cr5 | -103.969 | -0.07 | -24.09 | -62.20 |
| Cr6 | -103.952 | -0.08 | -24.01 | -61.97 |
| Cr7 | -104.021 | -0.01 | -24.09 | -62.04 |
| Cr8 | -104.168 | +0.13 | -24.08 | -61.52 |
| Cu | -62.038 | 0.00 | -13.06 | -19.06 |
| O1 | -122.936 | +0.49 | +15.36 | +38.24 |
| O2 | -122.642 | +0.19 | +10.45 | +27.25 |
| O3 | -122.596 | +0.15 | +10.34 | +27.22 |
| O4 | -122.286 | -0.16 | +13.07 | +29.83 |
| O5 | -122.310 | -0.14 | +13.27 | +29.93 |
| O6 | -122.174 | -0.27 | +12.03 | +27.69 |
| O7 | -122.295 | -0.15 | +12.48 | +28.00 |
| O8 | -122.859 | +0.41 | +15.24 | +37.75 |
| O9 | -122.330 | -0.12 | +11.63 | +29.72 |
| O10 | -122.256 | -0.19 | +11.18 | +26.46 |
| O11 | -122.352 | -0.10 | +12.00 | +29.63 |
| O12 | -122.283 | -0.17 | +11.13 | +27.32 |
| O13 | -122.252 | -0.20 | +12.64 | +28.20 |
| O14 | -122.561 | +0.11 | +12.74 | +26.81 |
| O15 | -122.816 | +0.37 | +15.12 | +37.70 |
| O16 | -122.467 | +0.02 | +13.29 | +28.53 |
| O17 | -122.481 | +0.03 | +13.03 | +28.63 |
| O18 | -122.529 | +0.08 | +10.47 | +26.78 |
| O19 | -122.531 | +0.08 | +10.35 | +26.51 |
| O20 | -122.176 | -0.27 | +12.52 | +27.72 |
| O21 | -122.162 | -0.29 | +12.32 | +27.84 |
| O22 | -122.829 | +0.38 | +15.46 | +37.97 |
| O23 | -122.315 | -0.13 | +11.10 | +26.72 |
| O24 | -122.505 | +0.06 | +11.92 | +30.20 |
| O25 | -122.403 | -0.05 | +11.43 | +27.45 |
| O26 | -122.389 | -0.06 | +11.93 | +29.09 |
| O27 | -122.592 | +0.14 | +12.63 | +26.65 |
| O28 | -122.243 | -0.21 | +12.39 | +27.86 |

The Madelung potentials are Ewald sums over point charges at the other nuclei. A higher one binds electrons more tightly, but it leaves out the atom's own charge and the shapes of its neighbours, so it need not follow small shifts. Their energy, E = ½ Σ qV, is -9.24 eV per atom with the Bader charges and -54.19 with the nominal ones.

### Means over the orderings

The weights are scaled to add to one: 0.710, 0.202 and 0.088. The spread is the weighted standard deviation.

| Element | Bader charge (e) | Spread between orderings (e) | Volume (Å³) |
| --- | --- | --- | --- |
| Na | +0.887 | 0.001 | 8.30 |
| Li | +0.917 | 0.000 | 3.25 |
| Cr | +2.158 | 0.000 | 7.32 |
| Cu | +1.160 | 0.015 | 9.79 |
| O | -0.886 | 0.001 | 15.79 |

| Pair | Distance (Å) | Least density (e/Å³) | Orderings that have it |
| --- | --- | --- | --- |
| Cr–O | 1.650 | 1.596 | F1-25 (P1), F1-40 (P1) and F1-8 (P1) |
| Cu–O | 2.007 | 0.540 | F1-25 (P1), F1-40 (P1) and F1-8 (P1) |
| Na–O | 2.355 | 0.127 | F1-25 (P1), F1-40 (P1) and F1-8 (P1) |
| Li–O | 2.090 | 0.122 | F1-25 (P1), F1-40 (P1) and F1-8 (P1) |

## Thermal expansion and heat capacity of polymorph F1

The phonons here are calculated in the learned interatomic potential that was used for the structure search.

A harmonic crystal doesn't expand. A real one does because its frequencies change with strain, so that straining it can lower the phonons' free energy at the cost of some elastic energy. Two routes are taken. The first expands to first order about the static structure, which gives every direction. The second finds the least of the free energy over several volumes, which also gives the bulk modulus against temperature, but it keeps the static shape of the cell at each volume. Neither includes the change of frequency that the phonons' own amplitudes bring.

Polymorph F1 is an ensemble of orderings. The values are for ordering F1-25 (P1, 44 atoms), ordering F1-40 (P1, 44 atoms), ordering F1-8 (P1, 44 atoms) and ordering F1-1 (P1, 44 atoms), which stand for 66%, 19%, 8% and 7% of its weight at 300 K, each for itself and for any uncalculated orderings that are assigned to it. Its values are their averages with those weights, scaled to add up to one, at every temperature, and a spread is their weighted standard deviation. Each is a periodic ordering, so disorder within a crystal isn't included.

### Ordering F1-25

The ordering (P1, 44 atoms) was taken from DFT and relaxed again in the learned potential, since phonons need a structure at rest in the forces that are used. Its volume went from 12.244 to 12.505 Å³ per atom, a change of 2.1%, and the furthest that an atom moved within the cell was 0.350 Å. The conventional cell is then a = 7.821, b = 8.124 and c = 10.119 Å, with α = 76.1°, β = 76.7° and γ = 62.9°.

The force constants come from moving each of the 44 atoms of the primitive cell by ±0.02 Å along three axes, in a supercell of 3476 atoms whose shortest repeat is 37.0 Å. On a mesh of 8×8×6 wave vectors, which avoids Γ, the frequencies reach 30.81 THz and average 11.84 THz. The lowest is 0.31 THz, so none is imaginary.

The mesh's modes are spread as follows, per atom of the crystal. Each mode is divided among the elements by their shares of its kinetic energy.

| Frequency (THz) | All | Li | Cr | O | Cu | Na |
| --- | --- | --- | --- | --- | --- | --- |
| 0.00 to 1.03 | 0.0088 | 0.0003 | 0.0034 | 0.0042 | 0.0006 | 0.0002 |
| 1.03 to 2.05 | 0.1254 | 0.0032 | 0.0388 | 0.0658 | 0.0142 | 0.0033 |
| 2.05 to 3.08 | 0.2274 | 0.0049 | 0.0662 | 0.1350 | 0.0137 | 0.0077 |
| 3.08 to 4.11 | 0.2650 | 0.0063 | 0.0643 | 0.1733 | 0.0071 | 0.0141 |
| 4.11 to 5.13 | 0.1669 | 0.0062 | 0.0314 | 0.1203 | 0.0026 | 0.0064 |
| 5.13 to 6.16 | 0.1339 | 0.0358 | 0.0131 | 0.0686 | 0.0075 | 0.0090 |
| 6.16 to 7.19 | 0.1887 | 0.0600 | 0.0186 | 0.0917 | 0.0072 | 0.0111 |
| 7.19 to 8.22 | 0.2066 | 0.0557 | 0.0234 | 0.1137 | 0.0070 | 0.0068 |
| 8.22 to 9.24 | 0.1241 | 0.0654 | 0.0095 | 0.0420 | 0.0020 | 0.0051 |
| 9.24 to 10.27 | 0.1933 | 0.0707 | 0.0132 | 0.1076 | 0.0008 | 0.0010 |
| 10.27 to 11.30 | 0.2630 | 0.0404 | 0.0350 | 0.1846 | 0.0009 | 0.0021 |
| 11.30 to 12.32 | 0.2575 | 0.0287 | 0.0357 | 0.1913 | 0.0008 | 0.0009 |
| 12.32 to 13.35 | 0.0896 | 0.0275 | 0.0058 | 0.0545 | 0.0015 | 0.0004 |
| 13.35 to 14.38 | 0.0227 | 0.0010 | 0.0030 | 0.0169 | 0.0018 | 0.0000 |
| 14.38 to 15.40 | 0.0227 | 0.0002 | 0.0098 | 0.0122 | 0.0004 | 0.0000 |
| 16.43 to 17.46 | 0.0682 | 0.0005 | 0.0256 | 0.0420 | 0.0000 | 0.0000 |
| 21.57 to 22.59 | 0.0227 | 0.0002 | 0.0047 | 0.0179 | 0.0000 | 0.0000 |
| 22.59 to 23.62 | 0.0417 | 0.0004 | 0.0080 | 0.0332 | 0.0000 | 0.0000 |
| 23.62 to 24.65 | 0.0236 | 0.0003 | 0.0049 | 0.0184 | 0.0000 | 0.0000 |
| 24.65 to 25.67 | 0.0254 | 0.0003 | 0.0054 | 0.0197 | 0.0000 | 0.0000 |
| 25.67 to 26.70 | 0.0230 | 0.0001 | 0.0036 | 0.0193 | 0.0000 | 0.0000 |
| 26.70 to 27.73 | 0.1387 | 0.0003 | 0.0212 | 0.1172 | 0.0000 | 0.0000 |
| 27.73 to 28.76 | 0.1263 | 0.0003 | 0.0311 | 0.0949 | 0.0000 | 0.0000 |
| 28.76 to 29.78 | 0.1366 | 0.0003 | 0.0402 | 0.0961 | 0.0000 | 0.0000 |
| 29.78 to 30.81 | 0.0984 | 0.0001 | 0.0295 | 0.0687 | 0.0000 | 0.0000 |

#### Heat capacity and entropy

With x = hν/kT, a mode adds k·x²eˣ/(eˣ − 1)² to the heat capacity, k[x/(eˣ − 1) − ln(1 − e⁻ˣ)] to the entropy, and hν/2 + kT ln(1 − e⁻ˣ) to the free energy. These are averaged over the mesh, and given per atom. The mean square frequency is 220.67 THz², which corresponds to a Debye temperature of (h/k)·√(5⟨ν²⟩/3) = 920 K.

| T (K) | Free energy (meV) | Energy (meV) | Entropy (k) | Cv (k) | Cv (J/(g K)) |
| --- | --- | --- | --- | --- | --- |
| 0 | 73.46 | 73.46 | 0.0000 | 0.0000 | 0.0000 |
| 30 | 73.41 | 73.59 | 0.0717 | 0.1839 | 0.0678 |
| 40 | 73.32 | 73.81 | 0.1421 | 0.3130 | 0.1154 |
| 50 | 73.16 | 74.13 | 0.2259 | 0.4424 | 0.1631 |
| 75 | 72.42 | 75.42 | 0.4648 | 0.7533 | 0.2778 |
| 100 | 71.14 | 77.36 | 0.7213 | 1.0386 | 0.3830 |
| 125 | 69.31 | 79.87 | 0.9804 | 1.2851 | 0.4739 |
| 150 | 66.92 | 82.87 | 1.2334 | 1.4901 | 0.5495 |
| 200 | 60.57 | 90.00 | 1.7075 | 1.8026 | 0.6647 |
| 250 | 52.28 | 98.28 | 2.1354 | 2.0303 | 0.7486 |
| 300 | 42.23 | 107.42 | 2.5216 | 2.2047 | 0.8130 |
| 350 | 30.60 | 117.22 | 2.8721 | 2.3413 | 0.8634 |
| 400 | 17.52 | 127.55 | 3.1921 | 2.4494 | 0.9032 |
| 450 | 3.13 | 138.30 | 3.4858 | 2.5353 | 0.9349 |
| 500 | −12.48 | 149.38 | 3.7566 | 2.6042 | 0.9603 |
| 600 | −46.99 | 172.28 | 4.2409 | 2.7053 | 0.9976 |
| 700 | −85.39 | 195.91 | 4.6634 | 2.7736 | 1.0227 |
| 800 | −127.22 | 220.03 | 5.0371 | 2.8213 | 1.0403 |
| 900 | −172.09 | 244.50 | 5.3715 | 2.8558 | 1.0531 |
| 1000 | −219.71 | 269.22 | 5.6738 | 2.8814 | 1.0625 |

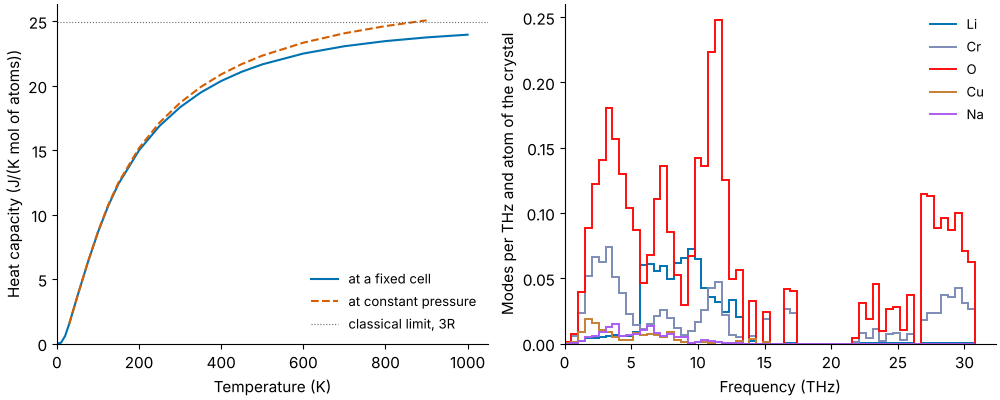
The lattice's heat capacity in ordering F1-25 (left), and the density of the phonons from which it comes, divided among the elements by their shares of each mode's kinetic energy (right). The curve at constant pressure ends before the strain from warming passes 1.7% in the mean or 3% in one direction.

#### Stiffness

The cell was strained by ±0.6% in each of the six Voigt directions, with shears as engineering strains, and its atoms were relaxed each time. x, y and z are the Cartesian axes in which the conventional cell's unit vectors are a = (1.000, 0.001, −0.009), b = (0.455, 0.891, −0.005), c = (0.238, 0.155, 0.959). Stresses are in GPa, and positive in tension.

| Strain | xx | yy | zz | yz | xz | xy | Energy (meV/atom) | Largest shift (Å) |
| --- | --- | --- | --- | --- | --- | --- | --- | --- |
| +xx | 0.379 | 0.154 | 0.162 | −0.015 | 0.023 | −0.009 | 0.090 | 0.021 |
| −xx | −0.401 | −0.159 | −0.170 | 0.017 | −0.022 | 0.008 | 0.093 | 0.021 |
| +yy | 0.153 | 0.390 | 0.160 | 0.031 | −0.024 | −0.024 | 0.092 | 0.018 |
| −yy | −0.161 | −0.402 | −0.164 | −0.033 | 0.032 | 0.026 | 0.093 | 0.018 |
| +zz | 0.165 | 0.160 | 0.455 | 0.043 | 0.002 | −0.003 | 0.107 | 0.048 |
| −zz | −0.168 | −0.164 | −0.469 | −0.042 | −0.002 | 0.008 | 0.109 | 0.047 |
| +yz | −0.018 | 0.030 | 0.041 | 0.148 | −0.011 | −0.010 | 0.035 | 0.012 |
| −yz | 0.014 | −0.035 | −0.047 | −0.150 | 0.012 | 0.012 | 0.035 | 0.012 |
| +xz | 0.024 | −0.027 | 0.000 | −0.012 | 0.105 | −0.016 | 0.025 | 0.048 |
| −xz | −0.022 | 0.028 | −0.005 | 0.013 | −0.106 | 0.019 | 0.025 | 0.045 |
| +xy | −0.010 | −0.027 | −0.007 | −0.011 | −0.018 | 0.145 | 0.034 | 0.012 |
| −xy | 0.008 | 0.024 | 0.005 | 0.011 | 0.018 | −0.145 | 0.034 | 0.012 |

Each column of the stiffness is the difference between two such stresses over 0.012. So C₁₁ = (0.379 − (−0.401))/0.012 = 65.0 GPa. Making the matrix symmetric and giving it the relaxed structure's symmetry changes no entry by more than 0.1 GPa.

| C (GPa) | xx | yy | zz | yz | xz | xy |
| --- | --- | --- | --- | --- | --- | --- |
| xx | 65.0 | 26.1 | 27.7 | −2.7 | 3.8 | −1.5 |
| yy | 26.1 | 66.0 | 27.0 | 5.4 | −4.6 | −4.2 |
| zz | 27.7 | 27.0 | 77.0 | 7.2 | 0.4 | −1.0 |
| yz | −2.7 | 5.4 | 7.2 | 24.9 | −2.0 | −1.8 |
| xz | 3.8 | −4.6 | 0.4 | −2.0 | 17.6 | −3.0 |
| xy | −1.5 | −4.2 | −1.0 | −1.8 | −3.0 | 24.2 |

Its least eigenvalue is 14.7 GPa, so it resists every strain. Its inverse is the compliance S, and one over the sum of S's upper left nine entries is the static bulk modulus under even pressure, 40.2 GPa.

#### Grüneisen parameters

The force constants were calculated again in each of the twelve strained cells. A mode with eigenvector e and angular frequency ω then has γᵢ = −⟨e|∂D/∂εᵢ|e⟩/(2ω²) = −∂ln ω/∂εᵢ, where D is the dynamical matrix, and its volume parameter is the mean of γ along x, y and z. The optical modes at Γ are these. Modes within 0.005 THz share their mean. No separate long-range electric term is added to the phonons, so the splitting of longitudinal from transverse optical modes is missing at Γ and rough near it.

| Mode | THz | Mostly | γ xx | γ yy | γ zz | γ volume |
| --- | --- | --- | --- | --- | --- | --- |
| 4 | 1.03 | O 72% | −5.47 | −5.50 | 5.55 | −1.80 |
| 5 | 1.68 | O 62% | 2.52 | 0.13 | 1.67 | 1.44 |
| 6 | 1.79 | O 61% | 0.44 | −0.10 | 0.35 | 0.23 |
| 7 | 1.93 | O 47% | 1.39 | 2.26 | 2.27 | 1.98 |
| 8 | 2.06 | O 46% | 2.23 | 1.25 | −0.60 | 0.96 |
| 9 | 2.17 | O 55% | −0.13 | −0.82 | −1.48 | −0.81 |
| 10 | 2.32 | O 57% | 0.82 | 1.86 | 1.20 | 1.29 |
| 11 | 2.47 | O 60% | 0.98 | 1.76 | 2.85 | 1.86 |
| 12 | 2.56 | O 45% | 4.20 | 0.97 | 0.35 | 1.84 |
| 13 | 2.76 | O 63% | 1.58 | 0.44 | −0.06 | 0.65 |
| 14 | 2.89 | O 74% | 0.67 | 0.09 | −0.27 | 0.17 |
| 15 | 2.96 | O 55% | 1.89 | 1.77 | 1.73 | 1.80 |
| 16 | 3.04 | O 55% | 1.76 | 2.14 | 2.00 | 1.97 |
| 17 | 3.11 | O 63% | 2.03 | 2.01 | 1.25 | 1.76 |
| 18 | 3.29 | O 73% | 1.80 | 1.37 | 1.66 | 1.61 |
| 19 | 3.39 | O 65% | 0.83 | 1.79 | 0.66 | 1.09 |
| 20 | 3.42 | O 75% | 1.99 | 1.08 | 0.03 | 1.03 |
| 21 | 3.50 | O 68% | 0.85 | 1.84 | 1.01 | 1.23 |
| 22 | 3.58 | O 60% | 1.14 | 1.32 | 0.65 | 1.04 |
| 23 | 3.62 | O 58% | 1.21 | 1.35 | 0.96 | 1.17 |
| 24 | 3.80 | O 77% | 1.26 | 1.92 | 0.29 | 1.15 |
| 25 | 3.85 | O 64% | 1.56 | 1.65 | 1.88 | 1.70 |
| 26 | 3.95 | O 65% | 1.44 | 1.44 | 0.90 | 1.26 |
| 27 | 4.06 | O 80% | 1.56 | 1.48 | 0.40 | 1.15 |
| 28 | 4.12 | O 80% | 1.11 | 1.85 | 0.97 | 1.31 |
| 29 | 4.31 | O 71% | 1.27 | 1.29 | 1.50 | 1.35 |
| 30 | 4.33 | O 70% | 1.59 | 1.54 | 3.17 | 2.10 |
| 31 | 4.51 | O 71% | 0.84 | 1.03 | 1.88 | 1.25 |
| 32 | 4.57 | O 71% | 1.09 | 1.14 | 0.61 | 0.95 |
| 33 | 4.78 | O 71% | 1.12 | 1.14 | 2.03 | 1.43 |
| 34 | 4.87 | O 74% | 1.27 | 1.49 | 1.84 | 1.53 |
| 35 | 5.02 | O 70% | 0.50 | 0.82 | 0.95 | 0.76 |
| 36 | 5.30 | O 71% | 0.58 | 1.01 | 0.67 | 0.75 |
| 37 | 5.46 | O 69% | 2.87 | 1.57 | 1.46 | 1.97 |
| 38 | 5.68 | O 31% | 0.99 | 1.43 | 0.58 | 1.00 |
| 39 | 5.77 | O 64% | 2.03 | 1.40 | 2.11 | 1.85 |
| 40 | 5.87 | Li 41% | 5.07 | 1.25 | 1.96 | 2.76 |
| 41 | 6.12 | Li 58% | 2.09 | 1.22 | 2.42 | 1.91 |
| 42 | 6.22 | O 43% | 2.67 | 1.40 | 0.85 | 1.64 |
| 43 | 6.29 | Li 80% | 4.03 | 3.23 | 0.80 | 2.69 |
| 44 | 6.54 | O 47% | 0.99 | 1.05 | 0.59 | 0.88 |
| 45 | 6.71 | O 42% | 2.16 | 1.62 | 1.61 | 1.80 |
| 46 | 6.83 | O 51% | 1.49 | 0.59 | 0.72 | 0.93 |
| 47 | 6.99 | O 73% | 0.81 | 0.81 | 0.99 | 0.87 |
| 48 | 7.02 | Li 56% | 1.64 | 2.29 | 2.40 | 2.11 |
| 49 | 7.17 | O 69% | 1.23 | 0.61 | 0.90 | 0.91 |
| 50 | 7.20 | Li 49% | 0.55 | 2.86 | 4.06 | 2.49 |
| 51 | 7.33 | O 61% | 0.80 | 1.18 | 1.64 | 1.21 |
| 52 | 7.42 | O 64% | 1.12 | 1.20 | 0.65 | 0.99 |
| 53 | 7.50 | O 54% | 1.41 | 1.68 | 1.48 | 1.52 |
| 54 | 7.70 | O 52% | 0.96 | 1.12 | 0.58 | 0.89 |
| 55 | 7.76 | O 69% | 1.51 | 0.84 | 0.79 | 1.05 |
| 56 | 7.85 | O 59% | 1.09 | 1.02 | 0.88 | 1.00 |
| 57 | 7.98 | Li 51% | 2.63 | 1.29 | 0.83 | 1.58 |
| 58 | 8.05 | O 57% | 1.30 | 1.08 | 0.73 | 1.04 |
| 59 | 8.17 | O 55% | 0.51 | 0.57 | 0.48 | 0.52 |
| 60 | 8.38 | Li 63% | 3.00 | 2.27 | 1.55 | 2.27 |
| 61 | 8.52 | O 47% | 1.07 | 1.20 | 0.65 | 0.97 |
| 62 | 8.68 | Li 76% | 0.63 | 3.11 | 1.85 | 1.86 |
| 63 | 8.86 | Li 40% | 1.75 | 0.74 | 0.70 | 1.06 |
| 64 | 9.14 | Li 67% | 0.45 | 2.92 | 2.71 | 2.03 |
| 65 | 9.40 | Li 59% | 0.96 | 1.02 | 1.02 | 1.00 |
| 66 | 9.46 | O 52% | 0.66 | 0.73 | 0.20 | 0.53 |
| 67 | 9.69 | O 53% | 0.87 | 1.00 | 0.47 | 0.78 |
| 68 | 9.72 | Li 52% | 0.86 | 1.22 | 1.01 | 1.03 |
| 69 | 9.84 | O 82% | 0.32 | 0.25 | 0.18 | 0.25 |
| 70 | 9.91 | O 59% | 0.91 | 0.98 | 1.08 | 0.99 |
| 71 | 9.98 | O 70% | 0.36 | 0.49 | 0.36 | 0.40 |
| 72 | 10.25 | O 62% | 0.56 | 0.60 | 1.01 | 0.72 |
| 73 | 10.34 | O 54% | 0.90 | 1.00 | 0.66 | 0.85 |
| 74 | 10.45 | O 71% | 0.47 | 0.65 | 0.90 | 0.67 |
| 75 | 10.51 | O 61% | 0.62 | 0.62 | 0.52 | 0.59 |
| 76 | 10.60 | O 65% | 0.12 | 0.53 | 0.38 | 0.34 |
| 77 | 10.70 | O 67% | 0.10 | 0.73 | 0.59 | 0.47 |
| 78 | 10.83 | O 75% | 0.10 | 0.32 | 0.02 | 0.15 |
| 79 | 10.86 | O 63% | 0.56 | 0.74 | 0.96 | 0.75 |
| 80 | 11.00 | O 74% | 0.14 | 0.36 | 0.14 | 0.21 |
| 81 | 11.07 | O 79% | 0.18 | 0.33 | 0.22 | 0.24 |
| 82 | 11.12 | O 79% | 0.24 | 0.17 | −0.02 | 0.13 |
| 83 | 11.23 | O 83% | 0.17 | 0.34 | 0.19 | 0.23 |
| 84 | 11.27 | O 71% | 0.32 | 0.36 | 0.21 | 0.30 |
| 85 | 11.31 | O 71% | 0.45 | 0.42 | 0.49 | 0.45 |
| 86 | 11.40 | O 77% | 0.29 | 0.38 | 0.67 | 0.45 |
| 87 | 11.46 | O 76% | 0.22 | 0.27 | 0.20 | 0.23 |
| 88 | 11.50 | O 73% | 0.33 | 0.54 | 0.43 | 0.43 |
| 89 | 11.55 | O 79% | 0.32 | 0.46 | 0.53 | 0.44 |
| 90 | 11.69 | O 77% | 0.19 | 0.43 | 0.51 | 0.38 |
| 91 | 11.76 | O 76% | 0.18 | 0.28 | 0.26 | 0.24 |
| 92 | 11.88 | O 73% | 0.24 | 0.64 | 0.56 | 0.48 |
| 93 | 11.99 | O 80% | 0.49 | 0.58 | 0.87 | 0.65 |
| 94 | 12.03 | O 82% | 0.20 | 0.50 | 0.65 | 0.45 |
| 95 | 12.17 | O 68% | 0.28 | 0.55 | 0.45 | 0.42 |
| 96 | 12.39 | Li 49% | 2.58 | 0.76 | 0.72 | 1.36 |
| 97 | 12.59 | O 63% | 0.56 | 0.90 | 1.76 | 1.07 |
| 98 | 12.83 | O 69% | 0.28 | 1.14 | 1.13 | 0.85 |
| 99 | 13.02 | O 64% | 0.29 | 1.01 | 1.14 | 0.81 |
| 100 | 14.25 | O 73% | 0.71 | 0.94 | 1.29 | 0.98 |
| 101 | 15.22 | O 53% | 0.50 | 0.47 | 0.85 | 0.61 |
| 102 | 16.66 | O 59% | 0.54 | 0.09 | 0.30 | 0.31 |
| 103 | 16.90 | O 63% | 0.61 | 0.43 | 0.35 | 0.46 |
| 104 | 17.02 | O 63% | 0.72 | 0.30 | 0.06 | 0.36 |
| 105 | 22.32 | O 79% | 0.01 | 0.59 | 0.02 | 0.21 |
| 106 | 22.62 | O 79% | 0.28 | 0.37 | 0.44 | 0.36 |
| 107 | 23.47 | O 80% | 0.17 | 0.33 | 0.43 | 0.31 |
| 108 | 24.28 | O 78% | 0.35 | 0.31 | 0.39 | 0.35 |
| 109 | 24.71 | O 76% | 0.19 | 0.19 | −0.39 | 0.00 |
| 110 | 25.89 | O 82% | 0.27 | 0.22 | 0.37 | 0.29 |
| 111 | 26.72 | O 82% | 0.24 | 0.20 | 0.34 | 0.26 |
| 112 | 26.96 | O 89% | 0.30 | 0.17 | 0.20 | 0.22 |
| 113 | 27.08 | O 92% | 0.15 | 0.19 | 0.24 | 0.19 |
| 114 | 27.40 | O 80% | 0.14 | 0.21 | 0.28 | 0.21 |
| 115 | 27.48 | O 76% | 0.19 | 0.21 | 0.26 | 0.22 |
| 116 | 27.62 | O 85% | 0.10 | 0.24 | 0.27 | 0.20 |
| 117 | 27.72 | O 75% | 0.25 | 0.23 | 0.38 | 0.29 |
| 118 | 27.84 | O 85% | 0.15 | 0.24 | 0.33 | 0.24 |
| 119 | 28.13 | O 77% | 0.41 | 0.16 | 0.15 | 0.24 |
| 120 | 28.33 | O 73% | 0.25 | 0.24 | 0.17 | 0.22 |
| 121 | 28.52 | O 71% | 0.18 | 0.15 | 0.25 | 0.19 |
| 122 | 28.71 | O 73% | 0.20 | 0.32 | 0.29 | 0.27 |
| 123 | 28.93 | O 73% | 0.20 | 0.17 | 0.27 | 0.21 |
| 124 | 29.02 | O 69% | 0.17 | 0.15 | 0.31 | 0.21 |
| 125 | 29.32 | O 70% | 0.25 | 0.23 | 0.29 | 0.26 |
| 126 | 29.41 | O 71% | 0.15 | 0.30 | 0.34 | 0.26 |
| 127 | 29.51 | O 70% | 0.21 | 0.20 | 0.23 | 0.21 |
| 128 | 29.68 | O 69% | 0.20 | 0.24 | 0.24 | 0.23 |
| 129 | 29.88 | O 70% | 0.15 | 0.28 | 0.38 | 0.27 |
| 130 | 30.11 | O 70% | 0.11 | 0.25 | 0.34 | 0.23 |
| 131 | 30.40 | O 71% | 0.17 | 0.23 | 0.28 | 0.23 |
| 132 | 30.52 | O 70% | 0.17 | 0.22 | 0.35 | 0.24 |

Over the whole mesh, with the branches numbered by frequency at each wave vector:

| Branch | Range (THz) | Mean γ | Its standard deviation | Heat capacity at 300 K (k) | Mostly |
| --- | --- | --- | --- | --- | --- |
| 1 | 0.31 to 1.56 | 0.76 | 0.86 | 0.997 | O 51% |
| 2 | 0.34 to 1.79 | 1.32 | 0.75 | 0.996 | O 50% |
| 3 | 0.51 to 1.89 | 1.11 | 0.74 | 0.995 | O 53% |
| 4 | 1.11 to 1.99 | 1.08 | 0.69 | 0.994 | O 54% |
| 5 | 1.58 to 2.09 | 1.22 | 0.54 | 0.992 | O 52% |
| 6 | 1.72 to 2.22 | 1.23 | 0.46 | 0.992 | O 54% |
| 7 | 1.89 to 2.31 | 1.30 | 0.38 | 0.991 | O 54% |
| 8 | 2.02 to 2.37 | 1.13 | 0.50 | 0.990 | O 56% |
| 9 | 2.13 to 2.46 | 1.08 | 0.53 | 0.989 | O 58% |
| 10 | 2.30 to 2.56 | 1.16 | 0.38 | 0.987 | O 59% |
| 11 | 2.40 to 2.67 | 1.23 | 0.39 | 0.986 | O 59% |
| 12 | 2.51 to 2.79 | 1.12 | 0.41 | 0.985 | O 60% |
| 13 | 2.64 to 2.85 | 1.02 | 0.37 | 0.984 | O 62% |
| 14 | 2.75 to 2.95 | 0.94 | 0.38 | 0.983 | O 62% |
| 15 | 2.86 to 3.07 | 1.06 | 0.36 | 0.982 | O 62% |
| 16 | 2.96 to 3.15 | 1.09 | 0.33 | 0.980 | O 63% |
| 17 | 3.02 to 3.27 | 1.16 | 0.30 | 0.979 | O 62% |
| 18 | 3.11 to 3.34 | 1.19 | 0.28 | 0.978 | O 64% |
| 19 | 3.15 to 3.40 | 1.19 | 0.28 | 0.977 | O 65% |
| 20 | 3.25 to 3.47 | 1.22 | 0.24 | 0.976 | O 64% |
| 21 | 3.33 to 3.54 | 1.22 | 0.28 | 0.975 | O 65% |
| 22 | 3.40 to 3.61 | 1.34 | 0.30 | 0.974 | O 64% |
| 23 | 3.52 to 3.75 | 1.23 | 0.25 | 0.972 | O 65% |
| 24 | 3.58 to 3.82 | 1.23 | 0.24 | 0.971 | O 65% |
| 25 | 3.71 to 3.98 | 1.29 | 0.28 | 0.970 | O 66% |
| 26 | 3.80 to 4.03 | 1.25 | 0.24 | 0.968 | O 68% |
| 27 | 3.90 to 4.11 | 1.27 | 0.24 | 0.967 | O 70% |
| 28 | 3.95 to 4.20 | 1.38 | 0.19 | 0.965 | O 71% |
| 29 | 4.12 to 4.31 | 1.43 | 0.17 | 0.963 | O 70% |
| 30 | 4.23 to 4.42 | 1.51 | 0.19 | 0.961 | O 72% |
| 31 | 4.30 to 4.54 | 1.43 | 0.19 | 0.959 | O 71% |
| 32 | 4.42 to 4.69 | 1.36 | 0.14 | 0.956 | O 70% |
| 33 | 4.57 to 4.82 | 1.31 | 0.17 | 0.954 | O 73% |
| 34 | 4.81 to 5.02 | 1.10 | 0.18 | 0.950 | O 77% |
| 35 | 4.95 to 5.18 | 0.93 | 0.12 | 0.947 | O 71% |
| 36 | 5.16 to 5.36 | 0.92 | 0.18 | 0.943 | O 71% |
| 37 | 5.28 to 5.49 | 1.08 | 0.23 | 0.940 | O 71% |
| 38 | 5.43 to 5.81 | 1.21 | 0.23 | 0.936 | O 59% |
| 39 | 5.74 to 5.88 | 2.70 | 0.79 | 0.931 | Li 53% |
| 40 | 5.82 to 6.07 | 2.03 | 0.53 | 0.928 | Li 38% |
| 41 | 5.89 to 6.21 | 1.89 | 0.42 | 0.924 | Li 51% |
| 42 | 6.16 to 6.35 | 1.81 | 0.37 | 0.921 | O 38% |
| 43 | 6.24 to 6.53 | 1.81 | 0.49 | 0.918 | Li 41% |
| 44 | 6.39 to 6.67 | 1.56 | 0.37 | 0.914 | O 46% |
| 45 | 6.55 to 6.79 | 1.55 | 0.33 | 0.910 | O 45% |
| 46 | 6.68 to 6.92 | 1.46 | 0.33 | 0.907 | O 54% |
| 47 | 6.86 to 7.04 | 1.37 | 0.49 | 0.903 | O 56% |
| 48 | 6.95 to 7.11 | 1.33 | 0.32 | 0.901 | O 55% |
| 49 | 7.07 to 7.20 | 1.34 | 0.33 | 0.898 | O 58% |
| 50 | 7.16 to 7.29 | 1.29 | 0.36 | 0.896 | O 58% |
| 51 | 7.23 to 7.36 | 1.20 | 0.37 | 0.894 | O 58% |
| 52 | 7.31 to 7.45 | 1.17 | 0.34 | 0.891 | O 58% |
| 53 | 7.41 to 7.58 | 1.31 | 0.43 | 0.889 | O 56% |
| 54 | 7.52 to 7.72 | 1.11 | 0.23 | 0.885 | O 60% |
| 55 | 7.60 to 7.78 | 1.13 | 0.21 | 0.882 | O 58% |
| 56 | 7.73 to 7.93 | 1.15 | 0.16 | 0.879 | O 57% |
| 57 | 7.87 to 8.05 | 1.12 | 0.18 | 0.875 | O 50% |
| 58 | 8.03 to 8.23 | 1.14 | 0.17 | 0.871 | Li 42% |
| 59 | 8.15 to 8.36 | 1.24 | 0.36 | 0.867 | O 44% |
| 60 | 8.33 to 8.52 | 1.40 | 0.47 | 0.862 | O 44% |
| 61 | 8.47 to 8.69 | 1.86 | 0.46 | 0.857 | Li 51% |
| 62 | 8.66 to 8.99 | 1.68 | 0.32 | 0.850 | Li 71% |
| 63 | 8.84 to 9.23 | 1.27 | 0.32 | 0.842 | Li 51% |
| 64 | 9.14 to 9.32 | 1.73 | 0.40 | 0.837 | Li 65% |
| 65 | 9.39 to 9.59 | 0.95 | 0.21 | 0.829 | Li 51% |
| 66 | 9.46 to 9.68 | 0.86 | 0.21 | 0.825 | Li 47% |
| 67 | 9.57 to 9.76 | 0.77 | 0.20 | 0.822 | O 50% |
| 68 | 9.73 to 9.90 | 0.67 | 0.19 | 0.818 | O 62% |
| 69 | 9.81 to 9.98 | 0.62 | 0.17 | 0.815 | O 67% |
| 70 | 9.91 to 10.08 | 0.74 | 0.23 | 0.811 | O 59% |
| 71 | 9.99 to 10.16 | 0.59 | 0.16 | 0.808 | O 66% |
| 72 | 10.12 to 10.28 | 0.65 | 0.18 | 0.805 | O 62% |
| 73 | 10.25 to 10.40 | 0.57 | 0.15 | 0.801 | O 61% |
| 74 | 10.37 to 10.51 | 0.45 | 0.19 | 0.797 | O 67% |
| 75 | 10.46 to 10.60 | 0.45 | 0.13 | 0.794 | O 68% |
| 76 | 10.55 to 10.72 | 0.51 | 0.17 | 0.791 | O 65% |
| 77 | 10.63 to 10.83 | 0.45 | 0.12 | 0.787 | O 66% |
| 78 | 10.79 to 10.93 | 0.53 | 0.25 | 0.783 | O 66% |
| 79 | 10.87 to 10.99 | 0.30 | 0.16 | 0.780 | O 72% |
| 80 | 10.94 to 11.08 | 0.25 | 0.09 | 0.777 | O 75% |
| 81 | 11.02 to 11.15 | 0.30 | 0.10 | 0.775 | O 76% |
| 82 | 11.08 to 11.21 | 0.26 | 0.07 | 0.772 | O 76% |
| 83 | 11.15 to 11.28 | 0.30 | 0.08 | 0.770 | O 75% |
| 84 | 11.24 to 11.33 | 0.28 | 0.07 | 0.768 | O 76% |
| 85 | 11.31 to 11.42 | 0.31 | 0.08 | 0.765 | O 77% |
| 86 | 11.35 to 11.47 | 0.32 | 0.07 | 0.763 | O 76% |
| 87 | 11.42 to 11.55 | 0.35 | 0.09 | 0.761 | O 75% |
| 88 | 11.49 to 11.63 | 0.37 | 0.09 | 0.758 | O 75% |
| 89 | 11.54 to 11.67 | 0.38 | 0.07 | 0.756 | O 75% |
| 90 | 11.61 to 11.74 | 0.38 | 0.05 | 0.754 | O 75% |
| 91 | 11.70 to 11.80 | 0.42 | 0.07 | 0.751 | O 74% |
| 92 | 11.78 to 11.92 | 0.42 | 0.07 | 0.748 | O 74% |
| 93 | 11.85 to 12.03 | 0.51 | 0.08 | 0.744 | O 74% |
| 94 | 11.92 to 12.17 | 0.52 | 0.05 | 0.741 | O 73% |
| 95 | 12.08 to 12.35 | 0.59 | 0.09 | 0.736 | O 70% |
| 96 | 12.27 to 12.50 | 1.27 | 0.11 | 0.728 | O 48% |
| 97 | 12.55 to 12.65 | 1.17 | 0.06 | 0.720 | O 61% |
| 98 | 12.81 to 12.97 | 1.00 | 0.09 | 0.710 | O 61% |
| 99 | 12.92 to 13.06 | 0.72 | 0.10 | 0.706 | O 73% |
| 100 | 14.19 to 14.26 | 0.97 | 0.01 | 0.661 | O 74% |
| 101 | 15.13 to 15.27 | 0.64 | 0.01 | 0.625 | O 54% |
| 102 | 16.62 to 16.68 | 0.31 | 0.01 | 0.571 | O 59% |
| 103 | 16.90 to 16.98 | 0.45 | 0.03 | 0.561 | O 63% |
| 104 | 16.97 to 17.03 | 0.38 | 0.02 | 0.558 | O 63% |
| 105 | 22.03 to 22.34 | 0.22 | 0.01 | 0.384 | O 79% |
| 106 | 22.65 to 23.39 | 0.36 | 0.02 | 0.357 | O 80% |
| 107 | 23.23 to 23.80 | 0.30 | 0.01 | 0.345 | O 80% |
| 108 | 24.05 to 25.01 | 0.32 | 0.03 | 0.321 | O 78% |
| 109 | 24.63 to 25.69 | 0.03 | 0.04 | 0.303 | O 77% |
| 110 | 25.90 to 26.16 | 0.29 | 0.01 | 0.278 | O 84% |
| 111 | 26.72 to 26.87 | 0.28 | 0.01 | 0.260 | O 84% |
| 112 | 26.94 to 27.11 | 0.22 | 0.02 | 0.254 | O 87% |
| 113 | 27.07 to 27.21 | 0.21 | 0.01 | 0.252 | O 88% |
| 114 | 27.35 to 27.48 | 0.22 | 0.01 | 0.246 | O 83% |
| 115 | 27.44 to 27.62 | 0.22 | 0.01 | 0.243 | O 82% |
| 116 | 27.55 to 27.73 | 0.23 | 0.02 | 0.240 | O 83% |
| 117 | 27.67 to 27.87 | 0.24 | 0.02 | 0.238 | O 81% |
| 118 | 27.76 to 28.07 | 0.24 | 0.02 | 0.235 | O 80% |
| 119 | 28.08 to 28.42 | 0.23 | 0.01 | 0.228 | O 73% |
| 120 | 28.31 to 28.54 | 0.23 | 0.03 | 0.224 | O 72% |
| 121 | 28.47 to 28.64 | 0.22 | 0.03 | 0.221 | O 72% |
| 122 | 28.63 to 28.87 | 0.20 | 0.02 | 0.217 | O 73% |
| 123 | 28.73 to 29.00 | 0.21 | 0.02 | 0.215 | O 71% |
| 124 | 28.96 to 29.26 | 0.23 | 0.02 | 0.211 | O 70% |
| 125 | 29.15 to 29.37 | 0.25 | 0.02 | 0.207 | O 70% |
| 126 | 29.33 to 29.55 | 0.25 | 0.03 | 0.203 | O 70% |
| 127 | 29.47 to 29.69 | 0.22 | 0.03 | 0.200 | O 70% |
| 128 | 29.66 to 29.93 | 0.24 | 0.02 | 0.197 | O 70% |
| 129 | 29.85 to 29.98 | 0.25 | 0.01 | 0.195 | O 70% |
| 130 | 30.06 to 30.31 | 0.24 | 0.01 | 0.190 | O 70% |
| 131 | 30.39 to 30.64 | 0.24 | 0.01 | 0.183 | O 70% |
| 132 | 30.46 to 30.81 | 0.23 | 0.01 | 0.181 | O 70% |

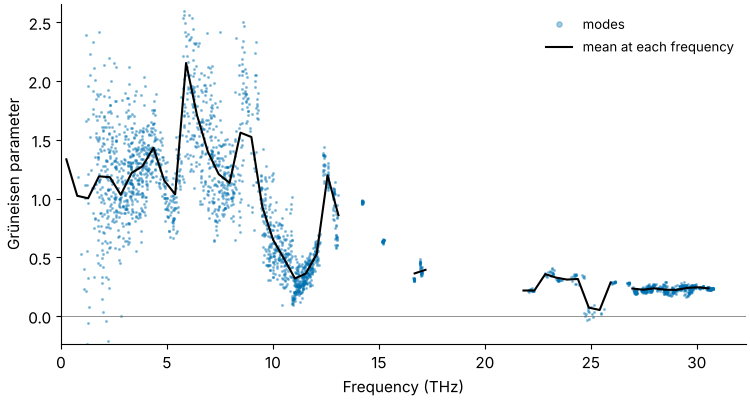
The volume Grüneisen parameters of 2,500 modes of ordering F1-25 picked at random from the mesh, of which 20 lie outside the plot. A positive one softens as the crystal swells. Modes with a negative one hold 0.4% of the heat capacity at 300 K.

#### Expansion to first order

Warming at a fixed cell builds up a thermal pressure, positive in compression, whose slope with temperature is Σ c·γᵢ/V over the modes, where c is a mode's heat capacity. Letting the cell yield turns that into α = S·Σ c·γ/V. At 300 K, Cv = 2.2047 k per atom and V = 12.505 Å³ per atom, so Cv/V = 2.4342 MPa/K.

| Direction | γ, weighted by heat capacity | Thermal pressure's slope (MPa/K) | α (10⁻⁶/K) |
| --- | --- | --- | --- |
| xx | 1.048 | 2.550 | 24.73 |
| yy | 1.017 | 2.476 | 21.65 |
| zz | 0.921 | 2.243 | 13.01 |
| yz | 0.018 | 0.044 | −5.50 |
| xz | −0.013 | −0.031 | −4.74 |
| xy | −0.188 | −0.458 | −14.15 |

The first three add up to a volume coefficient of 59.4×10⁻⁶/K, and the shears are engineering strains. The tensor's principal values are 10.6, 18.4, 30.4×10⁻⁶/K. Zero-point motion alone swells the static cell by 1.28% in volume. The heat capacity at constant pressure adds T·V·α·C·α, which is 0.0414 k per atom at 300 K.

| T (K) | γ = αBV/Cv | α along a (10⁻⁶/K) | along b | along c | α volume | Volume over the static one (%) | Cp (J/(K mol of atoms)) |
| --- | --- | --- | --- | --- | --- | --- | --- |
| 30 | 1.127 | 3.12 | 0.29 | 0.69 | 5.69 | 1.281 | 1.530 |
| 40 | 1.160 | 5.20 | 1.24 | 1.11 | 9.96 | 1.289 | 2.604 |
| 50 | 1.186 | 7.21 | 2.44 | 1.70 | 14.40 | 1.301 | 3.682 |
| 75 | 1.204 | 11.77 | 5.72 | 3.45 | 24.89 | 1.351 | 6.279 |
| 100 | 1.179 | 15.40 | 8.57 | 5.13 | 33.60 | 1.424 | 8.673 |
| 125 | 1.144 | 18.05 | 10.72 | 6.56 | 40.34 | 1.517 | 10.752 |
| 150 | 1.111 | 19.97 | 12.31 | 7.74 | 45.44 | 1.625 | 12.491 |
| 200 | 1.058 | 22.42 | 14.41 | 9.47 | 52.31 | 1.871 | 15.166 |
| 250 | 1.015 | 23.85 | 15.71 | 10.63 | 56.56 | 2.144 | 17.141 |
| 300 | 0.982 | 24.76 | 16.59 | 11.46 | 59.38 | 2.434 | 18.675 |
| 350 | 0.955 | 25.37 | 17.22 | 12.07 | 61.36 | 2.736 | 19.895 |
| 400 | 0.934 | 25.80 | 17.69 | 12.54 | 62.80 | 3.047 | 20.877 |
| 450 | 0.918 | 26.12 | 18.04 | 12.91 | 63.88 | 3.363 | 21.675 |
| 500 | 0.906 | 26.35 | 18.32 | 13.19 | 64.70 | 3.685 | 22.331 |
| 600 | 0.887 | 26.68 | 18.71 | 13.61 | 65.86 | 4.338 | 23.335 |
| 700 | 0.875 | 26.88 | 18.96 | 13.89 | 66.61 | 5.001 | 24.065 |
| 800 | 0.867 | 27.02 | 19.14 | 14.08 | 67.12 | 5.670 | 24.623 |
| 900 | 0.861 | 27.11 | 19.26 | 14.22 | 67.49 | 6.343 | 25.069 |

Under 30 K the mesh is too coarse for the few modes that count. By 1000 K the strain from warming has passed 1.7% in the mean or 3% in one direction, and a theory of first order gives no value.

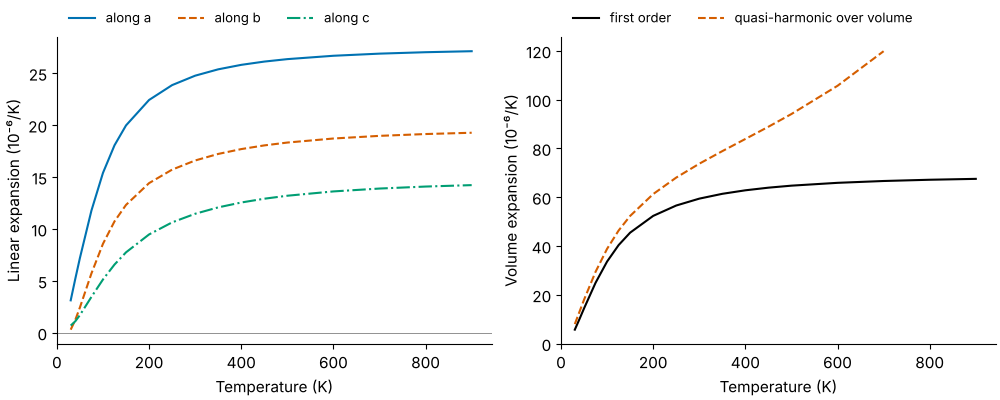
The coefficients of thermal expansion of ordering F1-25, along the conventional cell's axes to first order (left) and of its volume (right). The first-order curves end before the strain from warming passes 1.7% in the mean or 3% in one direction. The quasi-harmonic curve ends where its least free energy leaves the volumes in the fit, or at 1,000 K.

#### The quasi-harmonic approximation over volume

At each of these volumes the cell's shape and the atoms were relaxed in the static potential, and the phonons were calculated again. Energies are in meV per atom, the static one being measured from the static minimum.

| Change (%) | Volume (Å³/atom) | Static energy | Static pressure (GPa) | Lowest mode (THz) | Mean (THz) | Phonons' free energy at 0 K | 300 K | 600 K | 900 K | In the fit |
| --- | --- | --- | --- | --- | --- | --- | --- | --- | --- | --- |
| −3.5 | 12.067 | 2.02 | 1.500 | 0.33 | 12.063 | 74.83 | 44.71 | −42.62 | −165.72 | yes |
| −2.0 | 12.255 | 0.65 | 0.845 | 0.32 | 11.971 | 74.26 | 43.72 | −44.35 | −168.24 | yes |
| −1.0 | 12.380 | 0.16 | 0.413 | 0.32 | 11.906 | 73.86 | 43.00 | −45.63 | −170.11 | yes |
| 0.0 | 12.505 | 0.00 | 0.000 | 0.31 | 11.841 | 73.45 | 42.23 | −46.99 | −172.10 | yes |
| 1.0 | 12.630 | 0.15 | −0.391 | 0.31 | 11.777 | 73.06 | 41.47 | −48.35 | −174.08 | yes |
| 2.0 | 12.755 | 0.60 | −0.756 | 0.30 | 11.716 | 72.68 | 40.70 | −49.74 | −176.12 | yes |
| 3.5 | 12.942 | 1.79 | −1.255 | 0.29 | 11.629 | 72.14 | 39.57 | −51.79 | −179.14 | yes |
| 5.0 | 13.130 | 3.52 | −1.693 | 0.26 | 11.550 | 71.65 | 38.42 | −53.90 | −182.23 | yes |
| 7.0 | 13.380 | 6.54 | −2.156 | 0.23 | 11.467 | 71.14 | 37.01 | −56.55 | −186.15 | yes |
| 9.5 | 13.693 | 11.11 | −2.494 | 0.19 | 11.437 | 70.95 | 36.44 | −57.59 | −187.68 | no |

Modes that are imaginary or under 0.1 THz are left out of the sums, and take their entropy with them. So the fit uses the longest run of volumes round the static one in which a real lowest mode keeps a third of its frequency, the share that is left out changes by under 0.05%, the cell relaxed, and the results lie on smooth curves.

The static energy is fitted by a third-order Birch–Murnaghan curve, which gives the calculated pressures within 0.06 GPa, and the phonons' free energy by a parabola, which misses it at 300 K by at most 0.064 meV per atom. Their sum F is least at the equilibrium volume. There B = V·∂²F/∂V², α = (∂s/∂V)/B with s the entropy, and Cp = Cv + T·V·B·α².

| T (K) | Volume (Å³/atom) | B (GPa) | α volume (10⁻⁶/K) | The same to first order | Cp (J/(K mol of atoms)) |
| --- | --- | --- | --- | --- | --- |
| 0 | 12.6561 | 38.9 | 0.0 | 0.0 | 0.000 |
| 50 | 12.6604 | 38.5 | 17.9 | 14.4 | 3.771 |
| 75 | 12.6680 | 38.1 | 29.4 | 24.9 | 6.402 |
| 100 | 12.6788 | 37.7 | 38.8 | 33.6 | 8.809 |
| 125 | 12.6922 | 37.2 | 46.3 | 40.3 | 10.892 |
| 150 | 12.7080 | 36.7 | 52.3 | 45.4 | 12.632 |
| 200 | 12.7441 | 35.7 | 61.3 | 52.3 | 15.309 |
| 250 | 12.7855 | 34.6 | 68.0 | 56.6 | 17.296 |
| 300 | 12.8311 | 33.6 | 73.7 | 59.4 | 18.855 |
| 350 | 12.8800 | 32.5 | 78.8 | 61.4 | 20.111 |
| 400 | 12.9325 | 31.4 | 83.8 | 62.8 | 21.142 |
| 450 | 12.9883 | 30.2 | 88.8 | 63.9 | 22.006 |
| 500 | 13.0481 | 29.1 | 94.1 | 64.7 | 22.745 |
| 600 | 13.1787 | 26.7 | 105.6 | 65.9 | 23.984 |
| 700 | 13.3277 | 24.1 | 119.8 | 66.6 | 25.074 |

By 800 K the least free energy has left the volumes in the fit, and no value is given.

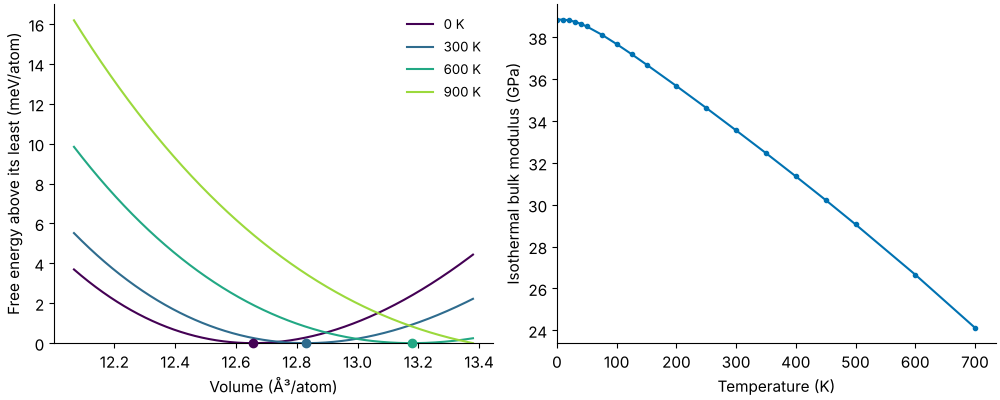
The fitted quasi-harmonic free energy of ordering F1-25 against volume, each curve measured from its own lowest value, with a dot on each minimum that lies inside the range (left). The bulk modulus is the curvature at the minimum (right).

#### Error bars

The first-order calculation was repeated with a supercell of 1452 atoms, a mesh of 6×6×4 and strains of ±1.0%. Its lowest mode is 0.40 THz. At 300 K the two runs give the following.

| Run | α along a (10⁻⁶/K) | along b | along c | α volume | γ = αBV/Cv | Static B (GPa) | Cp (J/(K mol of atoms)) | Entropy (J/(K mol of atoms)) |
| --- | --- | --- | --- | --- | --- | --- | --- | --- |
| Main | 24.76 | 16.59 | 11.46 | 59.38 | 0.98 | 40.24 | 18.67 | 20.97 |
| Repeated | 24.84 | 16.51 | 11.27 | 59.55 | 0.98 | 40.23 | 18.68 | 20.97 |

The fit over volume was repeated without an outer volume.

| Fit | B (GPa) | α volume (10⁻⁶/K) |
| --- | --- | --- |
| All volumes | 33.56 | 73.69 |
| Without the smallest | 34.56 | 71.87 |
| Without the largest | 33.23 | 76.21 |

| Value | Source | Arithmetic | Change |
| --- | --- | --- | --- |
| Volume expansion, first order (10⁻⁶/K) | supercell, mesh and strain | 59.55 − 59.38 | 0.17 |
| Volume expansion, first order (10⁻⁶/K) | the two theories | 73.69 − 59.38 | 14.31 |
| Volume expansion, quasi-harmonic over volume (10⁻⁶/K) | the two theories | 59.38 − 73.69 | −14.31 |
| Volume expansion, quasi-harmonic over volume (10⁻⁶/K) | the fit's range | 76.21 − 73.69 | 2.52 |
| Grüneisen parameter, αBV/Cv | supercell, mesh and strain | 0.98 − 0.98 | 0.00 |
| Grüneisen parameter, αBV/Cv | the two theories | 14.31 × 0.0165, which is BV/Cv in 10⁶ K | 0.24 |
| Cp (J/(K mol of atoms)) | supercell, mesh and strain | 18.68 − 18.67 | 0.01 |
| Cp (J/(K mol of atoms)) | the expansion's bar | 2 × 14.31/59.38 × 0.34, which is Cp − Cv | 0.16 |
| Vibrational entropy (J/(K mol of atoms)) | supercell, mesh and strain | 20.97 − 20.97 | 0.00 |
| Static bulk modulus (GPa) | supercell, mesh and strain | 40.23 − 40.24 | −0.01 |
| Bulk modulus, quasi-harmonic over volume (GPa) | the fit's range | 34.56 − 33.56 | 1.00 |

A value's bar is the root of the sum of the squares of its changes, and at least one in the last place that is printed.

### Ordering F1-40

The ordering (P1, 44 atoms) was taken from DFT and relaxed again in the learned potential, since phonons need a structure at rest in the forces that are used. Its volume went from 12.171 to 12.479 Å³ per atom, a change of 2.5%, and the furthest that an atom moved within the cell was 0.301 Å. The conventional cell is then a = 7.736, b = 8.176 and c = 10.130 Å, with α = 77.9°, β = 75.5° and γ = 62.9°.

The force constants come from moving each of the 44 atoms of the primitive cell by ±0.02 Å along three axes, in a supercell of 3080 atoms whose shortest repeat is 36.4 Å. On a mesh of 8×8×6 wave vectors, which avoids Γ, the frequencies reach 30.63 THz and average 11.75 THz. The lowest is 0.07 THz, so none on this mesh is imaginary.

The softest interpolated modes were calculated again in supercells that hold their wave vectors, which are given in the conventional cell's reciprocal axes.

| q | Atoms in the supercell | Lowest mode as interpolated (THz) | Calculated directly (THz) |
| --- | --- | --- | --- |
| (−1/18, −1/6, −1/18) | 792 | 0.15i | 0.41 |
| (0, 1/8, 0) | 352 | 0.13i | 0.36 |

The mesh's modes are spread as follows, per atom of the crystal. Each mode is divided among the elements by their shares of its kinetic energy.

| Frequency (THz) | All | Na | Cu | Cr | O | Li |
| --- | --- | --- | --- | --- | --- | --- |
| 0.00 to 1.02 | 0.0326 | 0.0007 | 0.0061 | 0.0096 | 0.0155 | 0.0007 |
| 1.02 to 2.04 | 0.1417 | 0.0037 | 0.0127 | 0.0420 | 0.0793 | 0.0039 |
| 2.04 to 3.06 | 0.2081 | 0.0053 | 0.0162 | 0.0592 | 0.1209 | 0.0065 |
| 3.06 to 4.08 | 0.2712 | 0.0123 | 0.0092 | 0.0625 | 0.1780 | 0.0092 |
| 4.08 to 5.10 | 0.1687 | 0.0095 | 0.0060 | 0.0264 | 0.1164 | 0.0103 |
| 5.10 to 6.13 | 0.1561 | 0.0063 | 0.0102 | 0.0171 | 0.0715 | 0.0510 |
| 6.13 to 7.15 | 0.1835 | 0.0246 | 0.0045 | 0.0207 | 0.0908 | 0.0429 |
| 7.15 to 8.17 | 0.1639 | 0.0029 | 0.0017 | 0.0185 | 0.0947 | 0.0461 |
| 8.17 to 9.19 | 0.1133 | 0.0013 | 0.0002 | 0.0097 | 0.0525 | 0.0496 |
| 9.19 to 10.21 | 0.1744 | 0.0003 | 0.0004 | 0.0115 | 0.1118 | 0.0504 |
| 10.21 to 11.23 | 0.2661 | 0.0004 | 0.0003 | 0.0347 | 0.1764 | 0.0543 |
| 11.23 to 12.25 | 0.2915 | 0.0006 | 0.0004 | 0.0368 | 0.2160 | 0.0378 |
| 12.25 to 13.27 | 0.0769 | 0.0002 | 0.0002 | 0.0057 | 0.0450 | 0.0258 |
| 13.27 to 14.29 | 0.0247 | 0.0000 | 0.0000 | 0.0011 | 0.0070 | 0.0166 |
| 14.29 to 15.31 | 0.0227 | 0.0000 | 0.0000 | 0.0148 | 0.0070 | 0.0009 |
| 16.34 to 17.36 | 0.0455 | 0.0000 | 0.0000 | 0.0173 | 0.0277 | 0.0005 |
| 17.36 to 18.38 | 0.0227 | 0.0000 | 0.0000 | 0.0077 | 0.0148 | 0.0002 |
| 21.44 to 22.46 | 0.0192 | 0.0000 | 0.0000 | 0.0031 | 0.0158 | 0.0002 |
| 22.46 to 23.48 | 0.0359 | 0.0000 | 0.0000 | 0.0066 | 0.0287 | 0.0005 |
| 23.48 to 24.50 | 0.0131 | 0.0000 | 0.0000 | 0.0024 | 0.0105 | 0.0002 |
| 24.50 to 25.52 | 0.0320 | 0.0000 | 0.0000 | 0.0067 | 0.0251 | 0.0002 |
| 25.52 to 26.54 | 0.0135 | 0.0000 | 0.0000 | 0.0028 | 0.0106 | 0.0001 |
| 26.54 to 27.57 | 0.1188 | 0.0000 | 0.0000 | 0.0168 | 0.1018 | 0.0002 |
| 27.57 to 28.59 | 0.1594 | 0.0000 | 0.0000 | 0.0388 | 0.1202 | 0.0004 |
| 28.59 to 29.61 | 0.1551 | 0.0000 | 0.0000 | 0.0461 | 0.1086 | 0.0004 |
| 29.61 to 30.63 | 0.0894 | 0.0000 | 0.0000 | 0.0268 | 0.0624 | 0.0001 |

#### Heat capacity and entropy

With x = hν/kT, a mode adds k·x²eˣ/(eˣ − 1)² to the heat capacity, k[x/(eˣ − 1) − ln(1 − e⁻ˣ)] to the entropy, and hν/2 + kT ln(1 − e⁻ˣ) to the free energy. These are averaged over the mesh, and given per atom. The mean square frequency is 219.66 THz², which corresponds to a Debye temperature of (h/k)·√(5⟨ν²⟩/3) = 918 K.

| T (K) | Free energy (meV) | Energy (meV) | Entropy (k) | Cv (k) | Cv (J/(g K)) |
| --- | --- | --- | --- | --- | --- |
| 0 | 72.92 | 72.92 | 0.0000 | 0.0000 | 0.0000 |
| 30 | 72.85 | 73.09 | 0.0958 | 0.2117 | 0.0781 |
| 40 | 72.73 | 73.33 | 0.1746 | 0.3424 | 0.1263 |
| 50 | 72.54 | 73.68 | 0.2650 | 0.4727 | 0.1743 |
| 75 | 71.70 | 75.04 | 0.5159 | 0.7815 | 0.2882 |
| 100 | 70.31 | 77.03 | 0.7799 | 1.0616 | 0.3915 |
| 125 | 68.34 | 79.59 | 1.0435 | 1.3033 | 0.4806 |
| 150 | 65.82 | 82.62 | 1.2995 | 1.5045 | 0.5548 |
| 200 | 59.17 | 89.80 | 1.7770 | 1.8118 | 0.6681 |
| 250 | 50.58 | 98.11 | 2.2066 | 2.0365 | 0.7509 |
| 300 | 40.22 | 107.27 | 2.5938 | 2.2092 | 0.8146 |
| 350 | 28.28 | 117.10 | 2.9449 | 2.3447 | 0.8646 |
| 400 | 14.89 | 127.44 | 3.2653 | 2.4520 | 0.9042 |
| 450 | 0.18 | 138.19 | 3.5592 | 2.5374 | 0.9357 |
| 500 | −15.75 | 149.28 | 3.8302 | 2.6060 | 0.9609 |
| 600 | −50.90 | 172.20 | 4.3149 | 2.7065 | 0.9980 |
| 700 | −89.94 | 195.83 | 4.7375 | 2.7745 | 1.0231 |
| 800 | −132.41 | 219.96 | 5.1113 | 2.8220 | 1.0406 |
| 900 | −177.92 | 244.43 | 5.4457 | 2.8563 | 1.0533 |
| 1000 | −226.17 | 269.16 | 5.7481 | 2.8818 | 1.0626 |

#### Stiffness

The cell was strained by ±0.6% in each of the six Voigt directions, with shears as engineering strains, and its atoms were relaxed each time. x, y and z are the Cartesian axes in which the conventional cell's unit vectors are a = (1.000, 0.004, −0.002), b = (0.451, 0.892, −0.008), c = (0.251, 0.117, 0.961). Stresses are in GPa, and positive in tension.

| Strain | xx | yy | zz | yz | xz | xy | Energy (meV/atom) | Largest shift (Å) |
| --- | --- | --- | --- | --- | --- | --- | --- | --- |
| +xx | 0.271 | 0.116 | 0.164 | 0.003 | 0.008 | −0.022 | 0.064 | 0.030 |
| −xx | −0.287 | −0.118 | −0.172 | −0.003 | −0.010 | 0.021 | 0.066 | 0.028 |
| +yy | 0.113 | 0.371 | 0.178 | 0.080 | −0.007 | −0.048 | 0.088 | 0.026 |
| −yy | −0.118 | −0.380 | −0.191 | −0.091 | 0.007 | 0.053 | 0.089 | 0.032 |
| +zz | 0.167 | 0.181 | 0.498 | 0.009 | 0.021 | 0.007 | 0.117 | 0.040 |
| −zz | −0.169 | −0.189 | −0.518 | −0.013 | −0.025 | −0.005 | 0.120 | 0.040 |
| +yz | 0.004 | 0.085 | 0.009 | 0.084 | −0.004 | 0.007 | 0.020 | 0.049 |
| −yz | −0.003 | −0.081 | −0.013 | −0.086 | 0.001 | −0.001 | 0.020 | 0.047 |
| +xz | 0.008 | −0.008 | 0.019 | −0.003 | 0.123 | −0.013 | 0.029 | 0.014 |
| −xz | −0.009 | 0.009 | −0.026 | 0.002 | −0.124 | 0.017 | 0.029 | 0.015 |
| +xy | −0.019 | −0.047 | 0.005 | 0.002 | −0.016 | 0.116 | 0.027 | 0.014 |
| −xy | 0.021 | 0.050 | −0.007 | −0.006 | 0.013 | −0.111 | 0.026 | 0.017 |

Each column of the stiffness is the difference between two such stresses over 0.012. So C₁₁ = (0.271 − (−0.287))/0.012 = 46.5 GPa. Making the matrix symmetric and giving it the relaxed structure's symmetry changes no entry by more than 0.2 GPa.

| C (GPa) | xx | yy | zz | yz | xz | xy |
| --- | --- | --- | --- | --- | --- | --- |
| xx | 46.5 | 19.4 | 28.0 | 0.5 | 1.5 | −3.5 |
| yy | 19.4 | 62.6 | 30.8 | 14.1 | −1.2 | −8.3 |
| zz | 28.0 | 30.8 | 84.6 | 1.9 | 3.8 | 1.0 |
| yz | 0.5 | 14.1 | 1.9 | 14.2 | −0.4 | 0.7 |
| xz | 1.5 | −1.2 | 3.8 | −0.4 | 20.6 | −2.4 |
| xy | −3.5 | −8.3 | 1.0 | 0.7 | −2.4 | 18.9 |

Its least eigenvalue is 8.2 GPa, so it resists every strain. Its inverse is the compliance S, and one over the sum of S's upper left nine entries is the static bulk modulus under even pressure, 31.0 GPa.

#### Grüneisen parameters

The force constants were calculated again in each of the twelve strained cells. A mode with eigenvector e and angular frequency ω then has γᵢ = −⟨e|∂D/∂εᵢ|e⟩/(2ω²) = −∂ln ω/∂εᵢ, where D is the dynamical matrix, and its volume parameter is the mean of γ along x, y and z. The optical modes at Γ are these. Modes within 0.005 THz share their mean. No separate long-range electric term is added to the phonons, so the splitting of longitudinal from transverse optical modes is missing at Γ and rough near it.

| Mode | THz | Mostly | γ xx | γ yy | γ zz | γ volume |
| --- | --- | --- | --- | --- | --- | --- |
| 4 | 0.85 | O 64% | 12.14 | −3.86 | 0.78 | 3.02 |
| 5 | 1.07 | O 67% | 24.56 | 11.91 | 3.16 | 13.21 |
| 6 | 1.55 | O 52% | 3.39 | −1.28 | −3.08 | −0.32 |
| 7 | 1.74 | O 67% | 4.71 | 2.90 | −1.86 | 1.92 |
| 8 | 1.93 | Cu 43% | 1.23 | −9.56 | −1.04 | −3.12 |
| 9 | 2.03 | O 64% | 2.36 | 0.05 | 1.71 | 1.38 |
| 10 | 2.17 | O 54% | 3.32 | 1.85 | 1.07 | 2.08 |
| 11 | 2.23 | O 65% | 1.35 | 1.25 | −0.70 | 0.63 |
| 12 | 2.40 | O 61% | 3.81 | 2.30 | 2.17 | 2.76 |
| 13 | 2.44 | O 54% | 3.14 | 3.25 | 5.18 | 3.85 |
| 14 | 2.60 | O 58% | 3.60 | 2.43 | 1.04 | 2.36 |
| 15 | 2.68 | O 64% | 2.54 | 0.67 | 0.53 | 1.25 |
| 16 | 2.98 | O 61% | 2.41 | 1.68 | 1.29 | 1.79 |
| 17 | 2.99 | O 61% | 1.37 | 2.29 | −0.39 | 1.09 |
| 18 | 3.11 | O 55% | 1.53 | 1.59 | 1.24 | 1.46 |
| 19 | 3.13 | O 56% | 1.61 | 2.62 | 1.14 | 1.79 |
| 20 | 3.36 | O 70% | 1.08 | 1.43 | 0.49 | 1.00 |
| 21 | 3.41 | O 66% | 1.31 | 1.14 | 0.52 | 0.99 |
| 22 | 3.49 | O 76% | 1.96 | 0.84 | 0.58 | 1.13 |
| 23 | 3.60 | O 65% | 2.17 | 1.42 | 1.69 | 1.76 |
| 24 | 3.66 | O 71% | 1.23 | 1.35 | 0.82 | 1.13 |
| 25 | 3.74 | O 76% | 1.88 | 1.99 | −0.51 | 1.12 |
| 26 | 3.86 | O 67% | 1.86 | 1.83 | 2.21 | 1.97 |
| 27 | 3.91 | O 59% | 1.67 | 1.84 | 0.95 | 1.49 |
| 28 | 4.01 | O 55% | 0.20 | 2.13 | 1.74 | 1.36 |
| 29 | 4.10 | O 71% | 1.56 | 1.31 | 1.49 | 1.45 |
| 30 | 4.21 | O 73% | 0.90 | 1.28 | 1.01 | 1.06 |
| 31 | 4.37 | O 67% | 1.43 | 1.35 | 1.09 | 1.29 |
| 32 | 4.44 | O 88% | 1.51 | 1.89 | 1.64 | 1.68 |
| 33 | 4.58 | O 71% | 1.25 | 1.21 | 2.23 | 1.56 |
| 34 | 4.65 | O 70% | 0.93 | 1.08 | 2.28 | 1.43 |
| 35 | 4.81 | O 75% | 1.25 | 1.62 | 1.22 | 1.36 |
| 36 | 5.00 | O 48% | 2.33 | 1.97 | 2.20 | 2.16 |
| 37 | 5.08 | Li 44% | 3.57 | 1.83 | 1.27 | 2.23 |
| 38 | 5.40 | O 74% | 1.28 | 1.83 | 1.46 | 1.52 |
| 39 | 5.56 | O 55% | 0.81 | 1.74 | 2.80 | 1.78 |
| 40 | 5.64 | Li 41% | 3.86 | 1.01 | 1.60 | 2.16 |
| 41 | 5.67 | Li 52% | 3.95 | 1.05 | 1.58 | 2.19 |
| 42 | 5.77 | O 49% | 1.59 | 0.76 | 1.32 | 1.22 |
| 43 | 6.03 | Li 44% | 2.01 | 0.32 | 1.22 | 1.18 |
| 44 | 6.17 | O 46% | 2.47 | 1.35 | 2.70 | 2.18 |
| 45 | 6.49 | O 58% | 1.36 | 1.04 | 0.86 | 1.08 |
| 46 | 6.56 | Li 36% | 1.09 | 1.52 | 2.47 | 1.69 |
| 47 | 6.70 | O 38% | 0.63 | 0.81 | 0.71 | 0.72 |
| 48 | 6.86 | O 52% | 0.54 | 0.54 | 1.05 | 0.71 |
| 49 | 6.89 | O 46% | 0.55 | 1.40 | 2.60 | 1.51 |
| 50 | 7.06 | O 70% | 0.06 | 0.22 | 0.31 | 0.20 |
| 51 | 7.15 | O 48% | 0.44 | 0.73 | 1.32 | 0.83 |
| 52 | 7.17 | O 55% | 0.65 | 0.74 | 0.97 | 0.79 |
| 53 | 7.31 | O 70% | 0.25 | 0.30 | 0.57 | 0.37 |
| 54 | 7.42 | O 72% | 0.41 | 0.15 | 0.56 | 0.37 |
| 55 | 7.68 | O 53% | 0.51 | −0.12 | 0.45 | 0.28 |
| 56 | 7.70 | Li 64% | 0.25 | 1.28 | 3.58 | 1.70 |
| 57 | 7.84 | O 63% | 0.04 | 1.09 | 1.93 | 1.02 |
| 58 | 8.10 | O 46% | 0.71 | 0.01 | 0.66 | 0.46 |
| 59 | 8.25 | O 61% | 0.58 | 0.22 | 0.72 | 0.51 |
| 60 | 8.33 | O 77% | −0.10 | 0.22 | −0.26 | −0.04 |
| 61 | 8.54 | O 63% | 0.53 | 0.66 | 0.58 | 0.59 |
| 62 | 8.82 | Li 77% | 0.84 | 0.92 | 3.38 | 1.71 |
| 63 | 8.96 | Li 47% | 1.01 | 0.48 | 1.40 | 0.96 |
| 64 | 9.02 | Li 63% | 0.65 | 0.45 | 0.30 | 0.46 |
| 65 | 9.22 | O 56% | 0.05 | 1.09 | 0.94 | 0.69 |
| 66 | 9.59 | O 83% | 0.08 | 0.39 | 0.58 | 0.35 |
| 67 | 9.69 | O 59% | 0.30 | 1.33 | 1.17 | 0.94 |
| 68 | 9.87 | O 79% | 0.30 | 0.63 | 0.42 | 0.45 |
| 69 | 9.90 | O 50% | 0.76 | 1.53 | 1.76 | 1.35 |
| 70 | 10.01 | O 66% | 0.46 | 0.47 | 0.64 | 0.52 |
| 71 | 10.03 | O 66% | 0.58 | 0.97 | 1.33 | 0.96 |
| 72 | 10.23 | O 55% | 0.50 | 1.20 | 1.22 | 0.97 |
| 73 | 10.39 | O 65% | 0.12 | 0.84 | 0.63 | 0.53 |
| 74 | 10.45 | O 63% | 0.50 | 0.74 | 0.80 | 0.68 |
| 75 | 10.55 | O 63% | 0.11 | 0.73 | 0.80 | 0.55 |
| 76 | 10.67 | O 61% | 0.30 | 0.74 | 1.04 | 0.69 |
| 77 | 10.81 | O 64% | 0.41 | 0.70 | 0.95 | 0.69 |
| 78 | 10.86 | O 81% | 0.24 | 0.28 | 0.31 | 0.28 |
| 79 | 10.99 | O 64% | 0.53 | 0.69 | 0.90 | 0.70 |
| 80 | 11.02 | O 77% | 0.32 | 0.55 | 0.26 | 0.37 |
| 81 | 11.11 | O 72% | 0.25 | 0.56 | 0.42 | 0.41 |
| 82 | 11.14 | O 78% | 0.17 | 0.26 | 0.26 | 0.23 |
| 83 | 11.21 | O 68% | 0.47 | 0.56 | 0.40 | 0.48 |
| 84 | 11.25 | O 79% | 0.34 | 0.60 | 0.57 | 0.50 |
| 85 | 11.37 | O 81% | 0.26 | 0.28 | 0.59 | 0.37 |
| 86 | 11.42 | O 69% | 0.28 | 0.85 | 1.05 | 0.73 |
| 87 | 11.49 | O 68% | 0.42 | 1.02 | 1.26 | 0.90 |
| 88 | 11.54 | O 77% | 0.39 | 0.76 | 0.74 | 0.63 |
| 89 | 11.61 | O 77% | 0.28 | 0.54 | 0.72 | 0.51 |
| 90 | 11.70 | O 78% | 0.19 | 0.54 | 0.69 | 0.47 |
| 91 | 11.75 | O 66% | 0.36 | 1.23 | 1.49 | 1.03 |
| 92 | 11.85 | O 81% | 0.25 | 0.62 | 0.63 | 0.50 |
| 93 | 11.93 | O 71% | 0.25 | 0.88 | 0.70 | 0.61 |
| 94 | 12.03 | O 70% | 0.53 | 1.22 | 1.25 | 1.00 |
| 95 | 12.14 | O 75% | 0.35 | 0.82 | 1.17 | 0.78 |
| 96 | 12.34 | O 76% | 0.38 | 0.88 | 1.06 | 0.78 |
| 97 | 12.41 | O 65% | 0.45 | 1.38 | 1.28 | 1.04 |
| 98 | 12.54 | O 66% | 0.43 | 1.34 | 1.01 | 0.93 |
| 99 | 13.30 | Li 62% | 1.13 | 1.97 | 2.54 | 1.88 |
| 100 | 13.35 | Li 67% | 0.97 | 2.96 | 2.92 | 2.29 |
| 101 | 15.02 | Cr 67% | 0.23 | 0.40 | 0.15 | 0.26 |
| 102 | 16.41 | O 58% | 0.70 | −0.14 | 0.61 | 0.39 |
| 103 | 16.80 | O 64% | 0.59 | 0.56 | 0.51 | 0.56 |
| 104 | 17.47 | O 66% | 0.59 | 0.37 | 0.39 | 0.45 |
| 105 | 21.92 | O 82% | −0.10 | 0.03 | 0.23 | 0.05 |
| 106 | 22.83 | O 79% | −0.06 | 0.03 | 0.02 | 0.00 |
| 107 | 23.36 | O 81% | −0.21 | −0.05 | 0.22 | −0.01 |
| 108 | 25.08 | O 77% | 0.21 | 0.22 | 0.28 | 0.24 |
| 109 | 25.27 | O 81% | −0.20 | 0.00 | 0.00 | −0.06 |
| 110 | 26.58 | O 90% | 0.14 | 0.31 | 0.21 | 0.22 |
| 111 | 26.80 | O 90% | 0.07 | 0.32 | 0.23 | 0.20 |
| 112 | 27.06 | O 78% | 0.07 | 0.21 | 0.19 | 0.16 |
| 113 | 27.28 | O 79% | 0.13 | 0.23 | 0.29 | 0.21 |
| 114 | 27.43 | O 80% | 0.18 | 0.21 | 0.24 | 0.21 |
| 115 | 27.52 | O 86% | 0.07 | 0.10 | 0.34 | 0.17 |
| 116 | 27.72 | O 84% | 0.23 | 0.19 | 0.36 | 0.26 |
| 117 | 27.81 | O 77% | 0.09 | −0.06 | 0.26 | 0.10 |
| 118 | 27.99 | O 73% | 0.06 | 0.22 | 0.28 | 0.19 |
| 119 | 28.04 | O 70% | 0.27 | 0.10 | 0.25 | 0.21 |
| 120 | 28.23 | O 76% | 0.29 | 0.14 | 0.28 | 0.24 |
| 121 | 28.50 | O 77% | 0.22 | 0.13 | 0.27 | 0.21 |
| 122 | 28.62 | O 69% | 0.19 | 0.20 | 0.25 | 0.21 |
| 123 | 28.74 | O 73% | 0.21 | 0.12 | 0.25 | 0.19 |
| 124 | 28.81 | O 70% | 0.13 | 0.18 | 0.30 | 0.20 |
| 125 | 29.06 | O 70% | 0.24 | 0.17 | 0.25 | 0.22 |
| 126 | 29.16 | O 70% | 0.14 | 0.21 | 0.18 | 0.17 |
| 127 | 29.38 | O 69% | 0.20 | 0.11 | 0.20 | 0.17 |
| 128 | 29.45 | O 70% | 0.16 | 0.24 | 0.30 | 0.24 |
| 129 | 29.49 | O 70% | 0.14 | 0.26 | 0.27 | 0.22 |
| 130 | 29.90 | O 69% | 0.18 | 0.23 | 0.28 | 0.23 |
| 131 | 30.07 | O 70% | 0.18 | 0.23 | 0.29 | 0.23 |
| 132 | 30.25 | O 70% | 0.20 | 0.23 | 0.33 | 0.25 |

Over the whole mesh, with the branches numbered by frequency at each wave vector:

| Branch | Range (THz) | Mean γ | Its standard deviation | Heat capacity at 300 K (k) | Mostly |
| --- | --- | --- | --- | --- | --- |
| 1 | 0.07 to 1.01 | 1.60 | 9.90 | 0.993 | O 46% |
| 2 | 0.30 to 1.45 | 5.49 | 3.96 | 0.997 | O 55% |
| 3 | 0.49 to 1.61 | 3.86 | 3.76 | 0.996 | O 55% |
| 4 | 0.90 to 1.82 | 2.25 | 2.89 | 0.995 | O 56% |
| 5 | 1.09 to 1.94 | 1.19 | 1.46 | 0.994 | O 57% |
| 6 | 1.49 to 2.03 | 0.86 | 0.76 | 0.993 | O 56% |
| 7 | 1.74 to 2.09 | 0.85 | 0.87 | 0.992 | O 57% |
| 8 | 1.81 to 2.21 | 0.91 | 1.08 | 0.991 | O 53% |
| 9 | 1.96 to 2.32 | 1.24 | 0.62 | 0.990 | O 55% |
| 10 | 2.09 to 2.43 | 1.54 | 0.56 | 0.989 | O 55% |
| 11 | 2.25 to 2.54 | 1.60 | 0.58 | 0.988 | O 57% |
| 12 | 2.33 to 2.62 | 1.63 | 0.56 | 0.987 | O 57% |
| 13 | 2.45 to 2.72 | 1.61 | 0.47 | 0.985 | O 58% |
| 14 | 2.59 to 2.82 | 1.64 | 0.42 | 0.984 | O 58% |
| 15 | 2.68 to 2.94 | 1.54 | 0.33 | 0.983 | O 61% |
| 16 | 2.85 to 3.09 | 1.52 | 0.31 | 0.982 | O 62% |
| 17 | 2.93 to 3.17 | 1.46 | 0.26 | 0.981 | O 62% |
| 18 | 3.00 to 3.23 | 1.38 | 0.28 | 0.980 | O 62% |
| 19 | 3.11 to 3.30 | 1.40 | 0.25 | 0.978 | O 63% |
| 20 | 3.21 to 3.36 | 1.28 | 0.26 | 0.977 | O 65% |
| 21 | 3.26 to 3.45 | 1.26 | 0.23 | 0.976 | O 66% |
| 22 | 3.32 to 3.55 | 1.27 | 0.22 | 0.975 | O 67% |
| 23 | 3.45 to 3.59 | 1.45 | 0.28 | 0.974 | O 68% |
| 24 | 3.52 to 3.69 | 1.48 | 0.26 | 0.973 | O 68% |
| 25 | 3.59 to 3.78 | 1.49 | 0.20 | 0.971 | O 67% |
| 26 | 3.70 to 3.89 | 1.53 | 0.19 | 0.970 | O 66% |
| 27 | 3.79 to 3.98 | 1.51 | 0.19 | 0.969 | O 65% |
| 28 | 3.87 to 4.07 | 1.54 | 0.25 | 0.967 | O 66% |
| 29 | 3.94 to 4.16 | 1.51 | 0.24 | 0.966 | O 67% |
| 30 | 4.05 to 4.28 | 1.47 | 0.19 | 0.964 | O 70% |
| 31 | 4.13 to 4.43 | 1.47 | 0.20 | 0.962 | O 71% |
| 32 | 4.25 to 4.54 | 1.52 | 0.16 | 0.960 | O 71% |
| 33 | 4.45 to 4.69 | 1.59 | 0.14 | 0.957 | O 73% |
| 34 | 4.52 to 4.80 | 1.51 | 0.15 | 0.954 | O 69% |
| 35 | 4.72 to 4.92 | 1.50 | 0.13 | 0.952 | O 69% |
| 36 | 4.87 to 5.06 | 1.65 | 0.17 | 0.949 | O 65% |
| 37 | 5.07 to 5.24 | 1.90 | 0.29 | 0.946 | O 52% |
| 38 | 5.19 to 5.40 | 1.60 | 0.26 | 0.942 | O 60% |
| 39 | 5.35 to 5.59 | 1.53 | 0.20 | 0.939 | O 59% |
| 40 | 5.61 to 5.86 | 1.74 | 0.39 | 0.934 | Li 50% |
| 41 | 5.68 to 5.94 | 1.73 | 0.29 | 0.931 | Li 44% |
| 42 | 5.79 to 6.01 | 1.68 | 0.26 | 0.928 | O 41% |
| 43 | 5.99 to 6.15 | 1.67 | 0.33 | 0.925 | O 43% |
| 44 | 6.09 to 6.30 | 1.46 | 0.27 | 0.922 | O 42% |
| 45 | 6.20 to 6.50 | 1.39 | 0.36 | 0.918 | O 46% |
| 46 | 6.41 to 6.68 | 0.86 | 0.34 | 0.913 | O 48% |
| 47 | 6.58 to 6.79 | 0.89 | 0.29 | 0.910 | O 49% |
| 48 | 6.65 to 6.89 | 0.88 | 0.26 | 0.908 | O 48% |
| 49 | 6.71 to 6.98 | 1.01 | 0.36 | 0.905 | O 47% |
| 50 | 6.89 to 7.07 | 0.75 | 0.26 | 0.902 | O 58% |
| 51 | 7.01 to 7.19 | 0.88 | 0.31 | 0.899 | O 56% |
| 52 | 7.05 to 7.32 | 0.69 | 0.29 | 0.897 | O 59% |
| 53 | 7.16 to 7.42 | 0.53 | 0.19 | 0.894 | O 64% |
| 54 | 7.33 to 7.54 | 0.60 | 0.15 | 0.890 | O 65% |
| 55 | 7.44 to 7.71 | 0.66 | 0.25 | 0.887 | O 61% |
| 56 | 7.57 to 7.83 | 1.02 | 0.33 | 0.882 | O 48% |
| 57 | 7.68 to 8.07 | 0.88 | 0.33 | 0.878 | O 54% |
| 58 | 7.84 to 8.23 | 0.66 | 0.32 | 0.873 | O 53% |
| 59 | 7.93 to 8.39 | 0.47 | 0.17 | 0.868 | O 51% |
| 60 | 8.21 to 8.54 | 0.30 | 0.16 | 0.863 | O 58% |
| 61 | 8.51 to 8.74 | 0.62 | 0.08 | 0.856 | O 69% |
| 62 | 8.82 to 9.03 | 1.50 | 0.38 | 0.847 | Li 69% |
| 63 | 8.92 to 9.21 | 1.02 | 0.27 | 0.842 | Li 57% |
| 64 | 9.03 to 9.36 | 0.65 | 0.17 | 0.837 | Li 57% |
| 65 | 9.23 to 9.50 | 0.48 | 0.16 | 0.831 | O 62% |
| 66 | 9.59 to 9.77 | 0.66 | 0.21 | 0.822 | O 69% |
| 67 | 9.66 to 9.86 | 0.79 | 0.23 | 0.820 | O 65% |
| 68 | 9.78 to 9.95 | 0.79 | 0.21 | 0.816 | O 66% |
| 69 | 9.90 to 10.04 | 0.85 | 0.29 | 0.813 | O 66% |
| 70 | 9.98 to 10.11 | 0.74 | 0.19 | 0.810 | O 68% |
| 71 | 10.04 to 10.22 | 0.60 | 0.16 | 0.807 | O 70% |
| 72 | 10.22 to 10.36 | 0.83 | 0.18 | 0.802 | O 60% |
| 73 | 10.32 to 10.49 | 0.77 | 0.19 | 0.798 | O 58% |
| 74 | 10.39 to 10.59 | 0.90 | 0.19 | 0.795 | O 54% |
| 75 | 10.53 to 10.70 | 0.65 | 0.16 | 0.790 | O 60% |
| 76 | 10.61 to 10.82 | 0.53 | 0.20 | 0.787 | O 66% |
| 77 | 10.72 to 10.90 | 0.59 | 0.18 | 0.784 | O 64% |
| 78 | 10.80 to 10.95 | 0.56 | 0.23 | 0.781 | O 68% |
| 79 | 10.88 to 11.03 | 0.46 | 0.15 | 0.779 | O 71% |
| 80 | 10.94 to 11.11 | 0.43 | 0.14 | 0.776 | O 73% |
| 81 | 11.01 to 11.15 | 0.40 | 0.12 | 0.774 | O 74% |
| 82 | 11.08 to 11.22 | 0.35 | 0.10 | 0.772 | O 75% |
| 83 | 11.16 to 11.27 | 0.35 | 0.08 | 0.770 | O 74% |
| 84 | 11.24 to 11.34 | 0.40 | 0.09 | 0.768 | O 76% |
| 85 | 11.29 to 11.42 | 0.44 | 0.11 | 0.765 | O 76% |
| 86 | 11.38 to 11.48 | 0.48 | 0.10 | 0.762 | O 75% |
| 87 | 11.46 to 11.58 | 0.51 | 0.11 | 0.760 | O 75% |
| 88 | 11.53 to 11.64 | 0.51 | 0.13 | 0.757 | O 76% |
| 89 | 11.60 to 11.69 | 0.60 | 0.18 | 0.755 | O 74% |
| 90 | 11.65 to 11.78 | 0.65 | 0.16 | 0.752 | O 73% |
| 91 | 11.72 to 11.84 | 0.74 | 0.17 | 0.750 | O 72% |
| 92 | 11.79 to 11.95 | 0.73 | 0.19 | 0.747 | O 72% |
| 93 | 11.89 to 12.05 | 0.73 | 0.11 | 0.744 | O 74% |
| 94 | 11.98 to 12.11 | 0.84 | 0.13 | 0.741 | O 73% |
| 95 | 12.06 to 12.25 | 0.89 | 0.08 | 0.737 | O 72% |
| 96 | 12.15 to 12.36 | 0.81 | 0.07 | 0.733 | O 74% |
| 97 | 12.31 to 12.46 | 0.89 | 0.08 | 0.728 | O 68% |
| 98 | 12.47 to 12.77 | 1.07 | 0.08 | 0.722 | O 68% |
| 99 | 13.14 to 13.31 | 2.01 | 0.09 | 0.698 | Li 65% |
| 100 | 13.36 to 13.64 | 2.19 | 0.06 | 0.689 | Li 68% |
| 101 | 14.99 to 15.09 | 0.29 | 0.02 | 0.631 | Cr 65% |
| 102 | 16.35 to 16.42 | 0.39 | 0.01 | 0.581 | O 58% |
| 103 | 16.77 to 16.85 | 0.58 | 0.01 | 0.566 | O 64% |
| 104 | 17.46 to 17.49 | 0.45 | 0.00 | 0.541 | O 65% |
| 105 | 21.97 to 22.56 | −0.01 | 0.08 | 0.381 | O 83% |
| 106 | 22.61 to 23.10 | 0.06 | 0.07 | 0.364 | O 80% |
| 107 | 23.20 to 24.35 | −0.04 | 0.05 | 0.342 | O 80% |
| 108 | 24.98 to 25.62 | 0.07 | 0.08 | 0.298 | O 78% |
| 109 | 25.29 to 26.24 | 0.10 | 0.07 | 0.289 | O 79% |
| 110 | 26.56 to 26.68 | 0.22 | 0.01 | 0.264 | O 89% |
| 111 | 26.80 to 27.02 | 0.17 | 0.02 | 0.258 | O 89% |
| 112 | 27.07 to 27.28 | 0.17 | 0.01 | 0.251 | O 83% |
| 113 | 27.23 to 27.45 | 0.23 | 0.05 | 0.247 | O 83% |
| 114 | 27.42 to 27.54 | 0.14 | 0.04 | 0.244 | O 85% |
| 115 | 27.50 to 27.71 | 0.20 | 0.03 | 0.241 | O 79% |
| 116 | 27.65 to 27.81 | 0.24 | 0.03 | 0.239 | O 80% |
| 117 | 27.79 to 27.97 | 0.19 | 0.03 | 0.235 | O 73% |
| 118 | 27.95 to 28.12 | 0.20 | 0.02 | 0.232 | O 73% |
| 119 | 28.04 to 28.23 | 0.21 | 0.02 | 0.230 | O 75% |
| 120 | 28.21 to 28.43 | 0.21 | 0.02 | 0.226 | O 75% |
| 121 | 28.33 to 28.61 | 0.21 | 0.02 | 0.223 | O 74% |
| 122 | 28.49 to 28.73 | 0.19 | 0.03 | 0.220 | O 71% |
| 123 | 28.64 to 28.85 | 0.18 | 0.02 | 0.217 | O 70% |
| 124 | 28.80 to 29.02 | 0.19 | 0.02 | 0.214 | O 70% |
| 125 | 28.94 to 29.15 | 0.21 | 0.02 | 0.211 | O 70% |
| 126 | 29.03 to 29.25 | 0.21 | 0.02 | 0.209 | O 70% |
| 127 | 29.17 to 29.41 | 0.19 | 0.02 | 0.206 | O 70% |
| 128 | 29.36 to 29.62 | 0.21 | 0.02 | 0.203 | O 69% |
| 129 | 29.53 to 29.78 | 0.21 | 0.01 | 0.199 | O 70% |
| 130 | 29.84 to 30.03 | 0.23 | 0.01 | 0.194 | O 70% |
| 131 | 30.03 to 30.28 | 0.23 | 0.01 | 0.190 | O 70% |
| 132 | 30.26 to 30.63 | 0.23 | 0.01 | 0.184 | O 70% |

#### Expansion to first order

Warming at a fixed cell builds up a thermal pressure, positive in compression, whose slope with temperature is Σ c·γᵢ/V over the modes, where c is a mode's heat capacity. Letting the cell yield turns that into α = S·Σ c·γ/V. At 300 K, Cv = 2.2092 k per atom and V = 12.479 Å³ per atom, so Cv/V = 2.4442 MPa/K.

| Direction | γ, weighted by heat capacity | Thermal pressure's slope (MPa/K) | α (10⁻⁶/K) |
| --- | --- | --- | --- |
| xx | 1.313 | 3.209 | 60.26 |
| yy | 0.860 | 2.103 | −10.32 |
| zz | 1.107 | 2.706 | 15.06 |
| yz | 0.264 | 0.644 | 53.66 |
| xz | 0.122 | 0.299 | 2.69 |
| xy | −0.376 | −0.918 | −44.45 |

The first three add up to a volume coefficient of 65.0×10⁻⁶/K, and the shears are engineering strains. The tensor's principal values are −31.5, 29.0, 67.5×10⁻⁶/K. Zero-point motion alone swells the static cell by 1.08% in volume. The heat capacity at constant pressure adds T·V·α·C·α, which is 0.0783 k per atom at 300 K.

| T (K) | γ = αBV/Cv | α along a (10⁻⁶/K) | along b | along c | α volume | Volume over the static one (%) | Cp (J/(K mol of atoms)) |
| --- | --- | --- | --- | --- | --- | --- | --- |
| 30 | 0.998 | 28.03 | −18.82 | 9.01 | 7.53 | 1.080 | 1.772 |
| 40 | 1.184 | 33.96 | −17.53 | 8.98 | 14.45 | 1.091 | 2.867 |
| 50 | 1.251 | 38.57 | −15.70 | 8.90 | 21.08 | 1.108 | 3.960 |
| 75 | 1.232 | 46.44 | −12.46 | 9.76 | 34.34 | 1.179 | 6.562 |
| 100 | 1.145 | 51.04 | −11.42 | 11.74 | 43.33 | 1.276 | 8.938 |
| 125 | 1.065 | 53.88 | −11.49 | 13.99 | 49.51 | 1.393 | 11.004 |
| 150 | 1.005 | 55.75 | −11.95 | 16.06 | 53.89 | 1.523 | 12.739 |
| 200 | 0.921 | 57.99 | −12.98 | 19.27 | 59.49 | 1.807 | 15.430 |
| 250 | 0.865 | 59.25 | −13.74 | 21.44 | 62.83 | 2.114 | 17.439 |
| 300 | 0.825 | 60.05 | −14.26 | 22.93 | 65.00 | 2.434 | 19.019 |
| 350 | 0.795 | 60.60 | −14.61 | 23.99 | 66.50 | 2.763 | 20.289 |
| 400 | 0.773 | 60.99 | −14.86 | 24.76 | 67.58 | 3.098 | 21.325 |
| 450 | 0.756 | 61.28 | −15.04 | 25.34 | 68.39 | 3.438 | 22.178 |
| 500 | 0.743 | 61.50 | −15.17 | 25.79 | 69.01 | 3.782 | 22.889 |

Under 30 K the mesh is too coarse for the few modes that count. By 600 K the strain from warming has passed 1.7% in the mean or 3% in one direction, and a theory of first order gives no value.

#### The quasi-harmonic approximation over volume

At each of these volumes the cell's shape and the atoms were relaxed in the static potential, and the phonons were calculated again. Energies are in meV per atom, the static one being measured from the static minimum.

| Change (%) | Volume (Å³/atom) | Static energy | Static pressure (GPa) | Lowest mode (THz) | Mean (THz) | Phonons' free energy at 0 K | 300 K | 600 K | 900 K | In the fit |
| --- | --- | --- | --- | --- | --- | --- | --- | --- | --- | --- |
| −3.5 | 12.042 | 1.44 | 1.225 | 0.26 | 11.934 | 74.03 | 42.96 | −45.80 | −170.39 | no |
| −2.0 | 12.229 | 0.41 | 0.570 | 0.13i | 11.833 | 73.41 | 41.51 | −48.46 | −174.31 | no |
| −1.0 | 12.354 | 0.10 | 0.238 | 0.44i | 11.782 | 73.09 | 40.71 | −49.84 | −176.26 | no |
| 0.0 | 12.479 | 0.00 | 0.000 | 0.05i | 11.754 | 72.92 | 40.22 | −50.89 | −177.91 | no |
| 1.0 | 12.604 | 0.12 | −0.303 | 0.16 | 11.713 | 72.66 | 39.51 | −52.23 | −179.89 | no |
| 2.0 | 12.729 | 0.45 | −0.531 | 0.09 | 11.691 | 72.52 | 39.17 | −52.86 | −180.82 | no |
| 3.5 | 12.916 | 1.25 | −0.833 | 0.19 | 11.670 | 72.40 | 38.90 | −53.35 | −181.54 | no |
| 5.0 | 13.103 | 2.43 | −1.207 | 0.18 | 11.614 | 72.05 | 38.22 | −54.57 | −183.33 | no |
| 7.0 | 13.353 | 4.69 | −1.685 | 0.16 | 11.528 | 71.52 | 37.05 | −56.70 | −186.46 | no |
| 9.5 | 13.665 | 8.47 | −2.149 | 0.26i | 11.441 | 70.98 | 35.49 | −59.62 | −190.76 | no |

Modes that are imaginary or under 0.1 THz are left out of the sums, and take their entropy with them. So the fit uses the longest run of volumes round the static one in which a real lowest mode keeps a third of its frequency, the share that is left out changes by under 0.05%, the cell relaxed, and the results lie on smooth curves.

Fewer than five volumes remain, or the least free energy lies outside them even at 0 K, so this route gives no value.

#### Error bars

The first-order calculation was repeated with a supercell of 1540 atoms, a mesh of 6×6×4 and strains of ±1.0%. Its lowest mode is 0.35 THz. At 300 K the two runs give the following.

| Run | α along a (10⁻⁶/K) | along b | along c | α volume | γ = αBV/Cv | Static B (GPa) | Cp (J/(K mol of atoms)) | Entropy (J/(K mol of atoms)) |
| --- | --- | --- | --- | --- | --- | --- | --- | --- |
| Main | 60.05 | −14.26 | 22.93 | 65.00 | 0.83 | 31.03 | 19.02 | 21.57 |
| Repeated | 41.95 | −29.65 | 29.36 | 53.67 | 0.66 | 30.25 | 18.99 | 21.58 |

| Value | Source | Arithmetic | Change |
| --- | --- | --- | --- |
| Volume expansion, first order (10⁻⁶/K) | supercell, mesh and strain | 53.67 − 65.00 | −11.33 |
| Grüneisen parameter, αBV/Cv | supercell, mesh and strain | 0.66 − 0.83 | −0.17 |
| Cp (J/(K mol of atoms)) | supercell, mesh and strain | 18.99 − 19.02 | −0.03 |
| Cp (J/(K mol of atoms)) | the expansion's bar | 2 × 11.33/128.07 × 0.65, which is Cp − Cv; 128.07 is the sum of the principal expansions without their signs | 0.12 |
| Vibrational entropy (J/(K mol of atoms)) | supercell, mesh and strain | 21.58 − 21.57 | 0.01 |
| Static bulk modulus (GPa) | supercell, mesh and strain | 30.25 − 31.03 | −0.78 |

A value's bar is the root of the sum of the squares of its changes, and at least one in the last place that is printed.

### Ordering F1-8

The ordering (P1, 44 atoms) was taken from DFT and relaxed again in the learned potential, since phonons need a structure at rest in the forces that are used. Its volume went from 12.327 to 12.571 Å³ per atom, a change of 2.0%, and the furthest that an atom moved within the cell was 0.278 Å. The conventional cell is then a = 7.974, b = 8.060 and c = 10.046 Å, with α = 78.1°, β = 77.1° and γ = 62.2°.

The force constants come from moving each of the 44 atoms of the primitive cell by ±0.02 Å along three axes, in a supercell of 3476 atoms whose shortest repeat is 37.1 Å. On a mesh of 8×8×6 wave vectors, which avoids Γ, the frequencies reach 30.86 THz and average 11.76 THz. The lowest is 0.27 THz, so none is imaginary.

The mesh's modes are spread as follows, per atom of the crystal. Each mode is divided among the elements by their shares of its kinetic energy.

| Frequency (THz) | All | Li | O | Na | Cr | Cu |
| --- | --- | --- | --- | --- | --- | --- |
| 0.00 to 1.03 | 0.0092 | 0.0004 | 0.0042 | 0.0002 | 0.0037 | 0.0008 |
| 1.03 to 2.06 | 0.1405 | 0.0044 | 0.0713 | 0.0029 | 0.0430 | 0.0189 |
| 2.06 to 3.09 | 0.2504 | 0.0071 | 0.1553 | 0.0041 | 0.0706 | 0.0133 |
| 3.09 to 4.12 | 0.2552 | 0.0118 | 0.1671 | 0.0078 | 0.0605 | 0.0081 |
| 4.12 to 5.14 | 0.1819 | 0.0183 | 0.1193 | 0.0121 | 0.0273 | 0.0049 |
| 5.14 to 6.17 | 0.0948 | 0.0207 | 0.0491 | 0.0054 | 0.0133 | 0.0063 |
| 6.17 to 7.20 | 0.2088 | 0.0480 | 0.1096 | 0.0186 | 0.0242 | 0.0083 |
| 7.20 to 8.23 | 0.1702 | 0.0485 | 0.0914 | 0.0106 | 0.0170 | 0.0028 |
| 8.23 to 9.26 | 0.1642 | 0.0923 | 0.0555 | 0.0040 | 0.0112 | 0.0012 |
| 9.26 to 10.29 | 0.1720 | 0.0601 | 0.0988 | 0.0005 | 0.0119 | 0.0006 |
| 10.29 to 11.32 | 0.2930 | 0.0493 | 0.2020 | 0.0006 | 0.0406 | 0.0004 |
| 11.32 to 12.35 | 0.2416 | 0.0249 | 0.1857 | 0.0013 | 0.0294 | 0.0003 |
| 12.35 to 13.38 | 0.0909 | 0.0200 | 0.0618 | 0.0002 | 0.0071 | 0.0019 |
| 15.43 to 16.46 | 0.0682 | 0.0008 | 0.0394 | 0.0000 | 0.0280 | 0.0000 |
| 16.46 to 17.49 | 0.0227 | 0.0004 | 0.0137 | 0.0000 | 0.0086 | 0.0000 |
| 21.61 to 22.64 | 0.0236 | 0.0003 | 0.0197 | 0.0000 | 0.0035 | 0.0000 |
| 22.64 to 23.66 | 0.0393 | 0.0005 | 0.0322 | 0.0000 | 0.0066 | 0.0000 |
| 23.66 to 24.69 | 0.0232 | 0.0004 | 0.0185 | 0.0000 | 0.0043 | 0.0000 |
| 24.69 to 25.72 | 0.0495 | 0.0001 | 0.0394 | 0.0000 | 0.0099 | 0.0000 |
| 25.72 to 26.75 | 0.0463 | 0.0001 | 0.0393 | 0.0000 | 0.0069 | 0.0000 |
| 26.75 to 27.78 | 0.0878 | 0.0002 | 0.0693 | 0.0000 | 0.0183 | 0.0000 |
| 27.78 to 28.81 | 0.1193 | 0.0002 | 0.0930 | 0.0000 | 0.0260 | 0.0000 |
| 28.81 to 29.84 | 0.1444 | 0.0003 | 0.1008 | 0.0000 | 0.0433 | 0.0000 |
| 29.84 to 30.87 | 0.1030 | 0.0001 | 0.0726 | 0.0000 | 0.0302 | 0.0000 |

#### Heat capacity and entropy

With x = hν/kT, a mode adds k·x²eˣ/(eˣ − 1)² to the heat capacity, k[x/(eˣ − 1) − ln(1 − e⁻ˣ)] to the entropy, and hν/2 + kT ln(1 − e⁻ˣ) to the free energy. These are averaged over the mesh, and given per atom. The mean square frequency is 219.35 THz², which corresponds to a Debye temperature of (h/k)·√(5⟨ν²⟩/3) = 918 K.

| T (K) | Free energy (meV) | Energy (meV) | Entropy (k) | Cv (k) | Cv (J/(g K)) |
| --- | --- | --- | --- | --- | --- |
| 0 | 72.93 | 72.93 | 0.0000 | 0.0000 | 0.0000 |
| 30 | 72.88 | 73.08 | 0.0795 | 0.1988 | 0.0733 |
| 40 | 72.78 | 73.31 | 0.1549 | 0.3320 | 0.1224 |
| 50 | 72.61 | 73.65 | 0.2432 | 0.4631 | 0.1708 |
| 75 | 71.82 | 74.99 | 0.4903 | 0.7728 | 0.2850 |
| 100 | 70.48 | 76.97 | 0.7522 | 1.0558 | 0.3893 |
| 125 | 68.58 | 79.51 | 1.0148 | 1.3004 | 0.4795 |
| 150 | 66.12 | 82.54 | 1.2705 | 1.5038 | 0.5545 |
| 200 | 59.60 | 89.72 | 1.7481 | 1.8133 | 0.6686 |
| 250 | 51.12 | 98.04 | 2.1781 | 2.0386 | 0.7517 |
| 300 | 40.89 | 107.22 | 2.5657 | 2.2112 | 0.8154 |
| 350 | 29.06 | 117.05 | 2.9171 | 2.3465 | 0.8653 |
| 400 | 15.79 | 127.40 | 3.2377 | 2.4535 | 0.9047 |
| 450 | 1.20 | 138.16 | 3.5318 | 2.5387 | 0.9361 |
| 500 | −14.61 | 149.25 | 3.8030 | 2.6070 | 0.9613 |
| 600 | −49.52 | 172.18 | 4.2878 | 2.7073 | 0.9983 |
| 700 | −88.33 | 195.82 | 4.7105 | 2.7751 | 1.0233 |
| 800 | −130.56 | 219.95 | 5.0843 | 2.8225 | 1.0408 |
| 900 | −175.84 | 244.42 | 5.4189 | 2.8567 | 1.0534 |
| 1000 | −223.86 | 269.16 | 5.7212 | 2.8821 | 1.0628 |

#### Stiffness

The cell was strained by ±0.6% in each of the six Voigt directions, with shears as engineering strains, and its atoms were relaxed each time. x, y and z are the Cartesian axes in which the conventional cell's unit vectors are a = (1.000, 0.000, 0.001), b = (0.465, 0.885, −0.003), c = (0.222, 0.119, 0.968). Stresses are in GPa, and positive in tension.

| Strain | xx | yy | zz | yz | xz | xy | Energy (meV/atom) | Largest shift (Å) |
| --- | --- | --- | --- | --- | --- | --- | --- | --- |
| +xx | 0.330 | 0.139 | 0.117 | −0.009 | −0.025 | 0.021 | 0.079 | 0.020 |
| −xx | −0.352 | −0.139 | −0.116 | 0.012 | 0.028 | −0.019 | 0.082 | 0.019 |
| +yy | 0.137 | 0.334 | 0.116 | 0.006 | −0.025 | −0.036 | 0.079 | 0.025 |
| −yy | −0.141 | −0.339 | −0.116 | −0.007 | 0.027 | 0.042 | 0.079 | 0.029 |
| +zz | 0.115 | 0.115 | 0.429 | 0.033 | 0.026 | −0.027 | 0.101 | 0.030 |
| −zz | −0.118 | −0.118 | −0.441 | −0.037 | −0.028 | 0.029 | 0.103 | 0.030 |
| +yz | −0.012 | 0.005 | 0.033 | 0.142 | −0.016 | −0.005 | 0.033 | 0.014 |
| −yz | 0.009 | −0.008 | −0.037 | −0.142 | 0.016 | 0.007 | 0.033 | 0.014 |
| +xz | −0.028 | −0.026 | 0.026 | −0.016 | 0.132 | −0.012 | 0.031 | 0.009 |
| −xz | 0.026 | 0.026 | −0.028 | 0.017 | −0.131 | 0.014 | 0.031 | 0.010 |
| +xy | 0.017 | −0.039 | −0.028 | −0.006 | −0.013 | 0.114 | 0.027 | 0.013 |
| −xy | −0.021 | 0.039 | 0.028 | 0.006 | 0.013 | −0.112 | 0.026 | 0.014 |

Each column of the stiffness is the difference between two such stresses over 0.012. So C₁₁ = (0.330 − (−0.352))/0.012 = 56.9 GPa. Making the matrix symmetric and giving it the relaxed structure's symmetry changes no entry by more than 0.1 GPa.

| C (GPa) | xx | yy | zz | yz | xz | xy |
| --- | --- | --- | --- | --- | --- | --- |
| xx | 56.9 | 23.2 | 19.4 | −1.8 | −4.5 | 3.2 |
| yy | 23.2 | 56.1 | 19.4 | 1.1 | −4.3 | −6.5 |
| zz | 19.4 | 19.4 | 72.4 | 5.8 | 4.5 | −4.7 |
| yz | −1.8 | 1.1 | 5.8 | 23.7 | −2.7 | −1.0 |
| xz | −4.5 | −4.3 | 4.5 | −2.7 | 22.0 | −2.2 |
| xy | 3.2 | −6.5 | −4.7 | −1.0 | −2.2 | 18.9 |

Its least eigenvalue is 15.0 GPa, so it resists every strain. Its inverse is the compliance S, and one over the sum of S's upper left nine entries is the static bulk modulus under even pressure, 33.5 GPa.

#### Grüneisen parameters

The force constants were calculated again in each of the twelve strained cells. A mode with eigenvector e and angular frequency ω then has γᵢ = −⟨e|∂D/∂εᵢ|e⟩/(2ω²) = −∂ln ω/∂εᵢ, where D is the dynamical matrix, and its volume parameter is the mean of γ along x, y and z. The optical modes at Γ are these. Modes within 0.005 THz share their mean. No separate long-range electric term is added to the phonons, so the splitting of longitudinal from transverse optical modes is missing at Γ and rough near it.

| Mode | THz | Mostly | γ xx | γ yy | γ zz | γ volume |
| --- | --- | --- | --- | --- | --- | --- |
| 4 | 1.48 | O 44% | 4.38 | −4.14 | −2.31 | −0.69 |
| 5 | 1.67 | O 51% | 10.46 | −4.24 | −2.12 | 1.37 |
| 6 | 1.76 | O 67% | 0.00 | −0.81 | −0.78 | −0.53 |
| 7 | 1.81 | O 54% | 1.53 | −0.27 | −0.05 | 0.40 |
| 8 | 1.97 | O 61% | 0.51 | −1.52 | 0.70 | −0.10 |
| 9 | 2.05 | O 52% | 3.82 | 1.88 | 0.66 | 2.12 |
| 10 | 2.20 | O 64% | 2.82 | −0.39 | 1.46 | 1.30 |
| 11 | 2.36 | O 66% | 1.23 | 2.64 | 1.88 | 1.92 |
| 12 | 2.46 | O 51% | 2.90 | 1.22 | 0.80 | 1.64 |
| 13 | 2.57 | O 60% | 1.41 | 1.10 | −0.26 | 0.75 |
| 14 | 2.81 | O 75% | 1.60 | 1.77 | 0.23 | 1.20 |
| 15 | 2.89 | O 60% | 1.98 | 1.08 | 0.67 | 1.24 |
| 16 | 2.95 | O 70% | 1.36 | 1.67 | 0.15 | 1.06 |
| 17 | 3.12 | O 67% | 1.38 | 1.09 | −0.05 | 0.81 |
| 18 | 3.18 | O 57% | 1.18 | 0.75 | 1.32 | 1.09 |
| 19 | 3.23 | O 69% | 1.13 | 0.92 | 0.85 | 0.97 |
| 20 | 3.33 | O 61% | 1.67 | 0.76 | 0.73 | 1.05 |
| 21 | 3.37 | O 62% | 1.32 | 2.05 | 1.14 | 1.50 |
| 22 | 3.47 | O 63% | 1.80 | 1.46 | 1.77 | 1.67 |
| 23 | 3.57 | O 74% | 0.84 | 1.62 | 1.02 | 1.16 |
| 24 | 3.57 | O 65% | 2.24 | 1.73 | 0.38 | 1.45 |
| 25 | 3.72 | O 67% | 1.48 | 0.80 | 1.21 | 1.17 |
| 26 | 3.82 | O 60% | 1.88 | 1.81 | 0.72 | 1.47 |
| 27 | 3.90 | O 79% | 1.83 | 1.80 | 2.07 | 1.90 |
| 28 | 3.96 | O 63% | 1.44 | 0.54 | 0.53 | 0.84 |
| 29 | 4.06 | O 62% | 2.08 | 1.24 | 1.03 | 1.45 |
| 30 | 4.15 | O 74% | 1.87 | 1.05 | 0.71 | 1.21 |
| 31 | 4.37 | O 61% | 0.83 | 1.58 | 1.96 | 1.46 |
| 32 | 4.47 | O 62% | 1.67 | 1.20 | 1.84 | 1.57 |
| 33 | 4.57 | O 69% | 1.15 | 0.90 | 1.03 | 1.03 |
| 34 | 4.65 | O 69% | 0.84 | 1.01 | 1.71 | 1.19 |
| 35 | 4.81 | O 71% | 0.98 | 1.00 | 1.45 | 1.14 |
| 36 | 4.90 | O 69% | 1.45 | 0.71 | 1.09 | 1.08 |
| 37 | 5.01 | O 64% | 1.13 | 1.08 | 1.92 | 1.38 |
| 38 | 5.16 | O 53% | 0.96 | 1.60 | 1.83 | 1.46 |
| 39 | 5.56 | Li 63% | 5.44 | 1.96 | 4.54 | 3.98 |
| 40 | 5.73 | O 65% | 0.71 | 0.92 | 0.98 | 0.87 |
| 41 | 5.97 | O 50% | 0.85 | 1.03 | 1.13 | 1.00 |
| 42 | 6.20 | O 60% | 0.39 | 0.19 | 0.16 | 0.25 |
| 43 | 6.39 | O 35% | 1.25 | 1.64 | 1.23 | 1.37 |
| 44 | 6.52 | O 49% | 0.94 | 1.00 | 0.72 | 0.89 |
| 45 | 6.72 | O 49% | 0.76 | 1.02 | 1.00 | 0.93 |
| 46 | 6.84 | O 41% | 1.37 | 1.11 | 1.06 | 1.18 |
| 47 | 6.88 | O 43% | 0.30 | 2.34 | 2.09 | 1.58 |
| 48 | 7.08 | O 58% | 0.61 | 1.83 | 1.63 | 1.36 |
| 49 | 7.13 | O 59% | 0.85 | 0.69 | 0.89 | 0.81 |
| 50 | 7.20 | O 60% | 1.29 | 0.81 | 0.98 | 1.03 |
| 51 | 7.33 | O 68% | 0.89 | 0.35 | 0.30 | 0.51 |
| 52 | 7.47 | O 50% | 0.75 | 1.89 | 1.68 | 1.44 |
| 53 | 7.58 | O 68% | 0.85 | 0.51 | 0.73 | 0.70 |
| 54 | 7.63 | O 58% | 0.77 | 0.73 | 0.78 | 0.76 |
| 55 | 7.81 | O 49% | 1.87 | 0.83 | 1.37 | 1.36 |
| 56 | 7.85 | Li 45% | 1.48 | 0.88 | 1.86 | 1.40 |
| 57 | 7.99 | O 54% | 1.51 | 0.13 | 0.12 | 0.59 |
| 58 | 8.09 | O 49% | 0.09 | 1.18 | 0.88 | 0.72 |
| 59 | 8.38 | Li 73% | 4.86 | 0.55 | −0.79 | 1.54 |
| 60 | 8.47 | Li 69% | 0.64 | 0.98 | 1.89 | 1.17 |
| 61 | 8.62 | Li 54% | 1.60 | 1.51 | 1.00 | 1.37 |
| 62 | 8.72 | Li 64% | 0.34 | 1.47 | 0.80 | 0.87 |
| 63 | 8.81 | Li 54% | 0.65 | 1.15 | 0.46 | 0.75 |
| 64 | 9.06 | O 55% | 0.96 | 0.83 | 0.46 | 0.75 |
| 65 | 9.12 | Li 55% | 0.92 | 1.23 | 1.46 | 1.20 |
| 66 | 9.35 | Li 62% | 0.96 | 0.74 | −0.41 | 0.43 |
| 67 | 9.48 | Li 54% | 1.04 | 0.73 | 0.03 | 0.60 |
| 68 | 9.61 | O 73% | 0.03 | 0.54 | 0.82 | 0.46 |
| 69 | 9.75 | O 68% | 0.17 | 0.42 | 0.44 | 0.34 |
| 70 | 9.76 | Li 47% | 0.43 | 1.07 | 1.68 | 1.06 |
| 71 | 9.91 | O 65% | 0.11 | 0.61 | 0.51 | 0.41 |
| 72 | 10.12 | O 74% | 0.05 | 0.07 | −0.05 | 0.03 |
| 73 | 10.21 | O 73% | 0.90 | 0.02 | −0.02 | 0.30 |
| 74 | 10.37 | O 58% | 1.23 | 0.57 | −0.12 | 0.56 |
| 75 | 10.43 | O 48% | 1.23 | 1.09 | 0.70 | 1.01 |
| 76 | 10.57 | O 56% | 0.65 | 0.85 | 0.70 | 0.73 |
| 77 | 10.68 | O 61% | 0.23 | 0.92 | 0.62 | 0.59 |
| 78 | 10.74 | O 64% | 0.60 | 0.60 | 0.10 | 0.43 |
| 79 | 10.86 | O 71% | 0.09 | 0.26 | 0.21 | 0.18 |
| 80 | 10.92 | O 79% | −0.05 | 0.24 | 0.10 | 0.10 |
| 81 | 10.98 | O 63% | −0.06 | 0.85 | 0.85 | 0.55 |
| 82 | 11.05 | O 73% | 0.48 | 0.19 | −0.15 | 0.18 |
| 83 | 11.09 | O 77% | 0.07 | 0.24 | 0.19 | 0.17 |
| 84 | 11.14 | O 80% | 0.15 | 0.43 | 0.09 | 0.22 |
| 85 | 11.19 | O 76% | 0.16 | 0.23 | 0.04 | 0.14 |
| 86 | 11.27 | O 74% | 0.05 | 0.55 | 0.29 | 0.30 |
| 87 | 11.41 | O 83% | 0.11 | 0.25 | 0.15 | 0.17 |
| 88 | 11.54 | O 76% | 0.04 | 0.46 | 0.51 | 0.33 |
| 89 | 11.61 | O 83% | 0.19 | 0.46 | 0.64 | 0.43 |
| 90 | 11.62 | O 85% | 0.13 | 0.35 | 0.40 | 0.29 |
| 91 | 11.68 | O 86% | 0.23 | 0.44 | 0.45 | 0.37 |
| 92 | 11.72 | O 81% | 0.13 | 0.59 | 0.59 | 0.44 |
| 93 | 11.85 | O 75% | 0.14 | 0.66 | 0.79 | 0.53 |
| 94 | 11.94 | O 83% | 0.15 | 0.60 | 0.75 | 0.50 |
| 95 | 11.99 | O 78% | 0.26 | 0.44 | 0.65 | 0.45 |
| 96 | 12.12 | O 53% | 0.22 | 1.14 | 1.52 | 0.96 |
| 97 | 12.46 | O 48% | 0.16 | 1.84 | 1.63 | 1.21 |
| 98 | 12.58 | O 86% | 0.06 | 0.35 | 0.86 | 0.42 |
| 99 | 12.81 | O 76% | 0.18 | 0.66 | 0.95 | 0.60 |
| 100 | 13.06 | O 65% | 0.11 | 0.96 | 1.67 | 0.91 |
| 101 | 16.01 | O 56% | 0.52 | 0.57 | 0.34 | 0.48 |
| 102 | 16.13 | O 60% | 0.52 | 0.27 | 0.13 | 0.31 |
| 103 | 16.28 | O 57% | 0.53 | 0.27 | 0.23 | 0.34 |
| 104 | 16.70 | O 60% | 0.43 | 0.08 | −0.03 | 0.16 |
| 105 | 21.82 | O 83% | 0.60 | 0.34 | 0.24 | 0.39 |
| 106 | 22.81 | O 82% | 0.21 | 0.17 | 0.19 | 0.19 |
| 107 | 23.34 | O 82% | 0.33 | 0.14 | 0.12 | 0.20 |
| 108 | 23.95 | O 81% | 0.15 | 0.08 | 0.20 | 0.15 |
| 109 | 25.30 | O 80% | 0.31 | 0.18 | 0.12 | 0.20 |
| 110 | 25.49 | O 80% | 0.44 | 0.29 | 0.18 | 0.30 |
| 111 | 26.02 | O 81% | 0.18 | 0.02 | 0.21 | 0.14 |
| 112 | 26.53 | O 89% | 0.20 | 0.05 | 0.32 | 0.19 |
| 113 | 27.09 | O 79% | 0.20 | 0.21 | 0.26 | 0.22 |
| 114 | 27.22 | O 77% | 0.23 | 0.17 | 0.30 | 0.24 |
| 115 | 27.53 | O 78% | 0.16 | 0.20 | 0.28 | 0.21 |
| 116 | 27.55 | O 75% | 0.25 | 0.29 | 0.18 | 0.24 |
| 117 | 27.82 | O 83% | 0.15 | 0.13 | 0.22 | 0.17 |
| 118 | 27.95 | O 87% | 0.12 | 0.16 | 0.17 | 0.15 |
| 119 | 28.01 | O 76% | 0.18 | 0.17 | 0.19 | 0.18 |
| 120 | 28.53 | O 76% | 0.08 | 0.17 | 0.12 | 0.12 |
| 121 | 28.82 | O 74% | 0.17 | 0.17 | 0.23 | 0.19 |
| 122 | 28.84 | O 71% | 0.10 | 0.20 | 0.21 | 0.17 |
| 123 | 29.03 | O 72% | 0.23 | 0.10 | 0.13 | 0.15 |
| 124 | 29.15 | O 69% | 0.12 | 0.06 | 0.10 | 0.09 |
| 125 | 29.26 | O 69% | 0.03 | 0.21 | 0.21 | 0.15 |
| 126 | 29.51 | O 67% | 0.14 | 0.12 | 0.06 | 0.11 |
| 127 | 29.56 | O 71% | 0.19 | 0.30 | 0.25 | 0.25 |
| 128 | 29.83 | O 70% | 0.17 | 0.23 | 0.20 | 0.20 |
| 129 | 30.04 | O 70% | 0.13 | 0.25 | 0.20 | 0.19 |
| 130 | 30.09 | O 69% | 0.17 | 0.24 | 0.22 | 0.21 |
| 131 | 30.39 | O 71% | 0.15 | 0.22 | 0.26 | 0.21 |
| 132 | 30.63 | O 71% | 0.17 | 0.21 | 0.26 | 0.21 |

Over the whole mesh, with the branches numbered by frequency at each wave vector:

| Branch | Range (THz) | Mean γ | Its standard deviation | Heat capacity at 300 K (k) | Mostly |
| --- | --- | --- | --- | --- | --- |
| 1 | 0.27 to 1.35 | 1.75 | 0.97 | 0.997 | O 39% |
| 2 | 0.33 to 1.61 | 0.81 | 0.76 | 0.996 | O 48% |
| 3 | 0.47 to 1.84 | 0.87 | 0.59 | 0.995 | O 49% |
| 4 | 1.43 to 1.93 | 0.85 | 0.59 | 0.994 | O 52% |
| 5 | 1.60 to 2.04 | 0.87 | 0.47 | 0.993 | O 54% |
| 6 | 1.69 to 2.10 | 0.95 | 0.50 | 0.992 | O 56% |
| 7 | 1.82 to 2.20 | 0.96 | 0.43 | 0.991 | O 57% |
| 8 | 1.94 to 2.28 | 0.99 | 0.43 | 0.990 | O 58% |
| 9 | 2.04 to 2.36 | 0.98 | 0.40 | 0.989 | O 59% |
| 10 | 2.20 to 2.44 | 1.03 | 0.37 | 0.988 | O 60% |
| 11 | 2.32 to 2.53 | 1.08 | 0.36 | 0.987 | O 60% |
| 12 | 2.43 to 2.63 | 1.20 | 0.36 | 0.986 | O 61% |
| 13 | 2.57 to 2.73 | 1.16 | 0.30 | 0.985 | O 63% |
| 14 | 2.64 to 2.82 | 1.02 | 0.29 | 0.984 | O 65% |
| 15 | 2.74 to 2.92 | 1.12 | 0.33 | 0.983 | O 66% |
| 16 | 2.82 to 2.99 | 1.25 | 0.29 | 0.982 | O 65% |
| 17 | 2.89 to 3.13 | 1.13 | 0.30 | 0.981 | O 66% |
| 18 | 2.96 to 3.21 | 1.19 | 0.29 | 0.980 | O 66% |
| 19 | 3.02 to 3.26 | 1.11 | 0.24 | 0.979 | O 64% |
| 20 | 3.10 to 3.34 | 1.23 | 0.24 | 0.978 | O 64% |
| 21 | 3.20 to 3.41 | 1.27 | 0.24 | 0.977 | O 63% |
| 22 | 3.30 to 3.51 | 1.24 | 0.22 | 0.976 | O 64% |
| 23 | 3.37 to 3.56 | 1.31 | 0.23 | 0.975 | O 66% |
| 24 | 3.47 to 3.67 | 1.26 | 0.22 | 0.973 | O 66% |
| 25 | 3.57 to 3.75 | 1.36 | 0.20 | 0.972 | O 67% |
| 26 | 3.66 to 3.87 | 1.46 | 0.21 | 0.970 | O 67% |
| 27 | 3.75 to 4.00 | 1.33 | 0.19 | 0.969 | O 66% |
| 28 | 3.86 to 4.08 | 1.13 | 0.25 | 0.967 | O 66% |
| 29 | 3.94 to 4.19 | 1.08 | 0.21 | 0.965 | O 67% |
| 30 | 4.08 to 4.29 | 1.20 | 0.21 | 0.963 | O 66% |
| 31 | 4.20 to 4.40 | 1.16 | 0.18 | 0.961 | O 64% |
| 32 | 4.34 to 4.55 | 1.24 | 0.19 | 0.959 | O 61% |
| 33 | 4.48 to 4.66 | 1.11 | 0.16 | 0.956 | O 65% |
| 34 | 4.57 to 4.81 | 1.26 | 0.16 | 0.954 | O 64% |
| 35 | 4.71 to 4.98 | 1.20 | 0.20 | 0.952 | O 72% |
| 36 | 4.84 to 5.08 | 1.19 | 0.29 | 0.949 | O 70% |
| 37 | 4.99 to 5.22 | 1.48 | 0.32 | 0.946 | O 62% |
| 38 | 5.06 to 5.35 | 1.45 | 0.26 | 0.944 | O 64% |
| 39 | 5.43 to 5.65 | 2.15 | 0.91 | 0.937 | O 46% |
| 40 | 5.56 to 5.84 | 2.44 | 0.82 | 0.934 | O 45% |
| 41 | 5.98 to 6.21 | 0.93 | 0.22 | 0.925 | O 49% |
| 42 | 6.13 to 6.38 | 0.82 | 0.24 | 0.921 | O 48% |
| 43 | 6.29 to 6.50 | 1.04 | 0.41 | 0.917 | O 47% |
| 44 | 6.39 to 6.59 | 0.91 | 0.30 | 0.914 | O 52% |
| 45 | 6.47 to 6.74 | 0.82 | 0.23 | 0.911 | O 55% |
| 46 | 6.58 to 6.84 | 0.87 | 0.27 | 0.909 | O 56% |
| 47 | 6.62 to 6.96 | 0.83 | 0.36 | 0.906 | O 55% |
| 48 | 6.78 to 7.08 | 1.15 | 0.43 | 0.904 | O 53% |
| 49 | 6.88 to 7.14 | 1.22 | 0.43 | 0.901 | O 52% |
| 50 | 7.04 to 7.23 | 1.11 | 0.32 | 0.898 | O 54% |
| 51 | 7.14 to 7.33 | 1.06 | 0.31 | 0.895 | O 55% |
| 52 | 7.24 to 7.48 | 1.16 | 0.30 | 0.893 | O 56% |
| 53 | 7.38 to 7.58 | 0.92 | 0.18 | 0.889 | O 62% |
| 54 | 7.52 to 7.68 | 0.96 | 0.18 | 0.885 | O 60% |
| 55 | 7.63 to 7.91 | 1.31 | 0.40 | 0.881 | O 51% |
| 56 | 7.86 to 8.07 | 1.56 | 0.44 | 0.876 | O 43% |
| 57 | 7.97 to 8.13 | 1.05 | 0.33 | 0.873 | O 50% |
| 58 | 8.08 to 8.34 | 0.92 | 0.26 | 0.868 | O 49% |
| 59 | 8.34 to 8.50 | 1.20 | 0.14 | 0.862 | Li 64% |
| 60 | 8.45 to 8.64 | 1.12 | 0.20 | 0.857 | Li 64% |
| 61 | 8.59 to 8.77 | 1.24 | 0.25 | 0.854 | Li 61% |
| 62 | 8.73 to 8.91 | 1.12 | 0.29 | 0.850 | Li 55% |
| 63 | 8.81 to 9.06 | 1.02 | 0.29 | 0.845 | Li 51% |
| 64 | 8.92 to 9.16 | 0.75 | 0.23 | 0.842 | Li 51% |
| 65 | 9.05 to 9.30 | 0.72 | 0.28 | 0.838 | Li 55% |
| 66 | 9.26 to 9.47 | 0.51 | 0.17 | 0.832 | Li 58% |
| 67 | 9.42 to 9.64 | 0.55 | 0.18 | 0.826 | O 49% |
| 68 | 9.62 to 9.76 | 0.35 | 0.17 | 0.821 | O 70% |
| 69 | 9.74 to 9.84 | 0.38 | 0.23 | 0.819 | O 71% |
| 70 | 9.77 to 9.94 | 0.52 | 0.26 | 0.816 | O 65% |
| 71 | 9.86 to 10.06 | 0.78 | 0.28 | 0.812 | O 52% |
| 72 | 10.05 to 10.21 | 0.31 | 0.14 | 0.807 | O 65% |
| 73 | 10.16 to 10.42 | 0.80 | 0.21 | 0.802 | O 51% |
| 74 | 10.36 to 10.54 | 0.71 | 0.17 | 0.796 | O 57% |
| 75 | 10.43 to 10.63 | 0.48 | 0.22 | 0.793 | O 62% |
| 76 | 10.57 to 10.72 | 0.39 | 0.18 | 0.790 | O 65% |
| 77 | 10.67 to 10.79 | 0.46 | 0.12 | 0.787 | O 64% |
| 78 | 10.75 to 10.88 | 0.32 | 0.11 | 0.784 | O 69% |
| 79 | 10.80 to 10.98 | 0.23 | 0.11 | 0.782 | O 72% |
| 80 | 10.87 to 11.01 | 0.21 | 0.10 | 0.780 | O 73% |
| 81 | 10.93 to 11.05 | 0.19 | 0.11 | 0.778 | O 74% |
| 82 | 10.98 to 11.11 | 0.22 | 0.11 | 0.776 | O 73% |
| 83 | 11.06 to 11.20 | 0.24 | 0.08 | 0.773 | O 75% |
| 84 | 11.13 to 11.26 | 0.25 | 0.08 | 0.771 | O 75% |
| 85 | 11.17 to 11.31 | 0.25 | 0.08 | 0.768 | O 77% |
| 86 | 11.28 to 11.38 | 0.25 | 0.06 | 0.766 | O 77% |
| 87 | 11.33 to 11.48 | 0.27 | 0.08 | 0.763 | O 78% |
| 88 | 11.39 to 11.57 | 0.25 | 0.06 | 0.760 | O 79% |
| 89 | 11.43 to 11.62 | 0.32 | 0.06 | 0.758 | O 79% |
| 90 | 11.52 to 11.69 | 0.39 | 0.06 | 0.755 | O 79% |
| 91 | 11.63 to 11.76 | 0.42 | 0.07 | 0.753 | O 78% |
| 92 | 11.70 to 11.81 | 0.47 | 0.08 | 0.751 | O 77% |
| 93 | 11.79 to 11.94 | 0.46 | 0.08 | 0.747 | O 79% |
| 94 | 11.89 to 12.03 | 0.49 | 0.10 | 0.744 | O 79% |
| 95 | 11.96 to 12.11 | 0.56 | 0.12 | 0.741 | O 76% |
| 96 | 12.08 to 12.31 | 0.87 | 0.15 | 0.736 | O 64% |
| 97 | 12.39 to 12.61 | 1.01 | 0.16 | 0.724 | O 54% |
| 98 | 12.53 to 12.68 | 0.69 | 0.14 | 0.721 | O 73% |
| 99 | 12.76 to 12.93 | 0.64 | 0.07 | 0.713 | O 75% |
| 100 | 12.88 to 13.11 | 0.87 | 0.07 | 0.706 | O 69% |
| 101 | 16.00 to 16.06 | 0.43 | 0.04 | 0.594 | O 57% |
| 102 | 16.06 to 16.13 | 0.38 | 0.04 | 0.591 | O 58% |
| 103 | 16.24 to 16.33 | 0.32 | 0.01 | 0.584 | O 58% |
| 104 | 16.68 to 16.71 | 0.15 | 0.00 | 0.570 | O 60% |
| 105 | 21.84 to 22.60 | 0.34 | 0.03 | 0.381 | O 84% |
| 106 | 22.60 to 23.10 | 0.23 | 0.03 | 0.365 | O 82% |
| 107 | 23.11 to 24.14 | 0.18 | 0.03 | 0.345 | O 81% |
| 108 | 23.95 to 25.23 | 0.15 | 0.03 | 0.320 | O 79% |
| 109 | 25.25 to 25.54 | 0.23 | 0.02 | 0.296 | O 81% |
| 110 | 25.45 to 25.80 | 0.28 | 0.03 | 0.290 | O 79% |
| 111 | 26.03 to 26.25 | 0.16 | 0.01 | 0.277 | O 82% |
| 112 | 26.50 to 26.60 | 0.19 | 0.00 | 0.266 | O 87% |
| 113 | 27.11 to 27.33 | 0.19 | 0.01 | 0.250 | O 81% |
| 114 | 27.23 to 27.55 | 0.24 | 0.01 | 0.246 | O 76% |
| 115 | 27.41 to 27.72 | 0.21 | 0.02 | 0.242 | O 79% |
| 116 | 27.58 to 27.83 | 0.20 | 0.02 | 0.239 | O 79% |
| 117 | 27.79 to 27.92 | 0.17 | 0.02 | 0.236 | O 83% |
| 118 | 27.88 to 28.03 | 0.17 | 0.01 | 0.234 | O 83% |
| 119 | 27.99 to 28.25 | 0.20 | 0.01 | 0.232 | O 77% |
| 120 | 28.40 to 28.58 | 0.20 | 0.04 | 0.222 | O 74% |
| 121 | 28.57 to 28.81 | 0.17 | 0.04 | 0.219 | O 74% |
| 122 | 28.74 to 28.96 | 0.12 | 0.01 | 0.215 | O 72% |
| 123 | 28.98 to 29.15 | 0.12 | 0.01 | 0.211 | O 70% |
| 124 | 29.09 to 29.32 | 0.13 | 0.02 | 0.208 | O 69% |
| 125 | 29.26 to 29.48 | 0.14 | 0.02 | 0.204 | O 69% |
| 126 | 29.37 to 29.67 | 0.16 | 0.02 | 0.202 | O 69% |
| 127 | 29.58 to 29.81 | 0.20 | 0.02 | 0.198 | O 70% |
| 128 | 29.72 to 29.98 | 0.21 | 0.02 | 0.196 | O 70% |
| 129 | 29.90 to 30.21 | 0.21 | 0.01 | 0.193 | O 70% |
| 130 | 29.99 to 30.43 | 0.20 | 0.01 | 0.189 | O 70% |
| 131 | 30.40 to 30.66 | 0.20 | 0.01 | 0.183 | O 71% |
| 132 | 30.56 to 30.86 | 0.21 | 0.01 | 0.180 | O 71% |

#### Expansion to first order

Warming at a fixed cell builds up a thermal pressure, positive in compression, whose slope with temperature is Σ c·γᵢ/V over the modes, where c is a mode's heat capacity. Letting the cell yield turns that into α = S·Σ c·γ/V. At 300 K, Cv = 2.2112 k per atom and V = 12.571 Å³ per atom, so Cv/V = 2.4286 MPa/K.

| Direction | γ, weighted by heat capacity | Thermal pressure's slope (MPa/K) | α (10⁻⁶/K) |
| --- | --- | --- | --- |
| xx | 1.172 | 2.846 | 50.42 |
| yy | 0.737 | 1.790 | 4.24 |
| zz | 0.707 | 1.716 | 4.33 |
| yz | 0.155 | 0.376 | 16.96 |
| xz | −0.021 | −0.050 | 5.31 |
| xy | −0.326 | −0.792 | −46.58 |

The first three add up to a volume coefficient of 59.0×10⁻⁶/K, and the shears are engineering strains. The tensor's principal values are −10.7, 9.5, 60.1×10⁻⁶/K. Zero-point motion alone swells the static cell by 1.23% in volume. The heat capacity at constant pressure adds T·V·α·C·α, which is 0.0550 k per atom at 300 K.

| T (K) | γ = αBV/Cv | α along a (10⁻⁶/K) | along b | along c | α volume | Volume over the static one (%) | Cp (J/(K mol of atoms)) |
| --- | --- | --- | --- | --- | --- | --- | --- |
| 30 | 0.935 | 16.90 | −8.85 | −2.63 | 6.09 | 1.236 | 1.656 |
| 40 | 0.983 | 22.51 | −10.39 | −2.44 | 10.70 | 1.245 | 2.768 |
| 50 | 1.012 | 26.94 | −11.05 | −1.83 | 15.36 | 1.258 | 3.865 |
| 75 | 1.024 | 34.71 | −10.97 | 0.23 | 25.93 | 1.310 | 6.464 |
| 100 | 0.994 | 39.65 | −10.04 | 2.16 | 34.39 | 1.385 | 8.852 |
| 125 | 0.959 | 42.91 | −9.03 | 3.72 | 40.85 | 1.480 | 10.927 |
| 150 | 0.928 | 45.13 | −8.13 | 4.93 | 45.72 | 1.588 | 12.663 |
| 200 | 0.880 | 47.86 | −6.72 | 6.63 | 52.26 | 1.835 | 15.334 |
| 250 | 0.843 | 49.42 | −5.73 | 7.72 | 56.31 | 2.107 | 17.307 |
| 300 | 0.814 | 50.40 | −5.00 | 8.47 | 58.99 | 2.396 | 18.843 |
| 350 | 0.792 | 51.08 | −4.45 | 9.00 | 60.88 | 2.696 | 20.068 |
| 400 | 0.774 | 51.56 | −4.03 | 9.40 | 62.26 | 3.004 | 21.058 |
| 450 | 0.761 | 51.92 | −3.71 | 9.70 | 63.29 | 3.318 | 21.866 |
| 500 | 0.750 | 52.19 | −3.45 | 9.93 | 64.08 | 3.636 | 22.533 |

Under 30 K the mesh is too coarse for the few modes that count. By 600 K the strain from warming has passed 1.7% in the mean or 3% in one direction, and a theory of first order gives no value.

#### The quasi-harmonic approximation over volume

At each of these volumes the cell's shape and the atoms were relaxed in the static potential, and the phonons were calculated again. Energies are in meV per atom, the static one being measured from the static minimum.

| Change (%) | Volume (Å³/atom) | Static energy | Static pressure (GPa) | Lowest mode (THz) | Mean (THz) | Phonons' free energy at 0 K | 300 K | 600 K | 900 K | In the fit |
| --- | --- | --- | --- | --- | --- | --- | --- | --- | --- | --- |
| −3.5 | 12.131 | 1.69 | 1.262 | 0.29 | 11.939 | 74.06 | 43.04 | −45.69 | −170.25 | yes |
| −2.0 | 12.319 | 0.54 | 0.696 | 0.28 | 11.860 | 73.57 | 42.10 | −47.35 | −172.68 | yes |
| −1.0 | 12.445 | 0.13 | 0.341 | 0.28 | 11.808 | 73.25 | 41.50 | −48.44 | −174.26 | yes |
| 0.0 | 12.571 | 0.00 | 0.000 | 0.28 | 11.756 | 72.93 | 40.89 | −49.52 | −175.84 | yes |
| 1.0 | 12.697 | 0.13 | −0.330 | 0.27 | 11.704 | 72.61 | 40.25 | −50.65 | −177.50 | yes |
| 2.0 | 12.822 | 0.51 | −0.649 | 0.26 | 11.652 | 72.28 | 39.61 | −51.80 | −179.19 | yes |
| 3.5 | 13.011 | 1.55 | −1.106 | 0.26 | 11.571 | 71.78 | 38.51 | −53.81 | −182.13 | yes |
| 5.0 | 13.199 | 3.10 | −1.522 | 0.24 | 11.490 | 71.28 | 37.32 | −55.99 | −185.35 | yes |
| 7.0 | 13.451 | 5.89 | −2.015 | 0.22 | 11.404 | 70.74 | 36.21 | −58.01 | −188.31 | no |
| 9.5 | 13.765 | 10.30 | −2.500 | 0.22 | 11.324 | 70.25 | 35.06 | −60.12 | −191.42 | no |

Modes that are imaginary or under 0.1 THz are left out of the sums, and take their entropy with them. So the fit uses the longest run of volumes round the static one in which a real lowest mode keeps a third of its frequency, the share that is left out changes by under 0.05%, the cell relaxed, and the results lie on smooth curves.

The static energy is fitted by a third-order Birch–Murnaghan curve, which gives the calculated pressures within 0.01 GPa, and the phonons' free energy by a parabola, which misses it at 300 K by at most 0.050 meV per atom. Their sum F is least at the equilibrium volume. There B = V·∂²F/∂V², α = (∂s/∂V)/B with s the entropy, and Cp = Cv + T·V·B·α².

| T (K) | Volume (Å³/atom) | B (GPa) | α volume (10⁻⁶/K) | The same to first order | Cp (J/(K mol of atoms)) |
| --- | --- | --- | --- | --- | --- |
| 0 | 12.7303 | 32.2 | 0.0 | 0.0 | 0.000 |
| 50 | 12.7357 | 31.9 | 21.3 | 15.4 | 3.934 |
| 75 | 12.7445 | 31.6 | 33.7 | 25.9 | 6.549 |
| 100 | 12.7570 | 31.3 | 44.0 | 34.4 | 8.938 |
| 125 | 12.7723 | 30.9 | 52.2 | 40.9 | 11.008 |
| 150 | 12.7902 | 30.4 | 59.0 | 45.7 | 12.739 |
| 200 | 12.8316 | 29.5 | 69.6 | 52.3 | 15.404 |
| 250 | 12.8791 | 28.6 | 78.2 | 56.3 | 17.390 |
| 300 | 12.9320 | 27.6 | 86.1 | 59.0 | 18.959 |
| 350 | 12.9902 | 26.6 | 93.7 | 60.9 | 20.243 |
| 400 | 13.0541 | 25.5 | 101.7 | 62.3 | 21.321 |
| 450 | 13.1233 | 24.4 | 110.3 | 63.3 | 22.253 |

By 500 K the least free energy has left the volumes in the fit, and no value is given.

#### Error bars

The first-order calculation was repeated with a supercell of 1452 atoms, a mesh of 6×6×4 and strains of ±1.0%. Its lowest mode is 0.37 THz. At 300 K the two runs give the following.

| Run | α along a (10⁻⁶/K) | along b | along c | α volume | γ = αBV/Cv | Static B (GPa) | Cp (J/(K mol of atoms)) | Entropy (J/(K mol of atoms)) |
| --- | --- | --- | --- | --- | --- | --- | --- | --- |
| Main | 50.40 | −5.00 | 8.47 | 58.99 | 0.81 | 33.52 | 18.84 | 21.33 |
| Repeated | 44.94 | −4.18 | 8.69 | 56.72 | 0.78 | 33.51 | 18.79 | 21.33 |

The fit over volume was repeated without an outer volume.

| Fit | B (GPa) | α volume (10⁻⁶/K) |
| --- | --- | --- |
| All volumes | 27.60 | 86.05 |
| Without the smallest | 26.28 | 91.96 |
| Without the largest | 28.83 | 77.85 |

| Value | Source | Arithmetic | Change |
| --- | --- | --- | --- |
| Volume expansion, first order (10⁻⁶/K) | supercell, mesh and strain | 56.72 − 58.99 | −2.27 |
| Volume expansion, first order (10⁻⁶/K) | the two theories | 86.05 − 58.99 | 27.06 |
| Volume expansion, quasi-harmonic over volume (10⁻⁶/K) | the two theories | 58.99 − 86.05 | −27.06 |
| Volume expansion, quasi-harmonic over volume (10⁻⁶/K) | the fit's range | 77.85 − 86.05 | −8.20 |
| Grüneisen parameter, αBV/Cv | supercell, mesh and strain | 0.78 − 0.81 | −0.03 |
| Grüneisen parameter, αBV/Cv | the two theories | 27.06 × 0.0138, which is BV/Cv in 10⁶ K | 0.37 |
| Cp (J/(K mol of atoms)) | supercell, mesh and strain | 18.79 − 18.84 | −0.05 |
| Cp (J/(K mol of atoms)) | the expansion's bar | 2 × 27.16/80.36 × 0.46, which is Cp − Cv; 80.36 is the sum of the principal expansions without their signs | 0.31 |
| Vibrational entropy (J/(K mol of atoms)) | supercell, mesh and strain | 21.33 − 21.33 | 0.00 |
| Static bulk modulus (GPa) | supercell, mesh and strain | 33.51 − 33.52 | −0.01 |
| Bulk modulus, quasi-harmonic over volume (GPa) | the fit's range | 26.28 − 27.60 | −1.32 |

A value's bar is the root of the sum of the squares of its changes, and at least one in the last place that is printed.

### Ordering F1-1

The ordering (P1, 44 atoms) was taken from DFT and relaxed again in the learned potential, since phonons need a structure at rest in the forces that are used. Its volume went from 12.282 to 12.578 Å³ per atom, a change of 2.4%, and the furthest that an atom moved within the cell was 0.148 Å. The conventional cell is then a = 8.035, b = 8.006 and c = 10.041 Å, with α = 77.0°, β = 78.1° and γ = 62.3°.

The force constants come from moving each of the 44 atoms of the primitive cell by ±0.02 Å along three axes, in a supercell of 3476 atoms whose shortest repeat is 37.2 Å. On a mesh of 8×8×6 wave vectors, which avoids Γ, the frequencies reach 30.86 THz and average 11.77 THz. The lowest is 0.26 THz, so none is imaginary.

The mesh's modes are spread as follows, per atom of the crystal. Each mode is divided among the elements by their shares of its kinetic energy.

| Frequency (THz) | All | Li | O | Na | Cr | Cu |
| --- | --- | --- | --- | --- | --- | --- |
| 0.00 to 1.03 | 0.0091 | 0.0004 | 0.0042 | 0.0002 | 0.0037 | 0.0006 |
| 1.03 to 2.06 | 0.1418 | 0.0046 | 0.0720 | 0.0030 | 0.0436 | 0.0186 |
| 2.06 to 3.09 | 0.2448 | 0.0053 | 0.1501 | 0.0055 | 0.0702 | 0.0137 |
| 3.09 to 4.11 | 0.2612 | 0.0064 | 0.1742 | 0.0092 | 0.0617 | 0.0099 |
| 4.11 to 5.14 | 0.1643 | 0.0086 | 0.1150 | 0.0111 | 0.0256 | 0.0039 |
| 5.14 to 6.17 | 0.1094 | 0.0259 | 0.0570 | 0.0044 | 0.0154 | 0.0066 |
| 6.17 to 7.20 | 0.2111 | 0.0652 | 0.0993 | 0.0171 | 0.0229 | 0.0066 |
| 7.20 to 8.23 | 0.1765 | 0.0411 | 0.1039 | 0.0104 | 0.0179 | 0.0032 |
| 8.23 to 9.26 | 0.1191 | 0.0717 | 0.0344 | 0.0041 | 0.0076 | 0.0012 |
| 9.26 to 10.29 | 0.2317 | 0.0898 | 0.1233 | 0.0010 | 0.0166 | 0.0010 |
| 10.29 to 11.32 | 0.2637 | 0.0385 | 0.1863 | 0.0006 | 0.0380 | 0.0003 |
| 11.32 to 12.34 | 0.2376 | 0.0209 | 0.1850 | 0.0014 | 0.0298 | 0.0005 |
| 12.34 to 13.37 | 0.1025 | 0.0273 | 0.0658 | 0.0001 | 0.0074 | 0.0019 |
| 15.43 to 16.46 | 0.0455 | 0.0004 | 0.0270 | 0.0000 | 0.0181 | 0.0001 |
| 16.46 to 17.49 | 0.0455 | 0.0007 | 0.0271 | 0.0000 | 0.0176 | 0.0000 |
| 21.60 to 22.63 | 0.0244 | 0.0003 | 0.0200 | 0.0000 | 0.0040 | 0.0001 |
| 22.63 to 23.66 | 0.0389 | 0.0005 | 0.0315 | 0.0000 | 0.0069 | 0.0000 |
| 23.66 to 24.69 | 0.0421 | 0.0004 | 0.0333 | 0.0000 | 0.0084 | 0.0000 |
| 24.69 to 25.72 | 0.0309 | 0.0001 | 0.0246 | 0.0000 | 0.0061 | 0.0000 |
| 25.72 to 26.74 | 0.0455 | 0.0001 | 0.0379 | 0.0000 | 0.0075 | 0.0000 |
| 26.74 to 27.77 | 0.0685 | 0.0001 | 0.0559 | 0.0000 | 0.0125 | 0.0000 |
| 27.77 to 28.80 | 0.1366 | 0.0003 | 0.1063 | 0.0000 | 0.0300 | 0.0000 |
| 28.80 to 29.83 | 0.1394 | 0.0002 | 0.0977 | 0.0000 | 0.0415 | 0.0000 |
| 29.83 to 30.86 | 0.1100 | 0.0001 | 0.0775 | 0.0000 | 0.0324 | 0.0000 |

#### Heat capacity and entropy

With x = hν/kT, a mode adds k·x²eˣ/(eˣ − 1)² to the heat capacity, k[x/(eˣ − 1) − ln(1 − e⁻ˣ)] to the entropy, and hν/2 + kT ln(1 − e⁻ˣ) to the free energy. These are averaged over the mesh, and given per atom. The mean square frequency is 219.59 THz², which corresponds to a Debye temperature of (h/k)·√(5⟨ν²⟩/3) = 918 K.

| T (K) | Free energy (meV) | Energy (meV) | Entropy (k) | Cv (k) | Cv (J/(g K)) |
| --- | --- | --- | --- | --- | --- |
| 0 | 73.03 | 73.03 | 0.0000 | 0.0000 | 0.0000 |
| 30 | 72.97 | 73.18 | 0.0791 | 0.1977 | 0.0729 |
| 40 | 72.87 | 73.40 | 0.1540 | 0.3299 | 0.1217 |
| 50 | 72.70 | 73.74 | 0.2417 | 0.4601 | 0.1697 |
| 75 | 71.92 | 75.07 | 0.4874 | 0.7689 | 0.2835 |
| 100 | 70.59 | 77.04 | 0.7481 | 1.0519 | 0.3879 |
| 125 | 68.70 | 79.58 | 1.0099 | 1.2969 | 0.4782 |
| 150 | 66.25 | 82.60 | 1.2650 | 1.5008 | 0.5534 |
| 200 | 59.75 | 89.77 | 1.7419 | 1.8112 | 0.6679 |
| 250 | 51.30 | 98.08 | 2.1715 | 2.0371 | 0.7512 |
| 300 | 41.10 | 107.25 | 2.5589 | 2.2101 | 0.8150 |
| 350 | 29.30 | 117.08 | 2.9101 | 2.3457 | 0.8650 |
| 400 | 16.07 | 127.42 | 3.2306 | 2.4529 | 0.9045 |
| 450 | 1.50 | 138.18 | 3.5247 | 2.5382 | 0.9359 |
| 500 | −14.27 | 149.27 | 3.7957 | 2.6066 | 0.9612 |
| 600 | −49.12 | 172.20 | 4.2805 | 2.7070 | 0.9982 |
| 700 | −87.87 | 195.83 | 4.7032 | 2.7748 | 1.0232 |
| 800 | −130.04 | 219.96 | 5.0770 | 2.8223 | 1.0407 |
| 900 | −175.26 | 244.44 | 5.4115 | 2.8566 | 1.0533 |
| 1000 | −223.21 | 269.17 | 5.7138 | 2.8820 | 1.0627 |

#### Stiffness

The cell was strained by ±0.6% in each of the six Voigt directions, with shears as engineering strains, and its atoms were relaxed each time. x, y and z are the Cartesian axes in which the conventional cell's unit vectors are a = (−0.464, −0.886, 0.000), b = (−1.000, 0.000, 0.000), c = (−0.225, −0.115, −0.968). Stresses are in GPa, and positive in tension.

| Strain | xx | yy | zz | yz | xz | xy | Energy (meV/atom) | Largest shift (Å) |
| --- | --- | --- | --- | --- | --- | --- | --- | --- |
| +xx | 0.340 | 0.136 | 0.118 | −0.010 | −0.033 | 0.018 | 0.080 | 0.023 |
| −xx | −0.351 | −0.142 | −0.120 | 0.012 | 0.035 | −0.021 | 0.082 | 0.023 |
| +yy | 0.136 | 0.313 | 0.109 | 0.005 | −0.020 | −0.047 | 0.074 | 0.035 |
| −yy | −0.142 | −0.317 | −0.111 | −0.009 | 0.020 | 0.054 | 0.074 | 0.039 |
| +zz | 0.118 | 0.107 | 0.438 | 0.034 | 0.027 | −0.030 | 0.103 | 0.027 |
| −zz | −0.121 | −0.112 | −0.451 | −0.037 | −0.030 | 0.030 | 0.106 | 0.027 |
| +yz | −0.013 | 0.004 | 0.033 | 0.139 | −0.014 | −0.004 | 0.033 | 0.018 |
| −yz | 0.009 | −0.008 | −0.038 | −0.139 | 0.014 | 0.005 | 0.033 | 0.018 |
| +xz | −0.036 | −0.021 | 0.028 | −0.013 | 0.132 | −0.010 | 0.031 | 0.010 |
| −xz | 0.033 | 0.020 | −0.030 | 0.014 | −0.131 | 0.009 | 0.031 | 0.010 |
| +xy | 0.018 | −0.051 | −0.031 | −0.005 | −0.009 | 0.110 | 0.026 | 0.019 |
| −xy | −0.021 | 0.050 | 0.029 | 0.004 | 0.010 | −0.110 | 0.026 | 0.019 |

Each column of the stiffness is the difference between two such stresses over 0.012. So C₁₁ = (0.340 − (−0.351))/0.012 = 57.6 GPa. Making the matrix symmetric and giving it the relaxed structure's symmetry changes no entry by more than 0.1 GPa.

| C (GPa) | xx | yy | zz | yz | xz | xy |
| --- | --- | --- | --- | --- | --- | --- |
| xx | 57.6 | 23.2 | 19.9 | −1.8 | −5.7 | 3.3 |
| yy | 23.2 | 52.5 | 18.3 | 1.1 | −3.4 | −8.4 |
| zz | 19.9 | 18.3 | 74.1 | 5.9 | 4.8 | −5.0 |
| yz | −1.8 | 1.1 | 5.9 | 23.2 | −2.3 | −0.7 |
| xz | −5.7 | −3.4 | 4.8 | −2.3 | 22.0 | −1.6 |
| xy | 3.3 | −8.4 | −5.0 | −0.7 | −1.6 | 18.3 |

Its least eigenvalue is 13.8 GPa, so it resists every strain. Its inverse is the compliance S, and one over the sum of S's upper left nine entries is the static bulk modulus under even pressure, 32.6 GPa.

#### Grüneisen parameters

The force constants were calculated again in each of the twelve strained cells. A mode with eigenvector e and angular frequency ω then has γᵢ = −⟨e|∂D/∂εᵢ|e⟩/(2ω²) = −∂ln ω/∂εᵢ, where D is the dynamical matrix, and its volume parameter is the mean of γ along x, y and z. The optical modes at Γ are these. Modes within 0.005 THz share their mean. No separate long-range electric term is added to the phonons, so the splitting of longitudinal from transverse optical modes is missing at Γ and rough near it.

| Mode | THz | Mostly | γ xx | γ yy | γ zz | γ volume |
| --- | --- | --- | --- | --- | --- | --- |
| 4 | 1.43 | O 55% | 2.79 | −5.75 | 0.57 | −0.80 |
| 5 | 1.58 | O 54% | −0.45 | 1.02 | 1.05 | 0.54 |
| 6 | 1.72 | O 62% | −0.11 | 0.50 | −0.66 | −0.09 |
| 7 | 1.84 | O 58% | −0.05 | −0.18 | 0.29 | 0.02 |
| 8 | 1.93 | O 38% | −0.92 | −1.13 | −0.15 | −0.73 |
| 9 | 2.05 | O 56% | 0.29 | −0.47 | 0.59 | 0.13 |
| 10 | 2.29 | O 65% | 0.78 | 0.29 | 1.62 | 0.90 |
| 11 | 2.40 | O 59% | 1.54 | 1.06 | 1.83 | 1.48 |
| 12 | 2.52 | O 60% | 1.62 | 2.16 | −0.18 | 1.20 |
| 13 | 2.57 | O 57% | 1.18 | 2.56 | 1.18 | 1.64 |
| 14 | 2.89 | O 70% | 1.37 | 1.71 | 0.83 | 1.31 |
| 15 | 2.94 | O 75% | 0.39 | 0.90 | −0.54 | 0.25 |
| 16 | 2.98 | O 66% | 1.25 | 0.79 | 0.92 | 0.99 |
| 17 | 3.10 | O 51% | 0.91 | 0.75 | 0.47 | 0.71 |
| 18 | 3.14 | O 64% | 1.31 | 0.65 | 0.04 | 0.67 |
| 19 | 3.20 | O 63% | 0.95 | 1.12 | 0.98 | 1.02 |
| 20 | 3.27 | O 65% | 1.43 | 2.00 | 1.33 | 1.58 |
| 21 | 3.36 | O 65% | 0.84 | 1.18 | 0.30 | 0.78 |
| 22 | 3.52 | O 79% | 1.61 | 1.79 | 0.99 | 1.46 |
| 23 | 3.57 | O 66% | 1.70 | 1.78 | 2.57 | 2.01 |
| 24 | 3.59 | O 73% | 1.67 | 1.04 | 1.25 | 1.32 |
| 25 | 3.74 | O 66% | 1.18 | 0.94 | 1.15 | 1.09 |
| 26 | 3.84 | O 72% | 1.30 | 1.07 | 0.74 | 1.04 |
| 27 | 3.89 | O 67% | 1.34 | 2.14 | 1.05 | 1.51 |
| 28 | 3.97 | O 76% | 1.20 | 1.75 | 0.93 | 1.29 |
| 29 | 4.16 | O 55% | 0.84 | 1.56 | 2.26 | 1.56 |
| 30 | 4.27 | O 73% | 0.86 | 1.17 | 0.74 | 0.92 |
| 31 | 4.33 | O 63% | 1.08 | 0.60 | 1.19 | 0.96 |
| 32 | 4.37 | O 72% | 0.63 | 1.45 | 1.01 | 1.03 |
| 33 | 4.61 | O 60% | 1.55 | 1.05 | 2.34 | 1.65 |
| 34 | 4.80 | O 67% | 1.50 | 1.59 | 1.19 | 1.43 |
| 35 | 4.84 | O 84% | 1.16 | 0.58 | 1.33 | 1.02 |
| 36 | 4.90 | O 70% | 0.89 | 0.57 | 1.33 | 0.93 |
| 37 | 5.12 | O 64% | 1.76 | 0.84 | 1.87 | 1.49 |
| 38 | 5.50 | O 50% | 0.97 | 1.03 | 0.92 | 0.97 |
| 39 | 5.65 | O 61% | 0.80 | 0.73 | 0.82 | 0.78 |
| 40 | 6.02 | O 39% | 0.74 | 1.03 | 0.44 | 0.74 |
| 41 | 6.11 | O 41% | 1.73 | 1.19 | 0.56 | 1.16 |
| 42 | 6.21 | O 51% | 0.32 | −0.10 | −0.77 | −0.18 |
| 43 | 6.31 | Li 52% | 3.01 | 1.92 | 2.66 | 2.53 |
| 44 | 6.63 | O 47% | 1.82 | 1.61 | 1.36 | 1.60 |
| 45 | 6.75 | Li 40% | 0.16 | 1.82 | 1.11 | 1.03 |
| 46 | 6.77 | O 41% | 1.01 | 1.56 | 1.19 | 1.25 |
| 47 | 6.88 | O 56% | 0.67 | 0.99 | 1.16 | 0.94 |
| 48 | 6.92 | Li 71% | 2.31 | 4.00 | 3.10 | 3.14 |
| 49 | 6.94 | O 50% | 0.21 | 1.61 | 1.06 | 0.96 |
| 50 | 7.18 | O 68% | 1.04 | 0.02 | 0.68 | 0.58 |
| 51 | 7.37 | O 64% | 0.84 | 0.98 | 0.83 | 0.89 |
| 52 | 7.40 | O 70% | 1.51 | 0.73 | 1.11 | 1.12 |
| 53 | 7.56 | O 57% | 1.40 | −0.70 | 0.66 | 0.46 |
| 54 | 7.61 | O 69% | 0.89 | 0.13 | 0.77 | 0.60 |
| 55 | 7.77 | O 68% | 1.24 | −0.68 | 0.73 | 0.43 |
| 56 | 7.84 | O 51% | 1.11 | −0.37 | 0.49 | 0.41 |
| 57 | 7.95 | O 49% | 0.65 | 0.73 | 0.95 | 0.78 |
| 58 | 8.16 | O 38% | 0.88 | 0.66 | 0.55 | 0.70 |
| 59 | 8.22 | O 63% | 0.82 | 0.63 | 0.65 | 0.70 |
| 60 | 8.46 | Li 76% | 2.46 | 2.53 | 3.38 | 2.79 |
| 61 | 8.72 | O 48% | 1.05 | 0.74 | 0.13 | 0.64 |
| 62 | 8.87 | Li 80% | 1.61 | 1.66 | 2.63 | 1.97 |
| 63 | 9.14 | Li 80% | 3.46 | −0.39 | −1.09 | 0.66 |
| 64 | 9.21 | Li 64% | 2.37 | 1.10 | 0.63 | 1.37 |
| 65 | 9.26 | Li 64% | 0.06 | 1.16 | 0.40 | 0.54 |
| 66 | 9.33 | Li 57% | 0.36 | 1.05 | 0.66 | 0.69 |
| 67 | 9.64 | O 80% | −0.20 | 0.27 | 0.33 | 0.13 |
| 68 | 9.70 | O 60% | 0.52 | 1.31 | 1.26 | 1.03 |
| 69 | 9.78 | O 51% | 1.24 | 0.02 | −0.47 | 0.26 |
| 70 | 9.83 | O 57% | 0.38 | 1.23 | 1.39 | 1.00 |
| 71 | 9.90 | O 67% | 1.13 | 0.48 | 0.17 | 0.60 |
| 72 | 10.00 | O 49% | −0.29 | 1.14 | 1.12 | 0.66 |
| 73 | 10.06 | O 62% | 1.00 | 0.64 | 0.39 | 0.67 |
| 74 | 10.19 | O 60% | 0.73 | 0.37 | −0.05 | 0.35 |
| 75 | 10.39 | O 48% | 0.09 | 1.10 | 1.03 | 0.74 |
| 76 | 10.54 | O 74% | 0.16 | 0.27 | 0.03 | 0.16 |
| 77 | 10.62 | O 61% | 0.21 | 0.61 | 0.63 | 0.48 |
| 78 | 10.77 | O 71% | 0.02 | 0.32 | 0.09 | 0.14 |
| 79 | 10.81 | O 66% | 0.23 | 0.54 | 0.42 | 0.40 |
| 80 | 10.92 | O 77% | 0.08 | 0.38 | 0.27 | 0.24 |
| 81 | 11.02 | O 75% | 0.14 | 0.13 | 0.06 | 0.11 |
| 82 | 11.03 | O 79% | −0.10 | 0.21 | 0.16 | 0.09 |
| 83 | 11.07 | O 80% | 0.06 | 0.17 | 0.06 | 0.10 |
| 84 | 11.11 | O 84% | 0.04 | 0.15 | −0.02 | 0.06 |
| 85 | 11.26 | O 69% | −0.04 | 0.39 | 0.08 | 0.14 |
| 86 | 11.31 | O 75% | 0.11 | 0.28 | 0.17 | 0.19 |
| 87 | 11.42 | O 80% | 0.16 | 0.28 | 0.33 | 0.26 |
| 88 | 11.52 | O 80% | 0.03 | 0.22 | 0.31 | 0.18 |
| 89 | 11.58 | O 85% | 0.34 | 0.48 | 0.54 | 0.45 |
| 90 | 11.69 | O 80% | −0.04 | 0.34 | 0.30 | 0.20 |
| 91 | 11.72 | O 86% | 0.35 | 0.35 | 0.46 | 0.38 |
| 92 | 11.83 | O 78% | 0.04 | 0.22 | 0.39 | 0.21 |
| 93 | 11.86 | O 77% | 0.13 | 0.55 | 0.45 | 0.38 |
| 94 | 11.94 | O 77% | 0.23 | 0.63 | 0.80 | 0.55 |
| 95 | 12.08 | O 79% | 0.17 | 0.48 | 0.65 | 0.43 |
| 96 | 12.32 | O 62% | 0.31 | 0.62 | 0.99 | 0.64 |
| 97 | 12.37 | O 66% | 0.34 | 0.74 | 1.21 | 0.76 |
| 98 | 12.59 | O 81% | 0.12 | 0.25 | 0.84 | 0.40 |
| 99 | 12.90 | Li 47% | 0.23 | 1.43 | 1.05 | 0.90 |
| 100 | 13.14 | O 65% | 0.27 | 0.77 | 1.53 | 0.86 |
| 101 | 15.69 | O 61% | 0.46 | 0.67 | 0.17 | 0.43 |
| 102 | 16.40 | O 59% | 0.50 | 0.48 | 0.35 | 0.44 |
| 103 | 16.55 | O 60% | 0.43 | −0.12 | −0.08 | 0.07 |
| 104 | 16.65 | O 59% | 0.65 | 0.49 | 0.37 | 0.50 |
| 105 | 21.66 | O 81% | 0.65 | 0.49 | 0.13 | 0.42 |
| 106 | 22.94 | O 80% | 0.33 | 0.04 | 0.11 | 0.16 |
| 107 | 23.15 | O 81% | 0.36 | 0.07 | 0.08 | 0.17 |
| 108 | 23.96 | O 82% | 0.24 | 0.12 | 0.21 | 0.19 |
| 109 | 24.55 | O 78% | 0.56 | 0.46 | 0.19 | 0.40 |
| 110 | 25.41 | O 80% | 0.39 | 0.18 | 0.08 | 0.22 |
| 111 | 25.83 | O 80% | 0.16 | 0.02 | 0.30 | 0.16 |
| 112 | 26.51 | O 87% | 0.14 | 0.01 | 0.37 | 0.18 |
| 113 | 27.16 | O 82% | 0.16 | 0.18 | 0.27 | 0.20 |
| 114 | 27.35 | O 78% | 0.13 | 0.13 | 0.26 | 0.17 |
| 115 | 27.59 | O 77% | 0.14 | 0.16 | 0.26 | 0.18 |
| 116 | 27.82 | O 87% | 0.16 | 0.25 | 0.20 | 0.20 |
| 117 | 27.85 | O 89% | 0.13 | 0.09 | 0.10 | 0.11 |
| 118 | 27.97 | O 76% | 0.12 | 0.34 | 0.19 | 0.22 |
| 119 | 28.18 | O 72% | 0.20 | 0.21 | 0.25 | 0.22 |
| 120 | 28.51 | O 76% | 0.14 | 0.06 | 0.08 | 0.10 |
| 121 | 28.80 | O 72% | 0.17 | 0.17 | 0.11 | 0.15 |
| 122 | 28.99 | O 74% | 0.20 | 0.15 | 0.23 | 0.19 |
| 123 | 29.03 | O 71% | 0.16 | 0.04 | 0.12 | 0.11 |
| 124 | 29.20 | O 70% | 0.23 | 0.13 | 0.20 | 0.18 |
| 125 | 29.25 | O 69% | 0.14 | 0.11 | 0.09 | 0.11 |
| 126 | 29.52 | O 68% | 0.13 | 0.16 | 0.10 | 0.13 |
| 127 | 29.56 | O 70% | 0.18 | 0.23 | 0.22 | 0.21 |
| 128 | 29.90 | O 70% | 0.13 | 0.23 | 0.21 | 0.19 |
| 129 | 30.04 | O 69% | 0.16 | 0.22 | 0.20 | 0.19 |
| 130 | 30.20 | O 70% | 0.15 | 0.25 | 0.22 | 0.21 |
| 131 | 30.40 | O 71% | 0.15 | 0.20 | 0.23 | 0.20 |
| 132 | 30.59 | O 71% | 0.18 | 0.21 | 0.26 | 0.22 |

Over the whole mesh, with the branches numbered by frequency at each wave vector:

| Branch | Range (THz) | Mean γ | Its standard deviation | Heat capacity at 300 K (k) | Mostly |
| --- | --- | --- | --- | --- | --- |
| 1 | 0.26 to 1.36 | −0.18 | 1.07 | 0.997 | O 45% |
| 2 | 0.34 to 1.57 | 0.23 | 1.12 | 0.996 | O 48% |
| 3 | 0.47 to 1.88 | 0.33 | 0.81 | 0.995 | O 48% |
| 4 | 1.41 to 1.96 | 0.41 | 0.74 | 0.994 | O 52% |
| 5 | 1.54 to 2.01 | 0.60 | 0.56 | 0.993 | O 54% |
| 6 | 1.70 to 2.09 | 0.70 | 0.57 | 0.992 | O 55% |
| 7 | 1.83 to 2.22 | 0.61 | 0.50 | 0.991 | O 54% |
| 8 | 1.94 to 2.31 | 0.71 | 0.47 | 0.990 | O 55% |
| 9 | 2.06 to 2.37 | 0.72 | 0.41 | 0.989 | O 56% |
| 10 | 2.17 to 2.48 | 0.84 | 0.36 | 0.988 | O 58% |
| 11 | 2.24 to 2.57 | 1.08 | 0.31 | 0.987 | O 59% |
| 12 | 2.47 to 2.67 | 1.04 | 0.39 | 0.986 | O 61% |
| 13 | 2.54 to 2.74 | 1.08 | 0.35 | 0.985 | O 62% |
| 14 | 2.64 to 2.86 | 0.97 | 0.36 | 0.984 | O 65% |
| 15 | 2.76 to 2.95 | 0.98 | 0.25 | 0.983 | O 65% |
| 16 | 2.85 to 3.02 | 1.03 | 0.27 | 0.982 | O 65% |
| 17 | 2.91 to 3.12 | 1.06 | 0.26 | 0.981 | O 66% |
| 18 | 2.96 to 3.18 | 1.05 | 0.26 | 0.980 | O 67% |
| 19 | 3.02 to 3.25 | 1.07 | 0.23 | 0.979 | O 67% |
| 20 | 3.13 to 3.33 | 1.18 | 0.22 | 0.978 | O 67% |
| 21 | 3.19 to 3.40 | 1.16 | 0.23 | 0.977 | O 66% |
| 22 | 3.28 to 3.52 | 1.23 | 0.22 | 0.976 | O 66% |
| 23 | 3.39 to 3.57 | 1.34 | 0.29 | 0.974 | O 66% |
| 24 | 3.49 to 3.69 | 1.17 | 0.20 | 0.973 | O 66% |
| 25 | 3.56 to 3.77 | 1.25 | 0.21 | 0.972 | O 65% |
| 26 | 3.66 to 3.87 | 1.19 | 0.21 | 0.971 | O 66% |
| 27 | 3.72 to 4.01 | 1.16 | 0.18 | 0.969 | O 67% |
| 28 | 3.85 to 4.07 | 1.24 | 0.17 | 0.967 | O 66% |
| 29 | 3.93 to 4.20 | 1.24 | 0.20 | 0.965 | O 71% |
| 30 | 4.04 to 4.31 | 1.22 | 0.16 | 0.964 | O 69% |
| 31 | 4.18 to 4.42 | 1.14 | 0.13 | 0.961 | O 71% |
| 32 | 4.32 to 4.58 | 1.17 | 0.18 | 0.959 | O 69% |
| 33 | 4.50 to 4.70 | 1.36 | 0.25 | 0.956 | O 64% |
| 34 | 4.68 to 4.97 | 1.20 | 0.33 | 0.952 | O 70% |
| 35 | 4.80 to 5.07 | 1.10 | 0.29 | 0.950 | O 75% |
| 36 | 4.90 to 5.16 | 1.01 | 0.34 | 0.947 | O 73% |
| 37 | 5.08 to 5.30 | 1.34 | 0.21 | 0.944 | O 66% |
| 38 | 5.33 to 5.62 | 0.99 | 0.13 | 0.939 | O 64% |
| 39 | 5.65 to 5.85 | 0.96 | 0.19 | 0.932 | Li 42% |
| 40 | 5.80 to 6.08 | 1.12 | 0.41 | 0.928 | O 43% |
| 41 | 5.98 to 6.21 | 0.85 | 0.39 | 0.924 | O 48% |
| 42 | 6.16 to 6.37 | 0.88 | 0.38 | 0.921 | O 46% |
| 43 | 6.31 to 6.50 | 1.51 | 0.64 | 0.917 | O 42% |
| 44 | 6.42 to 6.63 | 1.25 | 0.33 | 0.914 | O 46% |
| 45 | 6.53 to 6.73 | 1.13 | 0.35 | 0.912 | O 51% |
| 46 | 6.59 to 6.84 | 1.37 | 0.40 | 0.909 | O 47% |
| 47 | 6.66 to 6.95 | 1.34 | 0.49 | 0.906 | O 46% |
| 48 | 6.81 to 7.03 | 1.45 | 0.53 | 0.903 | O 44% |
| 49 | 6.91 to 7.11 | 1.35 | 0.44 | 0.901 | O 47% |
| 50 | 7.01 to 7.23 | 1.13 | 0.52 | 0.899 | O 51% |
| 51 | 7.08 to 7.37 | 0.98 | 0.31 | 0.895 | O 62% |
| 52 | 7.22 to 7.44 | 0.90 | 0.18 | 0.893 | O 67% |
| 53 | 7.38 to 7.56 | 0.79 | 0.19 | 0.890 | O 64% |
| 54 | 7.47 to 7.73 | 0.67 | 0.13 | 0.886 | O 61% |
| 55 | 7.63 to 7.84 | 0.69 | 0.13 | 0.882 | O 59% |
| 56 | 7.76 to 8.00 | 0.70 | 0.14 | 0.877 | O 53% |
| 57 | 7.92 to 8.13 | 0.84 | 0.19 | 0.874 | O 54% |
| 58 | 8.03 to 8.25 | 0.77 | 0.17 | 0.869 | O 50% |
| 59 | 8.20 to 8.45 | 0.77 | 0.27 | 0.865 | O 44% |
| 60 | 8.41 to 8.73 | 2.34 | 0.39 | 0.857 | Li 72% |
| 61 | 8.57 to 8.90 | 1.82 | 0.47 | 0.852 | Li 66% |
| 62 | 8.83 to 9.13 | 0.95 | 0.37 | 0.845 | Li 60% |
| 63 | 9.08 to 9.20 | 0.73 | 0.14 | 0.840 | Li 71% |
| 64 | 9.20 to 9.42 | 0.92 | 0.25 | 0.834 | Li 58% |
| 65 | 9.29 to 9.49 | 0.78 | 0.22 | 0.831 | Li 59% |
| 66 | 9.38 to 9.60 | 0.65 | 0.19 | 0.828 | Li 54% |
| 67 | 9.52 to 9.70 | 0.78 | 0.28 | 0.823 | O 56% |
| 68 | 9.67 to 9.79 | 0.59 | 0.23 | 0.820 | O 64% |
| 69 | 9.74 to 9.85 | 0.43 | 0.23 | 0.818 | O 65% |
| 70 | 9.79 to 9.92 | 0.46 | 0.21 | 0.816 | O 60% |
| 71 | 9.88 to 10.03 | 0.62 | 0.25 | 0.813 | O 62% |
| 72 | 9.95 to 10.18 | 0.63 | 0.20 | 0.810 | O 61% |
| 73 | 10.05 to 10.27 | 0.66 | 0.20 | 0.806 | O 52% |
| 74 | 10.19 to 10.41 | 0.54 | 0.18 | 0.802 | O 50% |
| 75 | 10.39 to 10.59 | 0.50 | 0.17 | 0.794 | O 58% |
| 76 | 10.55 to 10.70 | 0.32 | 0.09 | 0.790 | O 70% |
| 77 | 10.63 to 10.76 | 0.25 | 0.13 | 0.788 | O 68% |
| 78 | 10.74 to 10.88 | 0.17 | 0.10 | 0.785 | O 69% |
| 79 | 10.80 to 10.94 | 0.21 | 0.09 | 0.782 | O 70% |
| 80 | 10.87 to 11.02 | 0.17 | 0.08 | 0.780 | O 73% |
| 81 | 10.95 to 11.10 | 0.15 | 0.08 | 0.777 | O 74% |
| 82 | 11.01 to 11.15 | 0.14 | 0.05 | 0.775 | O 76% |
| 83 | 11.07 to 11.22 | 0.14 | 0.04 | 0.773 | O 77% |
| 84 | 11.13 to 11.26 | 0.15 | 0.04 | 0.770 | O 77% |
| 85 | 11.21 to 11.36 | 0.17 | 0.05 | 0.768 | O 76% |
| 86 | 11.29 to 11.41 | 0.20 | 0.04 | 0.765 | O 78% |
| 87 | 11.38 to 11.53 | 0.23 | 0.06 | 0.762 | O 78% |
| 88 | 11.44 to 11.58 | 0.24 | 0.06 | 0.759 | O 79% |
| 89 | 11.50 to 11.65 | 0.30 | 0.07 | 0.757 | O 80% |
| 90 | 11.57 to 11.69 | 0.32 | 0.06 | 0.755 | O 80% |
| 91 | 11.65 to 11.77 | 0.33 | 0.06 | 0.753 | O 78% |
| 92 | 11.70 to 11.85 | 0.33 | 0.06 | 0.750 | O 78% |
| 93 | 11.78 to 11.91 | 0.38 | 0.06 | 0.747 | O 77% |
| 94 | 11.86 to 12.05 | 0.43 | 0.06 | 0.744 | O 76% |
| 95 | 11.99 to 12.13 | 0.48 | 0.03 | 0.739 | O 81% |
| 96 | 12.30 to 12.39 | 0.65 | 0.07 | 0.730 | O 66% |
| 97 | 12.38 to 12.56 | 0.63 | 0.09 | 0.725 | O 72% |
| 98 | 12.56 to 12.75 | 0.58 | 0.14 | 0.719 | O 73% |
| 99 | 12.79 to 12.95 | 0.92 | 0.09 | 0.711 | Li 47% |
| 100 | 12.98 to 13.23 | 0.82 | 0.06 | 0.703 | O 63% |
| 101 | 15.66 to 15.73 | 0.41 | 0.01 | 0.606 | O 61% |
| 102 | 16.40 to 16.43 | 0.49 | 0.03 | 0.580 | O 58% |
| 103 | 16.52 to 16.58 | 0.06 | 0.05 | 0.575 | O 61% |
| 104 | 16.64 to 16.68 | 0.47 | 0.03 | 0.571 | O 59% |
| 105 | 21.66 to 22.30 | 0.50 | 0.03 | 0.389 | O 82% |
| 106 | 22.49 to 23.15 | 0.19 | 0.03 | 0.364 | O 81% |
| 107 | 23.13 to 23.99 | 0.08 | 0.05 | 0.347 | O 80% |
| 108 | 23.89 to 24.76 | 0.23 | 0.08 | 0.323 | O 79% |
| 109 | 24.44 to 25.41 | 0.32 | 0.10 | 0.313 | O 79% |
| 110 | 25.39 to 25.69 | 0.20 | 0.01 | 0.292 | O 80% |
| 111 | 25.84 to 26.05 | 0.16 | 0.02 | 0.281 | O 81% |
| 112 | 26.46 to 26.55 | 0.17 | 0.01 | 0.266 | O 86% |
| 113 | 27.16 to 27.35 | 0.20 | 0.00 | 0.249 | O 84% |
| 114 | 27.36 to 27.61 | 0.17 | 0.01 | 0.244 | O 81% |
| 115 | 27.51 to 27.79 | 0.19 | 0.01 | 0.241 | O 80% |
| 116 | 27.75 to 27.89 | 0.15 | 0.02 | 0.237 | O 87% |
| 117 | 27.84 to 27.98 | 0.16 | 0.01 | 0.235 | O 85% |
| 118 | 27.99 to 28.19 | 0.23 | 0.01 | 0.231 | O 75% |
| 119 | 28.19 to 28.45 | 0.21 | 0.01 | 0.227 | O 73% |
| 120 | 28.44 to 28.58 | 0.16 | 0.03 | 0.222 | O 74% |
| 121 | 28.63 to 28.81 | 0.16 | 0.03 | 0.218 | O 73% |
| 122 | 28.75 to 28.97 | 0.14 | 0.03 | 0.215 | O 73% |
| 123 | 28.97 to 29.16 | 0.11 | 0.02 | 0.211 | O 70% |
| 124 | 29.11 to 29.32 | 0.12 | 0.03 | 0.208 | O 69% |
| 125 | 29.26 to 29.51 | 0.14 | 0.02 | 0.204 | O 69% |
| 126 | 29.42 to 29.64 | 0.15 | 0.02 | 0.201 | O 69% |
| 127 | 29.58 to 29.83 | 0.20 | 0.02 | 0.198 | O 70% |
| 128 | 29.77 to 29.94 | 0.20 | 0.02 | 0.195 | O 70% |
| 129 | 29.92 to 30.24 | 0.20 | 0.01 | 0.192 | O 70% |
| 130 | 30.04 to 30.49 | 0.19 | 0.01 | 0.188 | O 70% |
| 131 | 30.41 to 30.67 | 0.20 | 0.01 | 0.183 | O 71% |
| 132 | 30.50 to 30.86 | 0.20 | 0.01 | 0.180 | O 71% |

#### Expansion to first order

Warming at a fixed cell builds up a thermal pressure, positive in compression, whose slope with temperature is Σ c·γᵢ/V over the modes, where c is a mode's heat capacity. Letting the cell yield turns that into α = S·Σ c·γ/V. At 300 K, Cv = 2.2101 k per atom and V = 12.578 Å³ per atom, so Cv/V = 2.4259 MPa/K.

| Direction | γ, weighted by heat capacity | Thermal pressure's slope (MPa/K) | α (10⁻⁶/K) |
| --- | --- | --- | --- |
| xx | 0.824 | 2.000 | 28.87 |
| yy | 0.744 | 1.804 | 13.79 |
| zz | 0.751 | 1.822 | 9.58 |
| yz | 0.172 | 0.418 | 17.17 |
| xz | 0.009 | 0.021 | 8.11 |
| xy | −0.258 | −0.626 | −29.01 |

The first three add up to a volume coefficient of 52.2×10⁻⁶/K, and the shears are engineering strains. The tensor's principal values are −2.4, 17.0, 37.7×10⁻⁶/K. Zero-point motion alone swells the static cell by 1.15% in volume. The heat capacity at constant pressure adds T·V·α·C·α, which is 0.0343 k per atom at 300 K.

| T (K) | γ = αBV/Cv | α along a (10⁻⁶/K) | along b | along c | α volume | Volume over the static one (%) | Cp (J/(K mol of atoms)) |
| --- | --- | --- | --- | --- | --- | --- | --- |
| 30 | 0.566 | −2.33 | 5.16 | 0.85 | 3.77 | 1.157 | 1.644 |
| 40 | 0.695 | −1.95 | 7.54 | 1.80 | 7.73 | 1.163 | 2.745 |
| 50 | 0.767 | −1.33 | 9.78 | 2.84 | 11.88 | 1.173 | 3.829 |
| 75 | 0.831 | 0.16 | 14.74 | 5.34 | 21.52 | 1.215 | 6.407 |
| 100 | 0.828 | 1.27 | 18.65 | 7.37 | 29.33 | 1.279 | 8.779 |
| 125 | 0.808 | 2.10 | 21.53 | 8.95 | 35.31 | 1.360 | 10.840 |
| 150 | 0.788 | 2.77 | 23.60 | 10.16 | 39.83 | 1.454 | 12.564 |
| 200 | 0.753 | 3.79 | 26.26 | 11.80 | 45.92 | 1.670 | 15.209 |
| 250 | 0.724 | 4.54 | 27.83 | 12.84 | 49.71 | 1.909 | 17.154 |
| 300 | 0.702 | 5.12 | 28.86 | 13.54 | 52.24 | 2.165 | 18.661 |
| 350 | 0.684 | 5.56 | 29.56 | 14.03 | 54.03 | 2.431 | 19.857 |
| 400 | 0.670 | 5.90 | 30.08 | 14.40 | 55.33 | 2.704 | 20.816 |
| 450 | 0.659 | 6.17 | 30.46 | 14.67 | 56.31 | 2.983 | 21.594 |
| 500 | 0.650 | 6.38 | 30.75 | 14.89 | 57.07 | 3.267 | 22.230 |
| 600 | 0.637 | 6.69 | 31.16 | 15.19 | 58.13 | 3.843 | 23.199 |
| 700 | 0.629 | 6.89 | 31.42 | 15.39 | 58.81 | 4.428 | 23.895 |
| 800 | 0.624 | 7.04 | 31.60 | 15.52 | 59.28 | 5.019 | 24.421 |

Under 30 K the mesh is too coarse for the few modes that count. By 900 K the strain from warming has passed 1.7% in the mean or 3% in one direction, and a theory of first order gives no value.

#### The quasi-harmonic approximation over volume

At each of these volumes the cell's shape and the atoms were relaxed in the static potential, and the phonons were calculated again. Energies are in meV per atom, the static one being measured from the static minimum.

| Change (%) | Volume (Å³/atom) | Static energy | Static pressure (GPa) | Lowest mode (THz) | Mean (THz) | Phonons' free energy at 0 K | 300 K | 600 K | 900 K | In the fit |
| --- | --- | --- | --- | --- | --- | --- | --- | --- | --- | --- |
| −3.5 | 12.138 | 1.66 | 1.249 | 0.23 | 11.945 | 74.10 | 43.13 | −45.52 | −169.99 | yes |
| −2.0 | 12.327 | 0.53 | 0.681 | 0.22 | 11.867 | 73.62 | 42.21 | −47.15 | −172.38 | yes |
| −1.0 | 12.453 | 0.13 | 0.332 | 0.23 | 11.819 | 73.32 | 41.66 | −48.14 | −173.82 | yes |
| 0.0 | 12.578 | 0.00 | 0.000 | 0.26 | 11.772 | 73.03 | 41.10 | −49.12 | −175.26 | yes |
| 1.0 | 12.704 | 0.13 | −0.320 | 0.26 | 11.724 | 72.73 | 40.55 | −50.10 | −176.69 | yes |
| 2.0 | 12.830 | 0.50 | −0.627 | 0.25 | 11.674 | 72.42 | 39.93 | −51.20 | −178.30 | yes |
| 3.5 | 13.019 | 1.50 | −1.066 | 0.26 | 11.603 | 71.98 | 39.08 | −52.74 | −180.54 | yes |
| 5.0 | 13.207 | 3.00 | −1.483 | 0.25 | 11.528 | 71.52 | 38.13 | −54.44 | −183.05 | yes |
| 7.0 | 13.459 | 5.74 | −1.991 | 0.25 | 11.433 | 70.93 | 36.88 | −56.72 | −186.40 | yes |
| 9.5 | 13.773 | 10.19 | −2.527 | 0.20 | 11.324 | 70.25 | 35.19 | −59.88 | −191.06 | yes |

The static energy is fitted by a third-order Birch–Murnaghan curve, which gives the calculated pressures within 0.04 GPa, and the phonons' free energy by a parabola, which misses it at 300 K by at most 0.057 meV per atom. Their sum F is least at the equilibrium volume. There B = V·∂²F/∂V², α = (∂s/∂V)/B with s the entropy, and Cp = Cv + T·V·B·α².

| T (K) | Volume (Å³/atom) | B (GPa) | α volume (10⁻⁶/K) | The same to first order | Cp (J/(K mol of atoms)) |
| --- | --- | --- | --- | --- | --- |
| 0 | 12.7289 | 31.9 | 0.0 | 0.0 | 0.000 |
| 50 | 12.7318 | 31.7 | 14.7 | 11.9 | 3.891 |
| 75 | 12.7383 | 31.6 | 25.7 | 21.5 | 6.493 |
| 100 | 12.7477 | 31.3 | 34.6 | 29.3 | 8.872 |
| 125 | 12.7600 | 31.1 | 41.7 | 35.3 | 10.933 |
| 150 | 12.7743 | 30.8 | 47.3 | 39.8 | 12.653 |
| 200 | 12.8074 | 30.2 | 55.4 | 45.9 | 15.290 |
| 250 | 12.8450 | 29.6 | 61.3 | 49.7 | 17.235 |
| 300 | 12.8859 | 29.0 | 66.1 | 52.2 | 18.749 |
| 350 | 12.9300 | 28.3 | 70.3 | 54.0 | 19.959 |
| 400 | 12.9766 | 27.7 | 74.2 | 55.3 | 20.941 |
| 450 | 13.0261 | 27.0 | 78.0 | 56.3 | 21.750 |
| 500 | 13.0784 | 26.3 | 81.7 | 57.1 | 22.429 |
| 600 | 13.1908 | 24.9 | 89.6 | 58.1 | 23.518 |
| 700 | 13.3151 | 23.4 | 98.4 | 58.8 | 24.396 |
| 800 | 13.4537 | 21.8 | 108.7 | 59.3 | 25.188 |
| 900 | 13.6090 | 20.1 | 121.3 | none | 25.985 |

By 1000 K the least free energy has left the volumes in the fit, and no value is given.

#### Error bars

The first-order calculation was repeated with a supercell of 1452 atoms, a mesh of 6×6×4 and strains of ±1.0%. Its lowest mode is 0.35 THz. At 300 K the two runs give the following.

| Run | α along a (10⁻⁶/K) | along b | along c | α volume | γ = αBV/Cv | Static B (GPa) | Cp (J/(K mol of atoms)) | Entropy (J/(K mol of atoms)) |
| --- | --- | --- | --- | --- | --- | --- | --- | --- |
| Main | 5.12 | 28.86 | 13.54 | 52.24 | 0.70 | 32.58 | 18.66 | 21.28 |
| Repeated | 5.77 | 28.68 | 13.79 | 53.13 | 0.71 | 32.63 | 18.67 | 21.28 |

The fit over volume was repeated without an outer volume.

| Fit | B (GPa) | α volume (10⁻⁶/K) |
| --- | --- | --- |
| All volumes | 28.98 | 66.12 |
| Without the smallest | 28.63 | 65.79 |
| Without the largest | 29.49 | 64.05 |

| Value | Source | Arithmetic | Change |
| --- | --- | --- | --- |
| Volume expansion, first order (10⁻⁶/K) | supercell, mesh and strain | 53.13 − 52.24 | 0.89 |
| Volume expansion, first order (10⁻⁶/K) | the two theories | 66.12 − 52.24 | 13.88 |
| Volume expansion, quasi-harmonic over volume (10⁻⁶/K) | the two theories | 52.24 − 66.12 | −13.88 |
| Volume expansion, quasi-harmonic over volume (10⁻⁶/K) | the fit's range | 64.05 − 66.12 | −2.07 |
| Grüneisen parameter, αBV/Cv | supercell, mesh and strain | 0.71 − 0.70 | 0.01 |
| Grüneisen parameter, αBV/Cv | the two theories | 13.88 × 0.0134, which is BV/Cv in 10⁶ K | 0.19 |
| Cp (J/(K mol of atoms)) | supercell, mesh and strain | 18.67 − 18.66 | 0.01 |
| Cp (J/(K mol of atoms)) | the expansion's bar | 2 × 13.91/57.13 × 0.29, which is Cp − Cv; 57.13 is the sum of the principal expansions without their signs | 0.14 |
| Vibrational entropy (J/(K mol of atoms)) | supercell, mesh and strain | 21.28 − 21.28 | 0.00 |
| Static bulk modulus (GPa) | supercell, mesh and strain | 32.63 − 32.58 | 0.05 |
| Bulk modulus, quasi-harmonic over volume (GPa) | the fit's range | 29.49 − 28.98 | 0.51 |

A value's bar is the root of the sum of the squares of its changes, and at least one in the last place that is printed.

### The polymorph's values

| At 300 K | Value | Error bar | The bar covers | Spread among orderings |
| --- | --- | --- | --- | --- |
| Volume expansion, first order (10⁻⁶/K) | 59.9 | ±14.8 | supercell, mesh and strain; the two theories (for some orderings) | 3.1 |
| Grüneisen parameter, αBV/Cv | 0.92 | ±0.23 | supercell, mesh and strain; the two theories (for some orderings) | 0.09 |
| Cp (J/(K mol of atoms)) | 18.75 | ±0.16 | supercell, mesh and strain; the expansion's bar | 0.14 |
| Vibrational entropy (J/(K mol of atoms)) | 21.13 | ±0.01 | supercell, mesh and strain | 0.24 |
| Static bulk modulus (GPa) | 37.4 | ±0.2 | supercell, mesh and strain | 4.0 |
| Cp (J/(g K)) | 0.832 | ±0.007 | supercell, mesh and strain; the expansion's bar | 0.006 |
| Debye temperature of the hot limit, from the mean square frequency (K) | 920 | not calculated | nothing | 1 |

The linear expansion of ordering F1-25 at 300 K, to first order and in 10⁻⁶/K, is:

| Run | Along a | Along b | Along c | Least principal value | Middle | Greatest |
| --- | --- | --- | --- | --- | --- | --- |
| Main | 24.8 | 16.6 | 11.5 | 10.6 | 18.4 | 30.4 |
| Repeated with other settings | 24.8 | 16.5 | 11.3 | 10.2 | 19.0 | 30.4 |

As a test, six supercells were drawn from the harmonic phonons' own distribution of displacements, with zero-point motion. This is the rms force that the harmonic constants miss in them, as a share of the whole, at the first of 100, 300 and 600 K where it passes 40%. The test's supercell is smaller than the phonons', and has harmonic constants of its own. A large share need not shift an element's mean frequency much.

| T (K) | All atoms of ordering F1-25 | Li | Cr | O | Cu | Na |
| --- | --- | --- | --- | --- | --- | --- |
| 100 | 19% | 41% | 17% | 19% | 32% | 31% |
| 600 | 44% | 72% | 32% | 49% | 57% | 58% |

| T (K) | All atoms of ordering F1-40 | Na | Cu | Cr | O | Li |
| --- | --- | --- | --- | --- | --- | --- |
| 100 | 20% | 27% | 44% | 18% | 21% | 49% |
| 600 | 71% | 63% | 81% | 35% | 74% | 96% |

| T (K) | All atoms of ordering F1-8 | Li | O | Na | Cr | Cu |
| --- | --- | --- | --- | --- | --- | --- |
| 300 | 31% | 59% | 33% | 49% | 24% | 71% |
| 600 | 74% | 80% | 75% | 51% | 35% | 99% |

| T (K) | All atoms of ordering F1-1 | Li | O | Na | Cr | Cu |
| --- | --- | --- | --- | --- | --- | --- |
| 100 | 20% | 34% | 21% | 27% | 19% | 44% |
| 600 | 51% | 83% | 54% | 58% | 34% | 84% |

Each error bar is the weighted mean of the orderings' own. No bar covers anharmonicity beyond the quasi-harmonic level or the functional's error. For ordering F1-40 the route over volume gave too little to compare with, so the expansion's bar lacks the two theories' difference, which may be its largest part. For these phonons DFT's structure of ordering F1-25 was relaxed afresh in the learned potential, which changed it by 2.1% in volume and up to 0.35 Å in an atom's place. The phonons are those of the result, which can differ from the search's structure too. For these phonons DFT's structure of ordering F1-40 was relaxed afresh in the learned potential, which changed it by 2.5% in volume and up to 0.30 Å in an atom's place. The phonons are those of the result, which can differ from the search's structure too. With the force constants interpolated between the supercell's own wave vectors, ordering F1-40 has imaginary modes down to 0.15i THz, which are left out of any sum that meets them. At q = (−1/18, −1/6, −1/18) in the conventional cell's reciprocal axes, interpolation gives 0.15i THz, and a supercell that holds that wave vector gives 0.41 THz. So that mode is an artefact of the interpolation. In ordering F1-25 44% of the rms force at 600 K isn't harmonic, so its values at that temperature and above are rough. For Li in ordering F1-25 41% of the rms force isn't harmonic at 100 K, so that element's motion is rough from there. In ordering F1-40 71% of the rms force at 600 K isn't harmonic, so its values at that temperature and above are rough. For Li in ordering F1-40 49% of the rms force isn't harmonic at 100 K, so that element's motion is rough from there. In ordering F1-8 74% of the rms force at 600 K isn't harmonic, so its values at that temperature and above are rough. For Cu in ordering F1-8 71% of the rms force isn't harmonic at 300 K, so that element's motion is rough from there. In ordering F1-1 51% of the rms force at 600 K isn't harmonic, so its values at that temperature and above are rough. For Cu in ordering F1-1 44% of the rms force isn't harmonic at 100 K, so that element's motion is rough from there. No separate long-range electric term is added to the phonons, so the splitting of longitudinal from transverse optical modes is missing at Γ and rough near it. Values above room temperature assume that the phase survives.

## Thermal conductivity of the lattice of polymorph F1

The phonons here are calculated in the learned interatomic potential that was used for the structure search.

Phonons carry heat in two ways. Each mode travels as a particle until it is scattered, which gives κ = Σ c·v·v·τ/V from its heat capacity c, group velocity v and lifetime τ. Where branches lie closer together than their widths, heat also passes between them like a wave. That second part, the coherence, comes from the terms of the Green–Kubo formula that join two different branches at one wave vector, each weighted by a Lorentzian of their difference in frequency with the sum of their widths. It is negligible in simple crystals, but its share grows with temperature, and it can dominate in large or soft cells. Both need the modes' widths, and so the cubic part of the energy.

Polymorph F1 is an ensemble of orderings. The values are for ordering F1-25 (P1, 44 atoms), ordering F1-40 (P1, 44 atoms), ordering F1-8 (P1, 44 atoms) and ordering F1-1 (P1, 44 atoms), which stand for 66%, 19%, 8% and 7% of its weight at 300 K, each for itself and for any uncalculated orderings that are assigned to it. Its values are their averages with those weights, scaled to add up to one, at every temperature, and a spread is their weighted standard deviation. Each is a periodic ordering, so disorder within a crystal isn't included.

### Ordering F1-25

The structure (44 atoms in the primitive cell) is at rest in the potential, and its harmonic constants come from a supercell of 3476 atoms.

#### How anharmonic it is

Six supercells were drawn at each temperature from the harmonic phonons' own distribution of displacements, with zero-point motion and without modes under 0.3 THz. The measure is the rms of the force that the harmonic constants miss, over the rms of the whole force. The test's supercell is smaller than the phonons', and has harmonic constants of its own. Perturbation theory is taken here to be rough where that passes 0.4.

| T (K) | All atoms | Li | Cr | O | Cu | Na |
| --- | --- | --- | --- | --- | --- | --- |
| 100 | 0.189 | 0.406 | 0.174 | 0.194 | 0.318 | 0.309 |
| 300 | 0.284 | 0.503 | 0.232 | 0.317 | 0.389 | 0.447 |
| 600 | 0.442 | 0.719 | 0.321 | 0.494 | 0.566 | 0.578 |

#### Third-order force constants

Each atom of the primitive cell was moved by ±0.03 Å along each axis, together with each atom within 4.93 Å of it, in a supercell of 176 atoms. That took 64,800 supercells. From the force F on a third atom, Φ = −[F(+,+) − F(+,−) − F(−,+) + F(−,−)]/(4h²), where h is the step. The constants were kept for the 35,054 ordered sets of three atoms, the first in the primitive cell, that all lie within that range of one another. They should not depend on the order of the three, and averaging over the orders changed them by 0.21%. They should also sum to zero over any one atom, since moving the whole crystal costs nothing. The cut-off breaks that rule slightly, and restoring it changed them by 1.22%.

#### Widths

A mode decays into two others, or merges with one, at a rate given by the golden rule, and its width is that rate over 2π. The sum runs over a mesh of 100 wave vectors, of which 51 are distinct, with tetrahedra for the conservation of energy. Natural isotopes add a width that doesn't depend on temperature. Widths here are full widths in THz, and a lifetime is τ = 1/(2π × width). These are the optical modes at Γ. The rule fails for a mode that is wider than its frequency, and overstates the isotopes' width in a flat branch. No separate long-range electric term is added to the phonons, so the splitting of longitudinal from transverse optical modes is missing at Γ and rough near it.

| Mode | THz | Width at 100 K | 300 K | 600 K | From isotopes | Lifetime at 300 K (ps) |
| --- | --- | --- | --- | --- | --- | --- |
| 4 | 1.03 | 0.0656 | 0.2497 | 0.5173 | 0.0000 | 0.637 |
| 5 | 1.68 | 0.0372 | 0.1518 | 0.3161 | 0.0001 | 1.05 |
| 6 | 1.79 | 0.0285 | 0.1143 | 0.2381 | 0.0001 | 1.39 |
| 7 | 1.93 | 0.0355 | 0.1479 | 0.3092 | 0.0002 | 1.07 |
| 8 | 2.06 | 0.0309 | 0.1281 | 0.2674 | 0.0002 | 1.24 |
| 9 | 2.17 | 0.0241 | 0.0943 | 0.1953 | 0.0001 | 1.69 |
| 10 | 2.32 | 0.0296 | 0.1194 | 0.2496 | 0.0001 | 1.33 |
| 11 | 2.47 | 0.0447 | 0.1914 | 0.4026 | 0.0001 | 0.831 |
| 12 | 2.56 | 0.0526 | 0.2199 | 0.4598 | 0.0002 | 0.723 |
| 13 | 2.76 | 0.0299 | 0.1123 | 0.2318 | 0.0002 | 1.41 |
| 14 | 2.89 | 0.0313 | 0.1209 | 0.2502 | 0.0001 | 1.32 |
| 15 | 2.96 | 0.0470 | 0.1873 | 0.3901 | 0.0001 | 0.849 |
| 16 | 3.04 | 0.0503 | 0.2084 | 0.4353 | 0.0002 | 0.763 |
| 17 | 3.11 | 0.0400 | 0.1589 | 0.3301 | 0.0002 | 1.00 |
| 18 | 3.29 | 0.0693 | 0.2503 | 0.5133 | 0.0001 | 0.636 |
| 19 | 3.39 | 0.0531 | 0.2089 | 0.4322 | 0.0002 | 0.761 |
| 20 | 3.42 | 0.0452 | 0.1752 | 0.3628 | 0.0002 | 0.907 |
| 21 | 3.50 | 0.0562 | 0.2117 | 0.4370 | 0.0002 | 0.751 |
| 22 | 3.58 | 0.0692 | 0.2667 | 0.5504 | 0.0001 | 0.597 |
| 23 | 3.62 | 0.0573 | 0.2200 | 0.4543 | 0.0002 | 0.723 |
| 24 | 3.80 | 0.0766 | 0.2791 | 0.5742 | 0.0001 | 0.570 |
| 25 | 3.85 | 0.0555 | 0.2093 | 0.4317 | 0.0002 | 0.760 |
| 26 | 3.95 | 0.0568 | 0.2101 | 0.4329 | 0.0003 | 0.757 |
| 27 | 4.06 | 0.0772 | 0.2748 | 0.5631 | 0.0003 | 0.579 |
| 28 | 4.12 | 0.0676 | 0.2508 | 0.5180 | 0.0002 | 0.634 |
| 29 | 4.31 | 0.0502 | 0.1850 | 0.3821 | 0.0004 | 0.858 |
| 30 | 4.33 | 0.0984 | 0.3441 | 0.7048 | 0.0004 | 0.462 |
| 31 | 4.51 | 0.0549 | 0.1951 | 0.4021 | 0.0001 | 0.815 |
| 32 | 4.57 | 0.0686 | 0.2395 | 0.4921 | 0.0003 | 0.664 |
| 33 | 4.78 | 0.0659 | 0.2230 | 0.4554 | 0.0002 | 0.713 |
| 34 | 4.87 | 0.1080 | 0.3644 | 0.7448 | 0.0004 | 0.436 |
| 35 | 5.02 | 0.0796 | 0.2866 | 0.5912 | 0.0005 | 0.554 |
| 36 | 5.30 | 0.0906 | 0.3054 | 0.6231 | 0.0011 | 0.519 |
| 37 | 5.46 | 0.1868 | 0.6361 | 1.3019 | 0.0013 | 0.250 |
| 38 | 5.68 | 0.1793 | 0.6005 | 1.2250 | 0.0012 | 0.265 |
| 39 | 5.77 | 0.1930 | 0.6503 | 1.3310 | 0.0072 | 0.242 |
| 40 | 5.87 | 0.2810 | 0.8981 | 1.8213 | 0.0159 | 0.174 |
| 41 | 6.12 | 0.2562 | 0.8317 | 1.6874 | 0.0249 | 0.186 |
| 42 | 6.22 | 0.1868 | 0.6304 | 1.2882 | 0.0202 | 0.245 |
| 43 | 6.29 | 0.2479 | 0.8303 | 1.6900 | 0.0086 | 0.190 |
| 44 | 6.54 | 0.1557 | 0.4969 | 1.0102 | 0.0081 | 0.315 |
| 45 | 6.71 | 0.1751 | 0.5384 | 1.0869 | 0.0151 | 0.288 |
| 46 | 6.83 | 0.1298 | 0.3991 | 0.8076 | 0.0098 | 0.389 |
| 47 | 6.99 | 0.1140 | 0.3512 | 0.7101 | 0.0028 | 0.450 |
| 48 | 7.02 | 0.3300 | 1.0242 | 2.0701 | 0.0485 | 0.148 |
| 49 | 7.17 | 0.1314 | 0.4003 | 0.8070 | 0.0024 | 0.395 |
| 50 | 7.20 | 0.2545 | 0.7609 | 1.5319 | 0.0451 | 0.197 |
| 51 | 7.33 | 0.1612 | 0.4801 | 0.9646 | 0.0158 | 0.321 |
| 52 | 7.42 | 0.1575 | 0.4539 | 0.9090 | 0.0039 | 0.348 |
| 53 | 7.50 | 0.2449 | 0.7048 | 1.4124 | 0.0233 | 0.219 |
| 54 | 7.70 | 0.1977 | 0.5646 | 1.1300 | 0.0091 | 0.277 |
| 55 | 7.76 | 0.1979 | 0.5618 | 1.1219 | 0.0022 | 0.282 |
| 56 | 7.85 | 0.1987 | 0.5659 | 1.1345 | 0.0075 | 0.278 |
| 57 | 7.98 | 0.2331 | 0.7011 | 1.4192 | 0.0623 | 0.208 |
| 58 | 8.05 | 0.1968 | 0.5558 | 1.1136 | 0.0005 | 0.286 |
| 59 | 8.17 | 0.1282 | 0.3873 | 0.7814 | 0.0026 | 0.408 |
| 60 | 8.38 | 0.3566 | 1.0320 | 2.0667 | 0.0707 | 0.144 |
| 61 | 8.52 | 0.2375 | 0.7187 | 1.4472 | 0.0221 | 0.215 |
| 62 | 8.68 | 0.3234 | 1.0228 | 2.0705 | 0.0278 | 0.151 |
| 63 | 8.86 | 0.2167 | 0.6375 | 1.2787 | 0.0222 | 0.241 |
| 64 | 9.14 | 0.1717 | 0.5238 | 1.0567 | 0.1056 | 0.253 |
| 65 | 9.40 | 0.1888 | 0.6196 | 1.2636 | 0.0045 | 0.255 |
| 66 | 9.46 | 0.1854 | 0.5391 | 1.0813 | 0.0625 | 0.265 |
| 67 | 9.69 | 0.2019 | 0.5560 | 1.1072 | 0.0863 | 0.248 |
| 68 | 9.72 | 0.1869 | 0.5700 | 1.1514 | 0.0565 | 0.254 |
| 69 | 9.84 | 0.1491 | 0.3924 | 0.7798 | 0.0040 | 0.401 |
| 70 | 9.91 | 0.1764 | 0.5254 | 1.0575 | 0.0235 | 0.290 |
| 71 | 9.98 | 0.1154 | 0.3398 | 0.6833 | 0.0287 | 0.432 |
| 72 | 10.25 | 0.1804 | 0.5384 | 1.0833 | 0.0278 | 0.281 |
| 73 | 10.34 | 0.2279 | 0.6238 | 1.2405 | 0.0461 | 0.238 |
| 74 | 10.45 | 0.1389 | 0.4230 | 0.8573 | 0.0351 | 0.347 |
| 75 | 10.51 | 0.2012 | 0.5540 | 1.1041 | 0.0187 | 0.278 |
| 76 | 10.60 | 0.1313 | 0.3568 | 0.7108 | 0.0282 | 0.413 |
| 77 | 10.70 | 0.1293 | 0.3651 | 0.7300 | 0.0319 | 0.401 |
| 78 | 10.83 | 0.0983 | 0.2669 | 0.5348 | 0.0201 | 0.555 |
| 79 | 10.86 | 0.2549 | 0.6744 | 1.3345 | 0.0460 | 0.221 |
| 80 | 11.00 | 0.1270 | 0.3261 | 0.6442 | 0.0114 | 0.472 |
| 81 | 11.07 | 0.1203 | 0.2852 | 0.5578 | 0.0049 | 0.549 |
| 82 | 11.12 | 0.0966 | 0.2529 | 0.5024 | 0.0032 | 0.622 |
| 83 | 11.23 | 0.1085 | 0.2571 | 0.5006 | 0.0074 | 0.602 |
| 84 | 11.27 | 0.1661 | 0.3980 | 0.7814 | 0.0086 | 0.391 |
| 85 | 11.31 | 0.1619 | 0.4193 | 0.8285 | 0.0026 | 0.377 |
| 86 | 11.40 | 0.1351 | 0.3308 | 0.6486 | 0.0050 | 0.474 |
| 87 | 11.46 | 0.1768 | 0.4121 | 0.7995 | 0.0110 | 0.376 |
| 88 | 11.50 | 0.1085 | 0.2615 | 0.5112 | 0.0098 | 0.587 |
| 89 | 11.55 | 0.1544 | 0.3724 | 0.7297 | 0.0067 | 0.420 |
| 90 | 11.69 | 0.1864 | 0.4233 | 0.8201 | 0.0062 | 0.371 |
| 91 | 11.76 | 0.1201 | 0.2747 | 0.5334 | 0.0059 | 0.567 |
| 92 | 11.88 | 0.2166 | 0.4978 | 0.9665 | 0.0085 | 0.314 |
| 93 | 11.99 | 0.2668 | 0.6011 | 1.1629 | 0.0086 | 0.261 |
| 94 | 12.03 | 0.2012 | 0.4507 | 0.8723 | 0.0065 | 0.348 |
| 95 | 12.17 | 0.2192 | 0.5115 | 0.9958 | 0.0079 | 0.306 |
| 96 | 12.39 | 0.3862 | 0.9746 | 1.9226 | 0.2611 | 0.129 |
| 97 | 12.59 | 0.3687 | 0.8652 | 1.6818 | 0.1942 | 0.150 |
| 98 | 12.83 | 0.4215 | 0.9377 | 1.8051 | 0.0506 | 0.161 |
| 99 | 13.02 | 0.3382 | 0.9004 | 1.9232 | 0.0867 | 0.161 |
| 100 | 14.25 | 0.3185 | 0.7096 | 1.3834 | 0.0032 | 0.223 |
| 101 | 15.22 | 0.2337 | 0.5188 | 1.0259 | 0.0459 | 0.282 |
| 102 | 16.66 | 0.1065 | 0.2368 | 0.4774 | 0.1846 | 0.378 |
| 103 | 16.90 | 0.1587 | 0.3402 | 0.6708 | 0.0000 | 0.468 |
| 104 | 17.02 | 0.1232 | 0.2711 | 0.5446 | 0.1032 | 0.425 |
| 105 | 22.32 | 0.3333 | 0.5850 | 1.0751 | 0.0026 | 0.271 |
| 106 | 22.62 | 0.1427 | 0.2468 | 0.4528 | 0.0000 | 0.645 |
| 107 | 23.47 | 0.1857 | 0.3298 | 0.6012 | 0.0293 | 0.443 |
| 108 | 24.28 | 0.1810 | 0.3623 | 0.6823 | 0.0212 | 0.415 |
| 109 | 24.71 | 0.6189 | 0.9148 | 1.5763 | 0.0043 | 0.173 |
| 110 | 25.89 | 1.1357 | 1.5284 | 2.5373 | 0.0000 | 0.104 |
| 111 | 26.72 | 0.0580 | 0.1075 | 0.1970 | 0.0001 | 1.48 |
| 112 | 26.96 | 0.0630 | 0.1259 | 0.2333 | 0.0069 | 1.20 |
| 113 | 27.08 | 0.0466 | 0.0981 | 0.1860 | 0.0263 | 1.28 |
| 114 | 27.40 | 0.0235 | 0.0493 | 0.0930 | 0.0579 | 1.48 |
| 115 | 27.48 | 0.0203 | 0.0412 | 0.0773 | 0.0162 | 2.77 |
| 116 | 27.62 | 0.0446 | 0.0923 | 0.1743 | 0.0583 | 1.06 |
| 117 | 27.72 | 0.0152 | 0.0324 | 0.0613 | 0.0249 | 2.78 |
| 118 | 27.84 | 0.0474 | 0.0796 | 0.1415 | 0.0330 | 1.41 |
| 119 | 28.13 | 0.0317 | 0.0633 | 0.1180 | 0.0255 | 1.79 |
| 120 | 28.33 | 0.0208 | 0.0417 | 0.0777 | 0.0077 | 3.22 |
| 121 | 28.52 | 0.0240 | 0.0461 | 0.0845 | 0.0357 | 1.94 |
| 122 | 28.71 | 0.0417 | 0.0706 | 0.1251 | 0.0218 | 1.72 |
| 123 | 28.93 | 0.0161 | 0.0350 | 0.0661 | 0.0167 | 3.08 |
| 124 | 29.02 | 0.0257 | 0.0559 | 0.1047 | 0.0193 | 2.12 |
| 125 | 29.32 | 0.0288 | 0.0604 | 0.1124 | 0.0221 | 1.93 |
| 126 | 29.41 | 0.0245 | 0.0483 | 0.0890 | 0.0268 | 2.12 |
| 127 | 29.51 | 0.0238 | 0.0453 | 0.0820 | 0.0090 | 2.93 |
| 128 | 29.68 | 0.0187 | 0.0357 | 0.0646 | 0.0009 | 4.35 |
| 129 | 29.88 | 0.0205 | 0.0434 | 0.0806 | 0.0247 | 2.34 |
| 130 | 30.11 | 0.0174 | 0.0331 | 0.0597 | 0.0894 | 1.30 |
| 131 | 30.40 | 0.0261 | 0.0480 | 0.0860 | 0.0000 | 3.32 |
| 132 | 30.52 | 0.0186 | 0.0390 | 0.0720 | 0.0480 | 1.83 |

Over the whole mesh at 300 K, with the branches numbered by frequency and the means weighted by heat capacity:

| Branch | Mean THz | Heat capacity (kJ/(m³ K)) | Mean speed (km/s) | Mean width (THz) | Particle conductivity (mW/(m K)) |
| --- | --- | --- | --- | --- | --- |
| 1 | 1.20 | 24.8 | 1.308 | 0.1072 | 42.9 |
| 2 | 1.38 | 24.7 | 1.486 | 0.0976 | 58.5 |
| 3 | 1.60 | 24.7 | 1.098 | 0.1196 | 27.5 |
| 4 | 1.74 | 24.9 | 1.006 | 0.1241 | 18.1 |
| 5 | 1.88 | 24.9 | 0.742 | 0.1181 | 9.7 |
| 6 | 2.00 | 24.9 | 0.772 | 0.1205 | 9.3 |
| 7 | 2.11 | 24.9 | 0.610 | 0.1294 | 5.3 |
| 8 | 2.21 | 24.8 | 0.567 | 0.1181 | 5.1 |
| 9 | 2.32 | 24.8 | 0.495 | 0.1252 | 3.5 |
| 10 | 2.44 | 24.8 | 0.504 | 0.1323 | 3.3 |
| 11 | 2.54 | 24.8 | 0.460 | 0.1415 | 2.5 |
| 12 | 2.64 | 24.7 | 0.500 | 0.1442 | 2.9 |
| 13 | 2.74 | 24.7 | 0.423 | 0.1397 | 2.0 |
| 14 | 2.85 | 24.7 | 0.443 | 0.1533 | 2.1 |
| 15 | 2.95 | 24.6 | 0.425 | 0.1602 | 1.8 |
| 16 | 3.04 | 24.6 | 0.389 | 0.1547 | 1.6 |
| 17 | 3.13 | 24.6 | 0.437 | 0.1540 | 2.0 |
| 18 | 3.21 | 24.5 | 0.458 | 0.1661 | 2.0 |
| 19 | 3.28 | 24.5 | 0.446 | 0.1763 | 1.8 |
| 20 | 3.36 | 24.5 | 0.358 | 0.1828 | 1.2 |
| 21 | 3.43 | 24.5 | 0.452 | 0.1922 | 1.8 |
| 22 | 3.52 | 24.4 | 0.396 | 0.2133 | 1.2 |
| 23 | 3.62 | 24.4 | 0.422 | 0.2285 | 1.3 |
| 24 | 3.70 | 24.4 | 0.394 | 0.2327 | 1.1 |
| 25 | 3.81 | 24.3 | 0.448 | 0.2348 | 1.4 |
| 26 | 3.90 | 24.3 | 0.409 | 0.2617 | 1.0 |
| 27 | 4.00 | 24.3 | 0.421 | 0.2651 | 1.1 |
| 28 | 4.09 | 24.2 | 0.408 | 0.2590 | 1.0 |
| 29 | 4.22 | 24.2 | 0.381 | 0.2715 | 0.9 |
| 30 | 4.32 | 24.1 | 0.352 | 0.2723 | 0.7 |
| 31 | 4.43 | 24.1 | 0.424 | 0.2957 | 0.9 |
| 32 | 4.59 | 24.0 | 0.455 | 0.2891 | 1.2 |
| 33 | 4.72 | 23.9 | 0.380 | 0.2898 | 0.8 |
| 34 | 4.90 | 23.8 | 0.290 | 0.2855 | 0.5 |
| 35 | 5.06 | 23.8 | 0.441 | 0.2903 | 1.1 |
| 36 | 5.27 | 23.7 | 0.419 | 0.3253 | 0.9 |
| 37 | 5.40 | 23.6 | 0.437 | 0.3483 | 1.0 |
| 38 | 5.59 | 23.5 | 0.576 | 0.4507 | 1.2 |
| 39 | 5.82 | 23.4 | 0.230 | 1.0472 | 0.1 |
| 40 | 5.94 | 23.3 | 0.390 | 0.8275 | 0.3 |
| 41 | 6.10 | 23.2 | 0.382 | 0.7622 | 0.3 |
| 42 | 6.24 | 23.1 | 0.323 | 0.6794 | 0.2 |
| 43 | 6.37 | 23.0 | 0.463 | 0.6329 | 0.5 |
| 44 | 6.54 | 22.9 | 0.466 | 0.5381 | 0.6 |
| 45 | 6.67 | 22.8 | 0.410 | 0.5538 | 0.4 |
| 46 | 6.81 | 22.8 | 0.368 | 0.4954 | 0.4 |
| 47 | 6.95 | 22.7 | 0.297 | 0.5493 | 0.3 |
| 48 | 7.04 | 22.6 | 0.280 | 0.6105 | 0.2 |
| 49 | 7.14 | 22.5 | 0.264 | 0.5749 | 0.2 |
| 50 | 7.22 | 22.5 | 0.307 | 0.5770 | 0.3 |
| 51 | 7.30 | 22.4 | 0.306 | 0.5387 | 0.3 |
| 52 | 7.38 | 22.4 | 0.286 | 0.5586 | 0.2 |
| 53 | 7.49 | 22.3 | 0.349 | 0.6520 | 0.3 |
| 54 | 7.63 | 22.2 | 0.339 | 0.6331 | 0.3 |
| 55 | 7.71 | 22.1 | 0.340 | 0.6996 | 0.3 |
| 56 | 7.83 | 22.1 | 0.260 | 0.6342 | 0.2 |
| 57 | 7.96 | 22.0 | 0.364 | 0.6641 | 0.3 |
| 58 | 8.11 | 21.8 | 0.382 | 0.7061 | 0.3 |
| 59 | 8.25 | 21.7 | 0.401 | 0.7469 | 0.3 |
| 60 | 8.41 | 21.6 | 0.317 | 0.8222 | 0.2 |
| 61 | 8.57 | 21.5 | 0.306 | 1.0084 | 0.1 |
| 62 | 8.81 | 21.3 | 0.492 | 1.0283 | 0.4 |
| 63 | 9.06 | 21.1 | 0.558 | 0.7080 | 0.7 |
| 64 | 9.23 | 21.0 | 0.279 | 0.8895 | 0.1 |
| 65 | 9.48 | 20.8 | 0.285 | 0.6660 | 0.2 |
| 66 | 9.58 | 20.7 | 0.295 | 0.6413 | 0.2 |
| 67 | 9.68 | 20.6 | 0.329 | 0.6075 | 0.3 |
| 68 | 9.81 | 20.5 | 0.317 | 0.5141 | 0.2 |
| 69 | 9.89 | 20.5 | 0.309 | 0.4632 | 0.3 |
| 70 | 10.00 | 20.4 | 0.284 | 0.5299 | 0.2 |
| 71 | 10.09 | 20.3 | 0.254 | 0.4508 | 0.2 |
| 72 | 10.20 | 20.2 | 0.264 | 0.4811 | 0.2 |
| 73 | 10.31 | 20.1 | 0.271 | 0.4896 | 0.2 |
| 74 | 10.44 | 20.0 | 0.211 | 0.4359 | 0.1 |
| 75 | 10.53 | 19.9 | 0.227 | 0.4222 | 0.2 |
| 76 | 10.61 | 19.8 | 0.222 | 0.4611 | 0.2 |
| 77 | 10.73 | 19.7 | 0.297 | 0.4121 | 0.3 |
| 78 | 10.85 | 19.6 | 0.227 | 0.5139 | 0.1 |
| 79 | 10.93 | 19.6 | 0.220 | 0.3750 | 0.2 |
| 80 | 11.01 | 19.5 | 0.192 | 0.3161 | 0.2 |
| 81 | 11.08 | 19.4 | 0.206 | 0.3241 | 0.2 |
| 82 | 11.15 | 19.4 | 0.195 | 0.3177 | 0.2 |
| 83 | 11.21 | 19.3 | 0.220 | 0.3476 | 0.2 |
| 84 | 11.28 | 19.3 | 0.180 | 0.3267 | 0.1 |
| 85 | 11.36 | 19.2 | 0.217 | 0.3526 | 0.2 |
| 86 | 11.42 | 19.1 | 0.192 | 0.3341 | 0.1 |
| 87 | 11.47 | 19.1 | 0.225 | 0.3533 | 0.2 |
| 88 | 11.55 | 19.0 | 0.264 | 0.3559 | 0.3 |
| 89 | 11.60 | 19.0 | 0.260 | 0.3847 | 0.2 |
| 90 | 11.68 | 18.9 | 0.195 | 0.4098 | 0.1 |
| 91 | 11.75 | 18.8 | 0.193 | 0.4038 | 0.1 |
| 92 | 11.84 | 18.8 | 0.259 | 0.4516 | 0.2 |
| 93 | 11.94 | 18.7 | 0.336 | 0.5151 | 0.3 |
| 94 | 12.04 | 18.6 | 0.300 | 0.4972 | 0.2 |
| 95 | 12.16 | 18.5 | 0.307 | 0.5660 | 0.2 |
| 96 | 12.40 | 18.3 | 0.303 | 1.1680 | 0.1 |
| 97 | 12.60 | 18.1 | 0.122 | 1.1773 | 0.0 |
| 98 | 12.88 | 17.8 | 0.218 | 1.2087 | 0.0 |
| 99 | 13.00 | 17.7 | 0.192 | 1.0274 | 0.0 |
| 100 | 14.22 | 16.6 | 0.090 | 0.7716 | 0.0 |
| 101 | 15.19 | 15.7 | 0.198 | 0.6024 | 0.1 |
| 102 | 16.65 | 14.3 | 0.070 | 0.4041 | 0.0 |
| 103 | 16.94 | 14.1 | 0.101 | 0.4239 | 0.0 |
| 104 | 17.01 | 14.0 | 0.098 | 0.4161 | 0.0 |
| 105 | 22.17 | 9.6 | 0.406 | 0.4265 | 0.2 |
| 106 | 23.08 | 9.0 | 1.272 | 0.2596 | 4.3 |
| 107 | 23.49 | 8.7 | 0.702 | 0.3724 | 0.7 |
| 108 | 24.37 | 8.1 | 1.089 | 0.3880 | 1.6 |
| 109 | 25.04 | 7.6 | 1.360 | 0.4473 | 2.3 |
| 110 | 26.04 | 7.0 | 0.397 | 1.3116 | 0.1 |
| 111 | 26.79 | 6.5 | 0.209 | 0.1673 | 0.1 |
| 112 | 27.04 | 6.4 | 0.211 | 0.1299 | 0.1 |
| 113 | 27.13 | 6.3 | 0.251 | 0.1427 | 0.2 |
| 114 | 27.42 | 6.2 | 0.195 | 0.1050 | 0.2 |
| 115 | 27.53 | 6.1 | 0.264 | 0.0925 | 0.3 |
| 116 | 27.65 | 6.0 | 0.319 | 0.1083 | 0.4 |
| 117 | 27.78 | 6.0 | 0.313 | 0.1070 | 0.4 |
| 118 | 27.89 | 5.9 | 0.399 | 0.0896 | 0.9 |
| 119 | 28.21 | 5.7 | 0.436 | 0.0737 | 1.0 |
| 120 | 28.43 | 5.6 | 0.350 | 0.0996 | 0.6 |
| 121 | 28.55 | 5.6 | 0.315 | 0.0868 | 0.4 |
| 122 | 28.74 | 5.5 | 0.353 | 0.0757 | 0.7 |
| 123 | 28.87 | 5.4 | 0.417 | 0.0687 | 0.9 |
| 124 | 29.07 | 5.3 | 0.444 | 0.0647 | 1.2 |
| 125 | 29.27 | 5.2 | 0.384 | 0.0752 | 0.6 |
| 126 | 29.44 | 5.1 | 0.310 | 0.0830 | 0.4 |
| 127 | 29.61 | 5.0 | 0.352 | 0.0777 | 0.6 |
| 128 | 29.76 | 5.0 | 0.384 | 0.0646 | 0.8 |
| 129 | 29.91 | 4.9 | 0.189 | 0.0965 | 0.1 |
| 130 | 30.18 | 4.8 | 0.357 | 0.0878 | 0.5 |
| 131 | 30.52 | 4.6 | 0.329 | 0.0939 | 0.4 |
| 132 | 30.66 | 4.5 | 0.404 | 0.0857 | 0.5 |

The heat capacity comes to 2.43 MJ/(m³ K), and the last column to 0.257 W/(m K). The mean mode moves at 0.40 km/s and has a width of 0.42 THz, against a mean spacing between branches of 30.81/132 = 0.23 THz. Weighted by the particle conductivity, the median speed is 1.64 km/s, the median lifetime 1.6 ps and the median mean free path 2.4 nm.

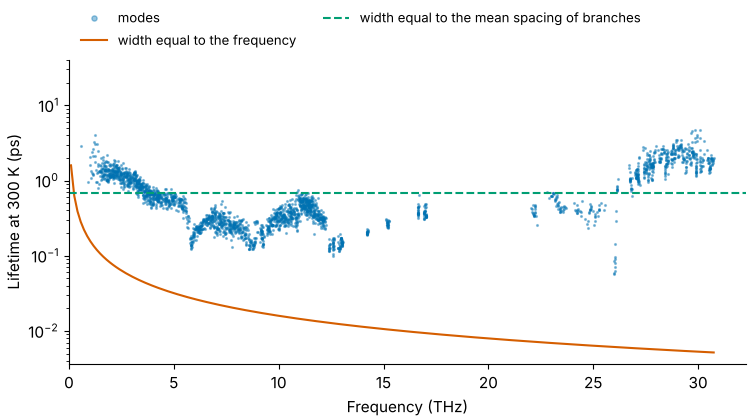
The lifetimes at 300 K of 2,500 modes of ordering F1-25, picked at random from the mesh's distinct wave vectors. Modes below the dashed line overlap their neighbours, as do some above it where branches crowd. Below the solid line a mode would hardly oscillate, and none of those drawn lies there.

#### The conductivity

Conductivities are in W/(m K). x, y and z are the Cartesian axes in which the conventional cell's unit vectors are a = (1.000, 0.001, −0.009), b = (0.455, 0.891, −0.005), c = (0.238, 0.155, 0.959).

| T (K) | xx | yy | zz | yz | xz | xy | Mean as particles | Mean between branches | Mean in total | Width ÷ frequency, capped at 100%, mean by heat capacity |
| --- | --- | --- | --- | --- | --- | --- | --- | --- | --- | --- |
| 50 | 2.589 | 3.113 | 1.738 | 0.110 | −0.087 | −0.111 | 2.429 | 0.051 | 2.480 | 0.6% |
| 100 | 1.097 | 1.245 | 0.877 | 0.040 | −0.020 | −0.054 | 0.863 | 0.210 | 1.073 | 1.9% |
| 150 | 0.855 | 0.925 | 0.778 | 0.019 | −0.011 | −0.029 | 0.515 | 0.338 | 0.853 | 3.1% |
| 200 | 0.788 | 0.825 | 0.775 | 0.009 | −0.009 | −0.016 | 0.374 | 0.422 | 0.796 | 4.1% |
| 300 | 0.762 | 0.771 | 0.810 | −0.001 | −0.006 | −0.003 | 0.257 | 0.525 | 0.781 | 5.8% |
| 400 | 0.765 | 0.763 | 0.843 | −0.004 | −0.004 | 0.003 | 0.204 | 0.586 | 0.790 | 7.5% |
| 500 | 0.771 | 0.763 | 0.865 | −0.006 | −0.002 | 0.007 | 0.172 | 0.628 | 0.800 | 9.0% |
| 600 | 0.778 | 0.767 | 0.880 | −0.007 | −0.002 | 0.009 | 0.149 | 0.659 | 0.808 | 10.6% |
| 750 | 0.786 | 0.774 | 0.892 | −0.007 | −0.001 | 0.011 | 0.124 | 0.693 | 0.817 | 13.0% |
| 900 | 0.793 | 0.781 | 0.900 | −0.008 | −0.002 | 0.013 | 0.106 | 0.718 | 0.825 | 15.4% |

At 300 K the principal values are 0.760, 0.772 and 0.811, and the terms between branches give 67% of the mean. From 300 to 600 K the mean goes as T to the power 0.05, where particles with a classical heat capacity would give −1. The value at 50 K hangs on few modes, and is the least sure.

With the heat capacity C, the mean conductivity gives the diffusivity κ/C, which sets how fast a change of temperature spreads, and the effusivity √(κC), which sets how much heat a surface takes up.

| T (K) | κ (W/(m K)) | C (MJ/(m³ K)) | Diffusivity (mm²/s) | Effusivity (W √s/(m² K)) |
| --- | --- | --- | --- | --- |
| 100 | 1.07 | 1.15 | 0.936 | 1110 |
| 300 | 0.781 | 2.43 | 0.321 | 1380 |
| 600 | 0.808 | 2.99 | 0.271 | 1550 |

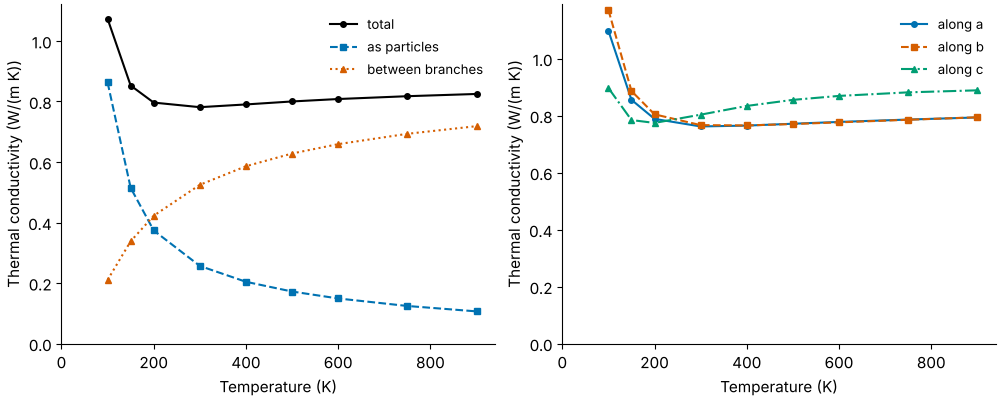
The lattice's thermal conductivity of ordering F1-25, from the first run (on a mesh, with Lorentzian lines), as the mean over directions with its two parts (left), and in total along the conventional cell's axes (right).

#### Which phonons carry it

| Frequency (THz) | Particle conductivity at 300 K (mW/(m K)) |
| --- | --- |
| 0.00 to 1.54 | 127.9 |
| 1.54 to 3.08 | 68.0 |
| 3.08 to 4.62 | 20.4 |
| 4.62 to 6.16 | 6.4 |
| 6.16 to 7.70 | 4.4 |
| 7.70 to 9.24 | 2.7 |
| 9.24 to 10.78 | 2.6 |
| 10.78 to 12.32 | 3.2 |
| 12.32 to 13.86 | 0.2 |
| 13.86 to 15.39 | 0.1 |
| 15.39 to 16.93 | 0.0 |
| 16.93 to 18.47 | 0.0 |
| 18.47 to 20.01 | 0.0 |
| 20.01 to 21.55 | 0.0 |
| 21.55 to 23.09 | 3.6 |
| 23.09 to 24.63 | 3.2 |
| 24.63 to 26.17 | 2.6 |
| 26.17 to 27.71 | 1.3 |
| 27.71 to 29.25 | 6.3 |
| 29.25 to 30.79 | 3.7 |

| Mean free path up to (nm) | Share of the particle conductivity |
| --- | --- |
| 0.060 | 0.4% |
| 0.12 | 2.5% |
| 0.24 | 6.8% |
| 0.48 | 14.8% |
| 0.96 | 28.5% |
| 1.9 | 46.1% |
| 3.9 | 61.4% |
| 7.7 | 79.0% |
| 15 | 90.2% |

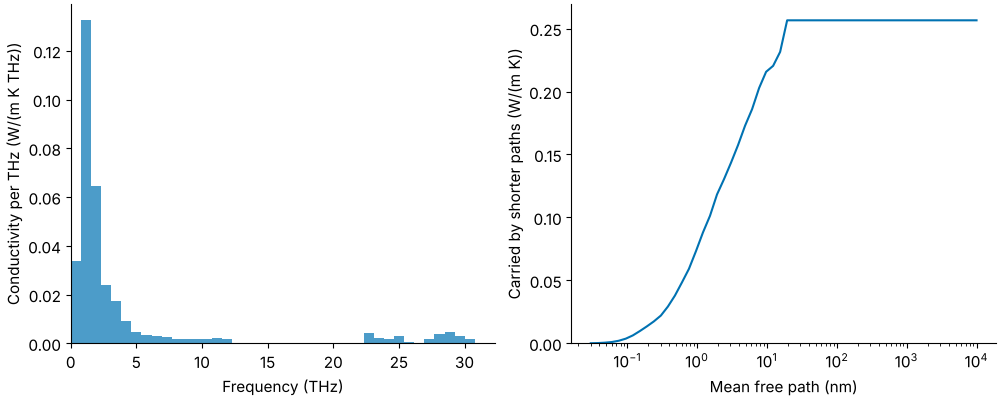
Which phonons of ordering F1-25 carry the particle part of the conductivity at 300 K, by frequency (left) and accumulated over mean free path (right). Half of it comes from under 1.5 THz, and half from paths shorter than 2.4 nm.

Walls a distance L apart add a rate of about v/L to each mode. This is the mean conductivity with them, taking the terms between branches as unchanged, beside that of an isotopically pure crystal.

| T (K) | Large crystal | L = 10 nm | L = 30 nm | L = 100 nm | L = 1,000 nm | No isotopes |
| --- | --- | --- | --- | --- | --- | --- |
| 100 | 1.07 | 0.603 | 0.778 | 0.934 | 1.05 | 1.08 |
| 300 | 0.781 | 0.717 | 0.751 | 0.770 | 0.780 | 0.788 |
| 600 | 0.808 | 0.787 | 0.799 | 0.805 | 0.808 | 0.815 |

#### Convergence

At 300 K, as means over directions in W/(m K):

| Run | Wave vectors | Range of the constants (Å) | As particles | Between branches | Total |
| --- | --- | --- | --- | --- | --- |
| Main | 100 | 4.93 | 0.257 | 0.525 | 0.781 |
| Coarser mesh | 36 | 4.93 | 0.224 | 0.523 | 0.748 |
| Coarser mesh and shorter range | 36 | 4.04 | 0.198 | 0.532 | 0.730 |

The runs' differences give an error bar on the mean at 300 K. Where the finer mesh gives more, what a mesh misses is taken to go as its spacing.

| Source | Arithmetic | Change (W/(m K)) |
| --- | --- | --- |
| Mesh, carried on to an endless one | (0.781 − 0.748)/(∛(100/36) − 1) | 0.081 |
| Range of the constants | 0.730 − 0.748 | −0.018 |

The root of the sum of their squares is 0.083 W/(m K).

A finite mesh misses the longest sound waves, and relaxation times treat collisions that keep the crystal momentum as if they resisted the flow. Both tend to make the value too low, and leaving out four-phonon scattering and defects makes it too high.

### Ordering F1-40

The structure (44 atoms in the primitive cell) is at rest in the potential, and its harmonic constants come from a supercell of 3080 atoms.

#### How anharmonic it is

Six supercells were drawn at each temperature from the harmonic phonons' own distribution of displacements, with zero-point motion and without modes under 0.3 THz. The measure is the rms of the force that the harmonic constants miss, over the rms of the whole force. The test's supercell is smaller than the phonons', and has harmonic constants of its own. Perturbation theory is taken here to be rough where that passes 0.4.

| T (K) | All atoms | Na | Cu | Cr | O | Li |
| --- | --- | --- | --- | --- | --- | --- |
| 100 | 0.201 | 0.268 | 0.438 | 0.180 | 0.209 | 0.489 |
| 300 | 0.373 | 0.423 | 0.835 | 0.265 | 0.414 | 0.724 |
| 600 | 0.706 | 0.626 | 0.807 | 0.353 | 0.738 | 0.963 |

#### Third-order force constants

Each atom of the primitive cell was moved by ±0.03 Å along each axis, together with each atom within 4.85 Å of it, in a supercell of 176 atoms. That took 62,712 supercells. From the force F on a third atom, Φ = −[F(+,+) − F(+,−) − F(−,+) + F(−,−)]/(4h²), where h is the step. The constants were kept for the 32,936 ordered sets of three atoms, the first in the primitive cell, that all lie within that range of one another. They should not depend on the order of the three, and averaging over the orders changed them by 0.38%. They should also sum to zero over any one atom, since moving the whole crystal costs nothing. The cut-off breaks that rule slightly, and restoring it changed them by 1.09%.

#### Widths

A mode decays into two others, or merges with one, at a rate given by the golden rule, and its width is that rate over 2π. The sum runs over a mesh of 100 wave vectors, of which 51 are distinct, with tetrahedra for the conservation of energy. Natural isotopes add a width that doesn't depend on temperature. Widths here are full widths in THz, and a lifetime is τ = 1/(2π × width). These are the optical modes at Γ. The rule fails for a mode that is wider than its frequency, and overstates the isotopes' width in a flat branch. No separate long-range electric term is added to the phonons, so the splitting of longitudinal from transverse optical modes is missing at Γ and rough near it.

| Mode | THz | Width at 100 K | 300 K | 600 K | From isotopes | Lifetime at 300 K (ps) |
| --- | --- | --- | --- | --- | --- | --- |
| 4 | 0.85 | 0.1627 | 0.5443 | overdamped | 0.0000 | 0.292 |
| 5 | 1.07 | 0.1664 | 0.5503 | overdamped | 0.0000 | 0.289 |
| 6 | 1.55 | 0.1767 | 0.5773 | 1.1675 | 0.0001 | 0.276 |
| 7 | 1.74 | 0.1260 | 0.4293 | 0.8737 | 0.0000 | 0.371 |
| 8 | 1.93 | 0.4357 | 1.3617 | overdamped | 0.0005 | 0.117 |
| 9 | 2.03 | 0.1042 | 0.3443 | 0.6986 | 0.0001 | 0.462 |
| 10 | 2.17 | 0.1777 | 0.5887 | 1.1963 | 0.0001 | 0.270 |
| 11 | 2.23 | 0.0922 | 0.3115 | 0.6331 | 0.0001 | 0.511 |
| 12 | 2.40 | 0.1560 | 0.5470 | 1.1166 | 0.0001 | 0.291 |
| 13 | 2.44 | 0.1722 | 0.5871 | 1.1988 | 0.0002 | 0.271 |
| 14 | 2.60 | 0.1585 | 0.5299 | 1.0770 | 0.0001 | 0.300 |
| 15 | 2.68 | 0.1507 | 0.4982 | 1.0094 | 0.0001 | 0.319 |
| 16 | 2.98 | 0.1134 | 0.3715 | 0.7528 | 0.0002 | 0.428 |
| 17 | 2.99 | 0.1467 | 0.4942 | 1.0036 | 0.0002 | 0.322 |
| 18 | 3.11 | 0.1038 | 0.3364 | 0.6805 | 0.0004 | 0.473 |
| 19 | 3.13 | 0.1044 | 0.3651 | 0.7468 | 0.0002 | 0.436 |
| 20 | 3.36 | 0.0804 | 0.2691 | 0.5468 | 0.0003 | 0.591 |
| 21 | 3.41 | 0.1183 | 0.3918 | 0.7947 | 0.0001 | 0.406 |
| 22 | 3.49 | 0.0851 | 0.2793 | 0.5659 | 0.0002 | 0.570 |
| 23 | 3.60 | 0.1239 | 0.4120 | 0.8370 | 0.0003 | 0.386 |
| 24 | 3.66 | 0.1194 | 0.3882 | 0.7856 | 0.0003 | 0.410 |
| 25 | 3.74 | 0.1133 | 0.3674 | 0.7434 | 0.0001 | 0.433 |
| 26 | 3.86 | 0.1339 | 0.4495 | 0.9144 | 0.0003 | 0.354 |
| 27 | 3.91 | 0.1327 | 0.4339 | 0.8791 | 0.0003 | 0.367 |
| 28 | 4.01 | 0.1270 | 0.4183 | 0.8485 | 0.0002 | 0.380 |
| 29 | 4.10 | 0.0893 | 0.2904 | 0.5883 | 0.0004 | 0.547 |
| 30 | 4.21 | 0.1043 | 0.3478 | 0.7069 | 0.0004 | 0.457 |
| 31 | 4.37 | 0.1200 | 0.3913 | 0.7928 | 0.0002 | 0.406 |
| 32 | 4.44 | 0.1377 | 0.4483 | 0.9092 | 0.0002 | 0.355 |
| 33 | 4.58 | 0.1311 | 0.4298 | 0.8726 | 0.0006 | 0.370 |
| 34 | 4.65 | 0.1161 | 0.3864 | 0.7865 | 0.0002 | 0.412 |
| 35 | 4.81 | 0.0828 | 0.2816 | 0.5764 | 0.0011 | 0.563 |
| 36 | 5.00 | 0.2658 | 0.8574 | 1.7392 | 0.0015 | 0.185 |
| 37 | 5.08 | 0.3879 | 1.1983 | 2.4185 | 0.0000 | 0.133 |
| 38 | 5.40 | 0.2030 | 0.6626 | 1.3461 | 0.0022 | 0.239 |
| 39 | 5.56 | 0.2815 | 0.9352 | 1.9048 | 0.0005 | 0.170 |
| 40 | 5.64 | 0.3548 | 1.1962 | 2.4422 | 0.0091 | 0.132 |
| 41 | 5.67 | 0.4805 | 1.6244 | 3.3230 | 0.0457 | 0.0953 |
| 42 | 5.77 | 0.2194 | 0.6983 | 1.4152 | 0.0111 | 0.224 |
| 43 | 6.03 | 0.3154 | 1.0429 | 2.1204 | 0.0103 | 0.151 |
| 44 | 6.17 | 0.3020 | 0.9434 | 1.9070 | 0.0061 | 0.168 |
| 45 | 6.49 | 0.1911 | 0.5964 | 1.2062 | 0.0011 | 0.266 |
| 46 | 6.56 | 0.4249 | 1.3166 | 2.6540 | 0.0097 | 0.120 |
| 47 | 6.70 | 0.2471 | 0.7634 | 1.5402 | 0.0145 | 0.205 |
| 48 | 6.86 | 0.2017 | 0.6465 | 1.3084 | 0.0051 | 0.244 |
| 49 | 6.89 | 0.3148 | 0.9571 | 1.9240 | 0.0031 | 0.166 |
| 50 | 7.06 | 0.1384 | 0.4287 | 0.8662 | 0.0041 | 0.368 |
| 51 | 7.15 | 0.2374 | 0.7123 | 1.4313 | 0.0183 | 0.218 |
| 52 | 7.17 | 0.2654 | 0.8163 | 1.6457 | 0.0091 | 0.193 |
| 53 | 7.31 | 0.2324 | 0.7183 | 1.4468 | 0.0049 | 0.220 |
| 54 | 7.42 | 0.1944 | 0.5855 | 1.1796 | 0.0028 | 0.271 |
| 55 | 7.68 | 0.2819 | 0.8450 | 1.6962 | 0.0086 | 0.186 |
| 56 | 7.70 | 0.4492 | 1.3046 | 2.6107 | 0.1039 | 0.113 |
| 57 | 7.84 | 0.3274 | 0.9432 | 1.8867 | 0.0137 | 0.166 |
| 58 | 8.10 | 0.3781 | 1.1503 | 2.3136 | 0.0254 | 0.135 |
| 59 | 8.25 | 0.2873 | 0.8599 | 1.7266 | 0.0163 | 0.182 |
| 60 | 8.33 | 0.3065 | 0.8917 | 1.7834 | 0.0024 | 0.178 |
| 61 | 8.54 | 0.2932 | 0.8027 | 1.5942 | 0.0119 | 0.195 |
| 62 | 8.82 | 0.3379 | 1.1129 | 2.2629 | 0.0000 | 0.143 |
| 63 | 8.96 | 0.3965 | 1.1470 | 2.2936 | 0.0903 | 0.129 |
| 64 | 9.02 | 0.4820 | 1.3794 | 2.7545 | 0.0652 | 0.110 |
| 65 | 9.22 | 0.2804 | 0.8962 | 1.8147 | 0.0252 | 0.173 |
| 66 | 9.59 | 0.1406 | 0.4010 | 0.8022 | 0.0000 | 0.397 |
| 67 | 9.69 | 0.2568 | 0.8164 | 1.6527 | 0.0851 | 0.177 |
| 68 | 9.87 | 0.1445 | 0.4262 | 0.8564 | 0.0208 | 0.356 |
| 69 | 9.90 | 0.2728 | 0.8271 | 1.6651 | 0.0401 | 0.184 |
| 70 | 10.01 | 0.2273 | 0.6330 | 1.2617 | 0.0099 | 0.248 |
| 71 | 10.03 | 0.2608 | 0.7489 | 1.4986 | 0.0354 | 0.203 |
| 72 | 10.23 | 0.2833 | 0.7982 | 1.5951 | 0.0101 | 0.197 |
| 73 | 10.39 | 0.2099 | 0.5525 | 1.0947 | 0.0450 | 0.266 |
| 74 | 10.45 | 0.2175 | 0.5931 | 1.1817 | 0.0176 | 0.261 |
| 75 | 10.55 | 0.2551 | 0.6705 | 1.3260 | 0.0101 | 0.234 |
| 76 | 10.67 | 0.2346 | 0.6549 | 1.3042 | 0.0234 | 0.235 |
| 77 | 10.81 | 0.2465 | 0.6504 | 1.2854 | 0.0331 | 0.233 |
| 78 | 10.86 | 0.1290 | 0.3357 | 0.6629 | 0.0086 | 0.462 |
| 79 | 10.99 | 0.2116 | 0.5560 | 1.0985 | 0.0318 | 0.271 |
| 80 | 11.02 | 0.1903 | 0.4566 | 0.8920 | 0.0110 | 0.340 |
| 81 | 11.11 | 0.1680 | 0.4457 | 0.8828 | 0.0095 | 0.350 |
| 82 | 11.14 | 0.1213 | 0.2890 | 0.5650 | 0.0036 | 0.544 |
| 83 | 11.21 | 0.1710 | 0.4322 | 0.8492 | 0.0184 | 0.353 |
| 84 | 11.25 | 0.1788 | 0.4473 | 0.8785 | 0.0011 | 0.355 |
| 85 | 11.37 | 0.1923 | 0.4615 | 0.9006 | 0.0057 | 0.341 |
| 86 | 11.42 | 0.3166 | 0.7652 | 1.4959 | 0.0157 | 0.204 |
| 87 | 11.49 | 0.2384 | 0.6149 | 1.2118 | 0.0067 | 0.256 |
| 88 | 11.54 | 0.3453 | 0.7803 | 1.5093 | 0.0039 | 0.203 |
| 89 | 11.61 | 0.2296 | 0.5323 | 1.0332 | 0.0047 | 0.296 |
| 90 | 11.70 | 0.1683 | 0.3976 | 0.7748 | 0.0157 | 0.385 |
| 91 | 11.75 | 0.2903 | 0.7025 | 1.3701 | 0.0182 | 0.221 |
| 92 | 11.85 | 0.1175 | 0.2875 | 0.5637 | 0.0070 | 0.540 |
| 93 | 11.93 | 0.2637 | 0.6114 | 1.1865 | 0.0097 | 0.256 |
| 94 | 12.03 | 0.3597 | 0.8441 | 1.6383 | 0.0359 | 0.181 |
| 95 | 12.14 | 0.3522 | 0.8084 | 1.5660 | 0.0221 | 0.192 |
| 96 | 12.34 | 0.3919 | 0.9332 | 1.8177 | 0.0025 | 0.170 |
| 97 | 12.41 | 0.4119 | 0.9663 | 1.8778 | 0.0538 | 0.156 |
| 98 | 12.54 | 0.2898 | 0.6908 | 1.3519 | 0.0564 | 0.213 |
| 99 | 13.30 | 0.3953 | 0.9029 | 1.7475 | 0.0000 | 0.176 |
| 100 | 13.35 | 0.2789 | 0.6724 | 1.3295 | 0.0000 | 0.237 |
| 101 | 15.02 | 0.1783 | 0.3797 | 0.7442 | 0.2560 | 0.250 |
| 102 | 16.41 | 0.1171 | 0.2645 | 0.5330 | 0.0759 | 0.468 |
| 103 | 16.80 | 0.0794 | 0.1906 | 0.3951 | 0.1595 | 0.455 |
| 104 | 17.47 | 0.0823 | 0.1711 | 0.3397 | 0.2639 | 0.366 |
| 105 | 21.92 | 0.1469 | 0.3177 | 0.6171 | 0.0000 | 0.501 |
| 106 | 22.83 | 0.0771 | 0.1626 | 0.3144 | 0.0438 | 0.771 |
| 107 | 23.36 | 0.2112 | 0.4150 | 0.7790 | 0.0224 | 0.364 |
| 108 | 25.08 | 0.1156 | 0.2247 | 0.4236 | 0.0108 | 0.676 |
| 109 | 25.27 | 0.1550 | 0.3121 | 0.5849 | 0.0153 | 0.486 |
| 110 | 26.58 | 0.0400 | 0.0978 | 0.1914 | 0.1588 | 0.620 |
| 111 | 26.80 | 0.0846 | 0.2226 | 0.4420 | 0.0000 | 0.715 |
| 112 | 27.06 | 0.0485 | 0.1268 | 0.2505 | 0.0000 | 1.26 |
| 113 | 27.28 | 0.0587 | 0.1250 | 0.2372 | 0.0250 | 1.06 |
| 114 | 27.43 | 0.0847 | 0.1782 | 0.3364 | 0.0115 | 0.839 |
| 115 | 27.52 | 0.0735 | 0.1832 | 0.3585 | 0.0310 | 0.743 |
| 116 | 27.72 | 0.0968 | 0.2381 | 0.4620 | 0.0459 | 0.560 |
| 117 | 27.81 | 0.1063 | 0.2944 | 0.5846 | 0.0047 | 0.532 |
| 118 | 27.99 | 0.0760 | 0.1755 | 0.3360 | 0.0496 | 0.707 |
| 119 | 28.04 | 0.0863 | 0.2311 | 0.4564 | 0.0208 | 0.632 |
| 120 | 28.23 | 0.0689 | 0.1349 | 0.2485 | 0.0006 | 1.17 |
| 121 | 28.50 | 0.0733 | 0.1981 | 0.3911 | 0.0218 | 0.724 |
| 122 | 28.62 | 0.0511 | 0.1280 | 0.2481 | 0.0302 | 1.01 |
| 123 | 28.74 | 0.0994 | 0.2511 | 0.4869 | 0.0400 | 0.547 |
| 124 | 28.81 | 0.0668 | 0.1564 | 0.2985 | 0.0084 | 0.966 |
| 125 | 29.06 | 0.0401 | 0.0952 | 0.1822 | 0.0506 | 1.09 |
| 126 | 29.16 | 0.0835 | 0.1790 | 0.3347 | 0.0276 | 0.770 |
| 127 | 29.38 | 0.0419 | 0.0972 | 0.1844 | 0.0027 | 1.59 |
| 128 | 29.45 | 0.0508 | 0.1114 | 0.2090 | 0.0196 | 1.21 |
| 129 | 29.49 | 0.0585 | 0.1441 | 0.2772 | 0.0201 | 0.970 |
| 130 | 29.90 | 0.0474 | 0.1084 | 0.2048 | 0.0505 | 1.00 |
| 131 | 30.07 | 0.0694 | 0.1574 | 0.2970 | 0.0211 | 0.891 |
| 132 | 30.25 | 0.0481 | 0.1007 | 0.1865 | 0.0086 | 1.46 |

Over the whole mesh at 300 K, with the branches numbered by frequency and the means weighted by heat capacity:

| Branch | Mean THz | Heat capacity (kJ/(m³ K)) | Mean speed (km/s) | Mean width (THz) | Particle conductivity (mW/(m K)) |
| --- | --- | --- | --- | --- | --- |
| 1 | 0.83 | 24.9 | 0.839 | 0.7419 | 6.7 |
| 2 | 1.11 | 24.8 | 1.216 | 0.3380 | 15.2 |
| 3 | 1.33 | 24.8 | 1.060 | 0.3658 | 7.4 |
| 4 | 1.47 | 25.0 | 1.077 | 0.4396 | 6.8 |
| 5 | 1.62 | 25.0 | 0.963 | 0.5030 | 5.4 |
| 6 | 1.76 | 25.0 | 0.736 | 0.6777 | 2.2 |
| 7 | 1.90 | 25.0 | 0.662 | 0.5594 | 2.0 |
| 8 | 2.02 | 24.9 | 0.684 | 0.5143 | 1.8 |
| 9 | 2.13 | 24.9 | 0.692 | 0.4621 | 2.0 |
| 10 | 2.26 | 24.9 | 0.532 | 0.4855 | 1.0 |
| 11 | 2.39 | 24.8 | 0.608 | 0.5328 | 1.4 |
| 12 | 2.51 | 24.8 | 0.571 | 0.5075 | 1.1 |
| 13 | 2.62 | 24.8 | 0.480 | 0.5322 | 0.8 |
| 14 | 2.72 | 24.8 | 0.431 | 0.4832 | 0.6 |
| 15 | 2.82 | 24.7 | 0.496 | 0.4362 | 0.9 |
| 16 | 2.94 | 24.7 | 0.436 | 0.4557 | 0.7 |
| 17 | 3.04 | 24.7 | 0.410 | 0.4228 | 0.7 |
| 18 | 3.12 | 24.6 | 0.415 | 0.3993 | 0.7 |
| 19 | 3.20 | 24.6 | 0.391 | 0.3832 | 0.6 |
| 20 | 3.28 | 24.6 | 0.344 | 0.3577 | 0.5 |
| 21 | 3.35 | 24.6 | 0.387 | 0.3640 | 0.7 |
| 22 | 3.44 | 24.5 | 0.353 | 0.3743 | 0.5 |
| 23 | 3.53 | 24.5 | 0.338 | 0.3971 | 0.4 |
| 24 | 3.60 | 24.5 | 0.342 | 0.3960 | 0.5 |
| 25 | 3.69 | 24.4 | 0.348 | 0.4086 | 0.5 |
| 26 | 3.78 | 24.4 | 0.379 | 0.4128 | 0.6 |
| 27 | 3.87 | 24.4 | 0.400 | 0.4069 | 0.7 |
| 28 | 3.95 | 24.3 | 0.364 | 0.4233 | 0.5 |
| 29 | 4.05 | 24.3 | 0.411 | 0.4154 | 0.7 |
| 30 | 4.18 | 24.2 | 0.405 | 0.4696 | 0.6 |
| 31 | 4.29 | 24.2 | 0.493 | 0.4684 | 0.8 |
| 32 | 4.40 | 24.1 | 0.471 | 0.4401 | 0.8 |
| 33 | 4.56 | 24.1 | 0.495 | 0.4665 | 0.9 |
| 34 | 4.70 | 24.0 | 0.394 | 0.4481 | 0.5 |
| 35 | 4.83 | 23.9 | 0.293 | 0.4371 | 0.3 |
| 36 | 4.96 | 23.9 | 0.308 | 0.6231 | 0.3 |
| 37 | 5.14 | 23.8 | 0.296 | 1.0227 | 0.1 |
| 38 | 5.29 | 23.7 | 0.404 | 0.7644 | 0.4 |
| 39 | 5.44 | 23.6 | 0.389 | 0.7430 | 0.3 |
| 40 | 5.69 | 23.5 | 0.353 | 1.2008 | 0.2 |
| 41 | 5.80 | 23.4 | 0.487 | 1.2003 | 0.3 |
| 42 | 5.92 | 23.3 | 0.454 | 1.0156 | 0.3 |
| 43 | 6.06 | 23.3 | 0.326 | 0.9497 | 0.2 |
| 44 | 6.20 | 23.2 | 0.407 | 0.9415 | 0.3 |
| 45 | 6.35 | 23.1 | 0.490 | 0.8572 | 0.4 |
| 46 | 6.56 | 23.0 | 0.390 | 0.6951 | 0.3 |
| 47 | 6.67 | 22.9 | 0.335 | 0.7339 | 0.2 |
| 48 | 6.77 | 22.8 | 0.384 | 0.6598 | 0.3 |
| 49 | 6.87 | 22.8 | 0.439 | 0.6737 | 0.4 |
| 50 | 6.99 | 22.7 | 0.356 | 0.6666 | 0.3 |
| 51 | 7.09 | 22.6 | 0.365 | 0.7183 | 0.3 |
| 52 | 7.18 | 22.6 | 0.444 | 0.7319 | 0.5 |
| 53 | 7.30 | 22.5 | 0.500 | 0.6954 | 0.6 |
| 54 | 7.42 | 22.4 | 0.353 | 0.6988 | 0.2 |
| 55 | 7.55 | 22.3 | 0.486 | 0.8188 | 0.5 |
| 56 | 7.71 | 22.2 | 0.410 | 1.1509 | 0.2 |
| 57 | 7.86 | 22.1 | 0.603 | 1.0624 | 0.6 |
| 58 | 8.03 | 22.0 | 0.635 | 1.1655 | 0.5 |
| 59 | 8.20 | 21.8 | 0.684 | 1.2553 | 0.6 |
| 60 | 8.38 | 21.7 | 0.740 | 1.0860 | 0.7 |
| 61 | 8.60 | 21.5 | 0.349 | 0.8271 | 0.2 |
| 62 | 8.91 | 21.3 | 0.256 | 1.4934 | 0.1 |
| 63 | 9.05 | 21.2 | 0.415 | 1.4780 | 0.2 |
| 64 | 9.21 | 21.1 | 0.434 | 1.2463 | 0.2 |
| 65 | 9.40 | 20.9 | 0.333 | 0.8566 | 0.2 |
| 66 | 9.67 | 20.7 | 0.235 | 0.6270 | 0.1 |
| 67 | 9.75 | 20.6 | 0.285 | 0.7186 | 0.2 |
| 68 | 9.87 | 20.5 | 0.227 | 0.6771 | 0.1 |
| 69 | 9.96 | 20.4 | 0.224 | 0.7047 | 0.1 |
| 70 | 10.05 | 20.4 | 0.206 | 0.6312 | 0.1 |
| 71 | 10.13 | 20.3 | 0.262 | 0.5952 | 0.1 |
| 72 | 10.27 | 20.2 | 0.244 | 0.7080 | 0.1 |
| 73 | 10.39 | 20.1 | 0.289 | 0.6995 | 0.2 |
| 74 | 10.50 | 20.0 | 0.314 | 0.7623 | 0.2 |
| 75 | 10.63 | 19.9 | 0.264 | 0.6575 | 0.1 |
| 76 | 10.72 | 19.8 | 0.274 | 0.5577 | 0.2 |
| 77 | 10.81 | 19.7 | 0.306 | 0.5833 | 0.2 |
| 78 | 10.89 | 19.6 | 0.243 | 0.5250 | 0.1 |
| 79 | 10.97 | 19.6 | 0.237 | 0.4583 | 0.2 |
| 80 | 11.03 | 19.5 | 0.255 | 0.4412 | 0.2 |
| 81 | 11.10 | 19.5 | 0.198 | 0.4061 | 0.1 |
| 82 | 11.15 | 19.4 | 0.218 | 0.3947 | 0.2 |
| 83 | 11.21 | 19.4 | 0.240 | 0.3920 | 0.2 |
| 84 | 11.28 | 19.3 | 0.205 | 0.3977 | 0.1 |
| 85 | 11.36 | 19.2 | 0.227 | 0.4763 | 0.1 |
| 86 | 11.44 | 19.2 | 0.250 | 0.5489 | 0.1 |
| 87 | 11.51 | 19.1 | 0.241 | 0.6569 | 0.1 |
| 88 | 11.58 | 19.0 | 0.216 | 0.6395 | 0.1 |
| 89 | 11.63 | 19.0 | 0.214 | 0.6323 | 0.1 |
| 90 | 11.71 | 18.9 | 0.276 | 0.5968 | 0.2 |
| 91 | 11.78 | 18.9 | 0.227 | 0.6281 | 0.1 |
| 92 | 11.86 | 18.8 | 0.305 | 0.6940 | 0.2 |
| 93 | 11.96 | 18.7 | 0.250 | 0.6507 | 0.1 |
| 94 | 12.04 | 18.6 | 0.212 | 0.7329 | 0.1 |
| 95 | 12.13 | 18.5 | 0.261 | 0.8027 | 0.1 |
| 96 | 12.25 | 18.4 | 0.314 | 0.6649 | 0.2 |
| 97 | 12.39 | 18.3 | 0.227 | 0.8154 | 0.1 |
| 98 | 12.57 | 18.1 | 0.438 | 1.0046 | 0.2 |
| 99 | 13.21 | 17.6 | 0.253 | 1.5817 | 0.0 |
| 100 | 13.46 | 17.3 | 0.338 | 1.5137 | 0.1 |
| 101 | 15.03 | 15.9 | 0.149 | 0.5993 | 0.0 |
| 102 | 16.38 | 14.6 | 0.086 | 0.4163 | 0.0 |
| 103 | 16.80 | 14.2 | 0.085 | 0.3747 | 0.0 |
| 104 | 17.48 | 13.6 | 0.047 | 0.5523 | 0.0 |
| 105 | 22.29 | 9.6 | 0.870 | 0.3191 | 1.7 |
| 106 | 22.84 | 9.2 | 0.721 | 0.2685 | 1.2 |
| 107 | 23.59 | 8.6 | 1.395 | 0.4351 | 2.5 |
| 108 | 25.25 | 7.5 | 0.779 | 0.3487 | 0.9 |
| 109 | 25.60 | 7.3 | 1.229 | 0.3044 | 2.9 |
| 110 | 26.60 | 6.6 | 0.138 | 0.2545 | 0.0 |
| 111 | 26.89 | 6.5 | 0.270 | 0.3079 | 0.1 |
| 112 | 27.18 | 6.3 | 0.241 | 0.2280 | 0.1 |
| 113 | 27.34 | 6.2 | 0.338 | 0.1943 | 0.3 |
| 114 | 27.48 | 6.1 | 0.182 | 0.2570 | 0.1 |
| 115 | 27.61 | 6.1 | 0.390 | 0.1864 | 0.3 |
| 116 | 27.74 | 6.0 | 0.215 | 0.2242 | 0.1 |
| 117 | 27.88 | 5.9 | 0.308 | 0.1712 | 0.2 |
| 118 | 28.02 | 5.8 | 0.361 | 0.1820 | 0.3 |
| 119 | 28.15 | 5.8 | 0.314 | 0.1579 | 0.2 |
| 120 | 28.32 | 5.7 | 0.393 | 0.1994 | 0.4 |
| 121 | 28.46 | 5.6 | 0.347 | 0.2322 | 0.2 |
| 122 | 28.62 | 5.5 | 0.376 | 0.2019 | 0.3 |
| 123 | 28.75 | 5.5 | 0.276 | 0.2153 | 0.1 |
| 124 | 28.88 | 5.4 | 0.359 | 0.1854 | 0.3 |
| 125 | 29.05 | 5.3 | 0.343 | 0.1578 | 0.3 |
| 126 | 29.16 | 5.3 | 0.357 | 0.1681 | 0.3 |
| 127 | 29.30 | 5.2 | 0.398 | 0.1921 | 0.3 |
| 128 | 29.49 | 5.1 | 0.361 | 0.1385 | 0.3 |
| 129 | 29.67 | 5.0 | 0.438 | 0.1648 | 0.5 |
| 130 | 29.93 | 4.9 | 0.318 | 0.1503 | 0.2 |
| 131 | 30.15 | 4.8 | 0.388 | 0.1521 | 0.4 |
| 132 | 30.46 | 4.6 | 0.419 | 0.1245 | 0.4 |

The heat capacity comes to 2.44 MJ/(m³ K), and the last column to 0.0972 W/(m K). The mean mode moves at 0.42 km/s and has a width of 0.63 THz, against a mean spacing between branches of 30.63/132 = 0.23 THz. Weighted by the particle conductivity, the median speed is 1.13 km/s, the median lifetime 0.48 ps and the median mean free path 0.50 nm.

#### The conductivity

Conductivities are in W/(m K). x, y and z are the Cartesian axes in which the conventional cell's unit vectors are a = (1.000, 0.004, −0.002), b = (0.451, 0.892, −0.008), c = (0.251, 0.117, 0.961).

| T (K) | xx | yy | zz | yz | xz | xy | Mean as particles | Mean between branches | Mean in total | Width ÷ frequency, capped at 100%, mean by heat capacity |
| --- | --- | --- | --- | --- | --- | --- | --- | --- | --- | --- |
| 50 | 0.555 | 0.571 | 0.544 | −0.007 | 0.000 | 0.022 | 0.439 | 0.118 | 0.557 | 3.0% |
| 100 | 0.514 | 0.508 | 0.572 | −0.008 | −0.010 | 0.030 | 0.229 | 0.303 | 0.531 | 5.2% |
| 150 | 0.563 | 0.552 | 0.639 | −0.010 | −0.025 | 0.045 | 0.159 | 0.425 | 0.585 | 7.0% |
| 200 | 0.606 | 0.597 | 0.691 | −0.010 | −0.033 | 0.055 | 0.126 | 0.505 | 0.631 | 8.8% |
| 300 | 0.674 | 0.669 | 0.762 | −0.009 | −0.041 | 0.064 | 0.097 | 0.604 | 0.701 | 11.8% |
| 400 | 0.723 | 0.721 | 0.808 | −0.009 | −0.042 | 0.068 | 0.082 | 0.669 | 0.751 | 14.6% |
| 500 | 0.759 | 0.761 | 0.840 | −0.010 | −0.043 | 0.070 | 0.071 | 0.715 | 0.787 | 17.3% |
| 600 | 0.788 | 0.793 | 0.862 | −0.010 | −0.043 | 0.072 | 0.063 | 0.751 | 0.814 | 20.0% |
| 750 | 0.821 | 0.831 | 0.886 | −0.012 | −0.042 | 0.072 | 0.053 | 0.793 | 0.846 | 24.0% |
| 900 | 0.848 | 0.864 | 0.904 | −0.013 | −0.042 | 0.071 | 0.046 | 0.826 | 0.872 | 28.0% |

At 300 K the principal values are 0.604, 0.712 and 0.789, and the terms between branches give 86% of the mean. From 300 to 600 K the mean goes as T to the power 0.22, where particles with a classical heat capacity would give −1. The value at 50 K hangs on few modes, and is the least sure.

With the heat capacity C, the mean conductivity gives the diffusivity κ/C, which sets how fast a change of temperature spreads, and the effusivity √(κC), which sets how much heat a surface takes up.

| T (K) | κ (W/(m K)) | C (MJ/(m³ K)) | Diffusivity (mm²/s) | Effusivity (W √s/(m² K)) |
| --- | --- | --- | --- | --- |
| 100 | 0.531 | 1.17 | 0.453 | 790 |
| 300 | 0.701 | 2.44 | 0.287 | 1310 |
| 600 | 0.814 | 2.99 | 0.272 | 1560 |

#### Which phonons carry it

| Frequency (THz) | Particle conductivity at 300 K (mW/(m K)) |
| --- | --- |
| 0.00 to 1.53 | 37.7 |
| 1.53 to 3.06 | 18.7 |
| 3.06 to 4.59 | 10.2 |
| 4.59 to 6.12 | 3.0 |
| 6.12 to 7.66 | 4.5 |
| 7.66 to 9.19 | 3.2 |
| 9.19 to 10.72 | 1.7 |
| 10.72 to 12.25 | 2.8 |
| 12.25 to 13.78 | 0.6 |
| 13.78 to 15.31 | 0.0 |
| 15.31 to 16.84 | 0.0 |
| 16.84 to 18.37 | 0.0 |
| 18.37 to 19.91 | 0.0 |
| 19.91 to 21.44 | 0.0 |
| 21.44 to 22.97 | 2.7 |
| 22.97 to 24.50 | 2.7 |
| 24.50 to 26.03 | 3.6 |
| 26.03 to 27.56 | 0.8 |
| 27.56 to 29.09 | 2.7 |
| 29.09 to 30.62 | 2.4 |

| Mean free path up to (nm) | Share of the particle conductivity |
| --- | --- |
| 0.030 | 0.2% |
| 0.060 | 1.9% |
| 0.12 | 10.5% |
| 0.24 | 28.0% |
| 0.48 | 48.3% |
| 0.96 | 66.8% |
| 1.9 | 77.6% |
| 3.9 | 93.0% |
| 7.7 | 94.7% |

Walls a distance L apart add a rate of about v/L to each mode. This is the mean conductivity with them, taking the terms between branches as unchanged, beside that of an isotopically pure crystal.

| T (K) | Large crystal | L = 10 nm | L = 30 nm | L = 100 nm | L = 1,000 nm | No isotopes |
| --- | --- | --- | --- | --- | --- | --- |
| 100 | 0.531 | 0.468 | 0.499 | 0.518 | 0.530 | 0.532 |
| 300 | 0.701 | 0.692 | 0.697 | 0.700 | 0.701 | 0.703 |
| 600 | 0.814 | 0.811 | 0.813 | 0.814 | 0.814 | 0.816 |

#### Convergence

At 300 K, as means over directions in W/(m K):

| Run | Wave vectors | Range of the constants (Å) | As particles | Between branches | Total |
| --- | --- | --- | --- | --- | --- |
| Main | 100 | 4.85 | 0.097 | 0.604 | 0.701 |
| Coarser mesh | 36 | 4.85 | 0.082 | 0.599 | 0.681 |
| Coarser mesh and shorter range | 36 | 3.97 | 0.082 | 0.602 | 0.684 |

The runs' differences give an error bar on the mean at 300 K. Where the finer mesh gives more, what a mesh misses is taken to go as its spacing.

| Source | Arithmetic | Change (W/(m K)) |
| --- | --- | --- |
| Mesh, carried on to an endless one | (0.701 − 0.681)/(∛(100/36) − 1) | 0.049 |
| Range of the constants | 0.684 − 0.681 | 0.003 |

The root of the sum of their squares is 0.049 W/(m K).

A finite mesh misses the longest sound waves, and relaxation times treat collisions that keep the crystal momentum as if they resisted the flow. Both tend to make the value too low, and leaving out four-phonon scattering and defects makes it too high.

### Ordering F1-8

The structure (44 atoms in the primitive cell) is at rest in the potential, and its harmonic constants come from a supercell of 3476 atoms.

#### How anharmonic it is

Six supercells were drawn at each temperature from the harmonic phonons' own distribution of displacements, with zero-point motion and without modes under 0.3 THz. The measure is the rms of the force that the harmonic constants miss, over the rms of the whole force. The test's supercell is smaller than the phonons', and has harmonic constants of its own. Perturbation theory is taken here to be rough where that passes 0.4.

| T (K) | All atoms | Li | O | Na | Cr | Cu |
| --- | --- | --- | --- | --- | --- | --- |
| 100 | 0.189 | 0.395 | 0.194 | 0.246 | 0.177 | 0.337 |
| 300 | 0.306 | 0.590 | 0.334 | 0.491 | 0.238 | 0.709 |
| 600 | 0.737 | 0.801 | 0.755 | 0.511 | 0.352 | 0.992 |

#### Third-order force constants

Each atom of the primitive cell was moved by ±0.03 Å along each axis, together with each atom within 5.19 Å of it, in a supercell of 176 atoms. That took 74,808 supercells. From the force F on a third atom, Φ = −[F(+,+) − F(+,−) − F(−,+) + F(−,−)]/(4h²), where h is the step. The constants were kept for the 47,060 ordered sets of three atoms, the first in the primitive cell, that all lie within that range of one another. They should not depend on the order of the three, and averaging over the orders changed them by 0.24%. They should also sum to zero over any one atom, since moving the whole crystal costs nothing. The cut-off breaks that rule slightly, and restoring it changed them by 1.29%.

#### Widths

A mode decays into two others, or merges with one, at a rate given by the golden rule, and its width is that rate over 2π. The sum runs over a mesh of 100 wave vectors, of which 51 are distinct, with tetrahedra for the conservation of energy. Natural isotopes add a width that doesn't depend on temperature. Widths here are full widths in THz, and a lifetime is τ = 1/(2π × width). These are the optical modes at Γ. The rule fails for a mode that is wider than its frequency, and overstates the isotopes' width in a flat branch. No separate long-range electric term is added to the phonons, so the splitting of longitudinal from transverse optical modes is missing at Γ and rough near it.

| Mode | THz | Width at 100 K | 300 K | 600 K | From isotopes | Lifetime at 300 K (ps) |
| --- | --- | --- | --- | --- | --- | --- |
| 4 | 1.48 | 0.0794 | 0.2840 | 0.5814 | 0.0002 | 0.560 |
| 5 | 1.67 | 0.1028 | 0.3568 | 0.7271 | 0.0003 | 0.446 |
| 6 | 1.76 | 0.0519 | 0.2008 | 0.4150 | 0.0001 | 0.792 |
| 7 | 1.81 | 0.0516 | 0.2223 | 0.4668 | 0.0001 | 0.716 |
| 8 | 1.97 | 0.0236 | 0.0899 | 0.1858 | 0.0001 | 1.77 |
| 9 | 2.05 | 0.1338 | 0.4974 | 1.0224 | 0.0001 | 0.320 |
| 10 | 2.20 | 0.1272 | 0.4254 | 0.8635 | 0.0001 | 0.374 |
| 11 | 2.36 | 0.1072 | 0.3954 | 0.8100 | 0.0001 | 0.402 |
| 12 | 2.46 | 0.0415 | 0.1618 | 0.3351 | 0.0002 | 0.983 |
| 13 | 2.57 | 0.0481 | 0.1803 | 0.3722 | 0.0001 | 0.882 |
| 14 | 2.81 | 0.0780 | 0.2888 | 0.5928 | 0.0002 | 0.551 |
| 15 | 2.89 | 0.0628 | 0.2258 | 0.4628 | 0.0002 | 0.704 |
| 16 | 2.95 | 0.0537 | 0.1985 | 0.4089 | 0.0002 | 0.801 |
| 17 | 3.12 | 0.0715 | 0.2464 | 0.5036 | 0.0002 | 0.645 |
| 18 | 3.18 | 0.0768 | 0.2887 | 0.5977 | 0.0003 | 0.551 |
| 19 | 3.23 | 0.0600 | 0.2300 | 0.4757 | 0.0002 | 0.692 |
| 20 | 3.33 | 0.0506 | 0.1857 | 0.3823 | 0.0001 | 0.857 |
| 21 | 3.37 | 0.0513 | 0.1867 | 0.3839 | 0.0004 | 0.851 |
| 22 | 3.47 | 0.1381 | 0.4716 | 0.9616 | 0.0006 | 0.337 |
| 23 | 3.57 | 0.0643 | 0.2351 | 0.4837 | 0.0002 | 0.677 |
| 24 | 3.57 | 0.0696 | 0.2465 | 0.5048 | 0.0003 | 0.645 |
| 25 | 3.72 | 0.0745 | 0.2617 | 0.5364 | 0.0003 | 0.607 |
| 26 | 3.82 | 0.2179 | 0.7072 | 1.4326 | 0.0010 | 0.225 |
| 27 | 3.90 | 0.0629 | 0.2229 | 0.4575 | 0.0001 | 0.713 |
| 28 | 3.96 | 0.1007 | 0.3321 | 0.6747 | 0.0010 | 0.478 |
| 29 | 4.06 | 0.1734 | 0.5686 | 1.1542 | 0.0015 | 0.279 |
| 30 | 4.15 | 0.1081 | 0.3689 | 0.7532 | 0.0002 | 0.431 |
| 31 | 4.37 | 0.0637 | 0.2227 | 0.4561 | 0.0001 | 0.714 |
| 32 | 4.47 | 0.1591 | 0.5303 | 1.0794 | 0.0029 | 0.299 |
| 33 | 4.57 | 0.1515 | 0.4737 | 0.9562 | 0.0019 | 0.335 |
| 34 | 4.65 | 0.0890 | 0.3063 | 0.6279 | 0.0003 | 0.519 |
| 35 | 4.81 | 0.2128 | 0.6714 | 1.3597 | 0.0010 | 0.237 |
| 36 | 4.90 | 0.2010 | 0.6316 | 1.2770 | 0.0015 | 0.251 |
| 37 | 5.01 | 0.1584 | 0.5086 | 1.0316 | 0.0013 | 0.312 |
| 38 | 5.16 | 0.1755 | 0.5885 | 1.2022 | 0.0010 | 0.270 |
| 39 | 5.56 | 0.3381 | 1.1800 | 2.4263 | 0.1017 | 0.124 |
| 40 | 5.73 | 0.1381 | 0.4582 | 0.9370 | 0.0028 | 0.345 |
| 41 | 5.97 | 0.2003 | 0.6668 | 1.3643 | 0.0000 | 0.239 |
| 42 | 6.20 | 0.1353 | 0.4390 | 0.8949 | 0.0012 | 0.362 |
| 43 | 6.39 | 0.1394 | 0.4475 | 0.9101 | 0.0022 | 0.354 |
| 44 | 6.52 | 0.1546 | 0.5087 | 1.0383 | 0.0039 | 0.310 |
| 45 | 6.72 | 0.1858 | 0.6237 | 1.2712 | 0.0097 | 0.251 |
| 46 | 6.84 | 0.1721 | 0.5604 | 1.1376 | 0.0092 | 0.279 |
| 47 | 6.88 | 0.2323 | 0.7506 | 1.5226 | 0.0291 | 0.204 |
| 48 | 7.08 | 0.2130 | 0.7031 | 1.4291 | 0.0199 | 0.220 |
| 49 | 7.13 | 0.1705 | 0.5233 | 1.0583 | 0.0168 | 0.295 |
| 50 | 7.20 | 0.1348 | 0.4429 | 0.9114 | 0.0171 | 0.346 |
| 51 | 7.33 | 0.1360 | 0.4159 | 0.8461 | 0.0022 | 0.381 |
| 52 | 7.47 | 0.1911 | 0.6060 | 1.2314 | 0.0221 | 0.253 |
| 53 | 7.58 | 0.1455 | 0.4501 | 0.9121 | 0.0053 | 0.349 |
| 54 | 7.63 | 0.1678 | 0.5247 | 1.0620 | 0.0080 | 0.299 |
| 55 | 7.81 | 0.1666 | 0.5337 | 1.0819 | 0.0810 | 0.259 |
| 56 | 7.85 | 0.2560 | 0.8268 | 1.6785 | 0.0084 | 0.191 |
| 57 | 7.99 | 0.2295 | 0.7307 | 1.4827 | 0.0051 | 0.216 |
| 58 | 8.09 | 0.1639 | 0.5248 | 1.0649 | 0.0062 | 0.300 |
| 59 | 8.38 | 0.3202 | 0.9478 | 1.9032 | 0.0522 | 0.159 |
| 60 | 8.47 | 0.3683 | 1.1399 | 2.3009 | 0.0146 | 0.138 |
| 61 | 8.62 | 0.3024 | 0.9762 | 1.9799 | 0.0421 | 0.156 |
| 62 | 8.72 | 0.4084 | 1.2627 | 2.5483 | 0.0785 | 0.119 |
| 63 | 8.81 | 0.2821 | 0.8511 | 1.7126 | 0.1086 | 0.166 |
| 64 | 9.06 | 0.2537 | 0.7148 | 1.4273 | 0.0448 | 0.210 |
| 65 | 9.12 | 0.3007 | 0.8825 | 1.7705 | 0.0458 | 0.171 |
| 66 | 9.35 | 0.2763 | 0.8061 | 1.6176 | 0.0734 | 0.181 |
| 67 | 9.48 | 0.4329 | 1.1872 | 2.3606 | 0.0078 | 0.133 |
| 68 | 9.61 | 0.1303 | 0.3671 | 0.7341 | 0.0258 | 0.405 |
| 69 | 9.75 | 0.2184 | 0.5828 | 1.1546 | 0.0017 | 0.272 |
| 70 | 9.76 | 0.2142 | 0.6106 | 1.2203 | 0.0533 | 0.240 |
| 71 | 9.91 | 0.2121 | 0.5916 | 1.1783 | 0.0144 | 0.263 |
| 72 | 10.12 | 0.1863 | 0.4853 | 0.9588 | 0.0180 | 0.316 |
| 73 | 10.21 | 0.2247 | 0.5868 | 1.1586 | 0.0065 | 0.268 |
| 74 | 10.37 | 0.2321 | 0.6182 | 1.2233 | 0.0506 | 0.238 |
| 75 | 10.43 | 0.2541 | 0.7164 | 1.4295 | 0.0662 | 0.203 |
| 76 | 10.57 | 0.2074 | 0.6181 | 1.2431 | 0.0472 | 0.239 |
| 77 | 10.68 | 0.2233 | 0.5781 | 1.1399 | 0.0167 | 0.268 |
| 78 | 10.74 | 0.3420 | 0.8496 | 1.6659 | 0.0517 | 0.177 |
| 79 | 10.86 | 0.2603 | 0.6371 | 1.2476 | 0.0110 | 0.246 |
| 80 | 10.92 | 0.1517 | 0.3659 | 0.7146 | 0.0040 | 0.430 |
| 81 | 10.98 | 0.2282 | 0.5781 | 1.1379 | 0.0253 | 0.264 |
| 82 | 11.05 | 0.1786 | 0.4309 | 0.8444 | 0.0090 | 0.362 |
| 83 | 11.09 | 0.1176 | 0.2869 | 0.5620 | 0.0026 | 0.550 |
| 84 | 11.14 | 0.1108 | 0.2711 | 0.5320 | 0.0106 | 0.565 |
| 85 | 11.19 | 0.1523 | 0.3749 | 0.7389 | 0.0071 | 0.417 |
| 86 | 11.27 | 0.2584 | 0.6223 | 1.2188 | 0.0058 | 0.253 |
| 87 | 11.41 | 0.1607 | 0.3722 | 0.7224 | 0.0046 | 0.422 |
| 88 | 11.54 | 0.2423 | 0.5585 | 1.0840 | 0.0056 | 0.282 |
| 89 | 11.61 | 0.1272 | 0.3039 | 0.5945 | 0.0034 | 0.518 |
| 90 | 11.62 | 0.1791 | 0.3952 | 0.7624 | 0.0034 | 0.399 |
| 91 | 11.68 | 0.1517 | 0.3530 | 0.6873 | 0.0050 | 0.445 |
| 92 | 11.72 | 0.2026 | 0.4639 | 0.9012 | 0.0049 | 0.340 |
| 93 | 11.85 | 0.1757 | 0.4236 | 0.8298 | 0.0116 | 0.366 |
| 94 | 11.94 | 0.1671 | 0.3714 | 0.7177 | 0.0101 | 0.417 |
| 95 | 11.99 | 0.1547 | 0.3563 | 0.6937 | 0.0049 | 0.441 |
| 96 | 12.12 | 0.2827 | 0.6786 | 1.3224 | 0.0391 | 0.222 |
| 97 | 12.46 | 0.3102 | 0.7436 | 1.4500 | 0.3056 | 0.152 |
| 98 | 12.58 | 0.2942 | 0.6370 | 1.2285 | 0.0258 | 0.240 |
| 99 | 12.81 | 0.4122 | 0.9148 | 1.7706 | 0.0419 | 0.166 |
| 100 | 13.06 | 0.6292 | 1.4035 | 2.7148 | 0.0286 | 0.111 |
| 101 | 16.01 | 0.1737 | 0.3968 | 0.8004 | 0.1341 | 0.300 |
| 102 | 16.13 | 0.1567 | 0.3900 | 0.8058 | 0.0000 | 0.408 |
| 103 | 16.28 | 0.1328 | 0.3416 | 0.7123 | 0.0372 | 0.420 |
| 104 | 16.70 | 0.0888 | 0.2165 | 0.4557 | 0.3346 | 0.289 |
| 105 | 21.82 | 0.2418 | 0.5873 | 1.1692 | 0.0000 | 0.271 |
| 106 | 22.81 | 0.1336 | 0.2754 | 0.5286 | 0.0286 | 0.523 |
| 107 | 23.34 | 0.4034 | 0.7202 | 1.3183 | 0.0082 | 0.218 |
| 108 | 23.95 | 0.2479 | 0.4336 | 0.7857 | 0.0017 | 0.366 |
| 109 | 25.30 | 0.2023 | 0.3539 | 0.6380 | 0.1963 | 0.289 |
| 110 | 25.49 | 0.2641 | 0.5302 | 0.9849 | 0.1665 | 0.228 |
| 111 | 26.02 | 0.0577 | 0.1235 | 0.2340 | 0.0000 | 1.29 |
| 112 | 26.53 | 0.0588 | 0.1388 | 0.2683 | 0.1032 | 0.657 |
| 113 | 27.09 | 0.0441 | 0.0823 | 0.1515 | 0.0000 | 1.93 |
| 114 | 27.22 | 0.0486 | 0.0869 | 0.1579 | 0.0165 | 1.54 |
| 115 | 27.53 | 0.0668 | 0.1123 | 0.2002 | 0.0285 | 1.13 |
| 116 | 27.55 | 0.0593 | 0.1115 | 0.2047 | 0.0100 | 1.31 |
| 117 | 27.82 | 0.0720 | 0.1190 | 0.2107 | 0.0740 | 0.825 |
| 118 | 27.95 | 0.0857 | 0.1463 | 0.2619 | 0.0319 | 0.893 |
| 119 | 28.01 | 0.0403 | 0.0880 | 0.1672 | 0.0266 | 1.39 |
| 120 | 28.53 | 0.0397 | 0.1028 | 0.2027 | 0.0474 | 1.06 |
| 121 | 28.82 | 0.0526 | 0.1060 | 0.1962 | 0.0079 | 1.40 |
| 122 | 28.84 | 0.0250 | 0.0595 | 0.1146 | 0.0204 | 1.99 |
| 123 | 29.03 | 0.0234 | 0.0525 | 0.0998 | 0.0540 | 1.49 |
| 124 | 29.15 | 0.0265 | 0.0609 | 0.1159 | 0.0041 | 2.45 |
| 125 | 29.26 | 0.0414 | 0.0924 | 0.1747 | 0.0091 | 1.57 |
| 126 | 29.51 | 0.0225 | 0.0478 | 0.0890 | 0.0297 | 2.05 |
| 127 | 29.56 | 0.0198 | 0.0472 | 0.0906 | 0.0242 | 2.23 |
| 128 | 29.83 | 0.0173 | 0.0351 | 0.0645 | 0.0323 | 2.36 |
| 129 | 30.04 | 0.0705 | 0.1660 | 0.3154 | 0.0255 | 0.831 |
| 130 | 30.09 | 0.0181 | 0.0367 | 0.0673 | 0.0214 | 2.74 |
| 131 | 30.39 | 0.0205 | 0.0416 | 0.0763 | 0.0004 | 3.79 |
| 132 | 30.63 | 0.0192 | 0.0377 | 0.0686 | 0.0524 | 1.77 |

Over the whole mesh at 300 K, with the branches numbered by frequency and the means weighted by heat capacity:

| Branch | Mean THz | Heat capacity (kJ/(m³ K)) | Mean speed (km/s) | Mean width (THz) | Particle conductivity (mW/(m K)) |
| --- | --- | --- | --- | --- | --- |
| 1 | 1.08 | 24.6 | 1.084 | 0.2500 | 32.8 |
| 2 | 1.32 | 24.6 | 1.273 | 0.1744 | 37.9 |
| 3 | 1.53 | 24.6 | 1.220 | 0.1822 | 24.0 |
| 4 | 1.69 | 24.8 | 0.711 | 0.2107 | 4.7 |
| 5 | 1.82 | 24.8 | 0.713 | 0.2369 | 4.1 |
| 6 | 1.94 | 24.8 | 0.718 | 0.2155 | 4.3 |
| 7 | 2.04 | 24.7 | 0.570 | 0.2058 | 2.7 |
| 8 | 2.14 | 24.7 | 0.564 | 0.2175 | 2.5 |
| 9 | 2.24 | 24.7 | 0.520 | 0.2448 | 1.9 |
| 10 | 2.34 | 24.7 | 0.500 | 0.3018 | 1.8 |
| 11 | 2.44 | 24.6 | 0.421 | 0.2409 | 1.4 |
| 12 | 2.55 | 24.6 | 0.445 | 0.2440 | 1.3 |
| 13 | 2.65 | 24.6 | 0.442 | 0.2738 | 1.2 |
| 14 | 2.73 | 24.6 | 0.369 | 0.2533 | 0.9 |
| 15 | 2.82 | 24.5 | 0.375 | 0.2282 | 1.1 |
| 16 | 2.91 | 24.5 | 0.371 | 0.2475 | 0.9 |
| 17 | 3.00 | 24.5 | 0.425 | 0.2394 | 1.3 |
| 18 | 3.08 | 24.5 | 0.416 | 0.2456 | 1.1 |
| 19 | 3.16 | 24.4 | 0.391 | 0.2155 | 1.2 |
| 20 | 3.24 | 24.4 | 0.455 | 0.2545 | 1.3 |
| 21 | 3.31 | 24.4 | 0.374 | 0.2726 | 0.9 |
| 22 | 3.40 | 24.4 | 0.415 | 0.2555 | 1.1 |
| 23 | 3.48 | 24.3 | 0.357 | 0.2854 | 0.8 |
| 24 | 3.57 | 24.3 | 0.401 | 0.2709 | 0.9 |
| 25 | 3.66 | 24.3 | 0.365 | 0.2971 | 0.7 |
| 26 | 3.75 | 24.2 | 0.383 | 0.3456 | 0.7 |
| 27 | 3.87 | 24.2 | 0.439 | 0.3873 | 0.8 |
| 28 | 3.96 | 24.1 | 0.377 | 0.4028 | 0.6 |
| 29 | 4.07 | 24.1 | 0.390 | 0.3689 | 0.7 |
| 30 | 4.20 | 24.0 | 0.385 | 0.4171 | 0.6 |
| 31 | 4.31 | 24.0 | 0.327 | 0.3822 | 0.5 |
| 32 | 4.44 | 23.9 | 0.379 | 0.6496 | 0.4 |
| 33 | 4.58 | 23.9 | 0.298 | 0.5591 | 0.3 |
| 34 | 4.69 | 23.8 | 0.375 | 0.5628 | 0.4 |
| 35 | 4.83 | 23.8 | 0.422 | 0.4705 | 0.6 |
| 36 | 4.97 | 23.7 | 0.390 | 0.4919 | 0.5 |
| 37 | 5.10 | 23.6 | 0.373 | 0.4767 | 0.5 |
| 38 | 5.23 | 23.6 | 0.370 | 0.5276 | 0.4 |
| 39 | 5.54 | 23.4 | 0.339 | 0.7792 | 0.3 |
| 40 | 5.67 | 23.3 | 0.430 | 0.9532 | 0.3 |
| 41 | 6.07 | 23.1 | 0.340 | 0.5704 | 0.3 |
| 42 | 6.26 | 23.0 | 0.373 | 0.5634 | 0.4 |
| 43 | 6.41 | 22.9 | 0.348 | 0.5574 | 0.3 |
| 44 | 6.50 | 22.8 | 0.301 | 0.5908 | 0.2 |
| 45 | 6.62 | 22.8 | 0.375 | 0.5604 | 0.4 |
| 46 | 6.72 | 22.7 | 0.357 | 0.6149 | 0.3 |
| 47 | 6.83 | 22.6 | 0.465 | 0.6152 | 0.5 |
| 48 | 6.93 | 22.6 | 0.402 | 0.6727 | 0.4 |
| 49 | 7.02 | 22.5 | 0.378 | 0.6723 | 0.3 |
| 50 | 7.13 | 22.4 | 0.345 | 0.6165 | 0.3 |
| 51 | 7.24 | 22.4 | 0.330 | 0.6518 | 0.3 |
| 52 | 7.34 | 22.3 | 0.400 | 0.6429 | 0.4 |
| 53 | 7.47 | 22.2 | 0.336 | 0.5468 | 0.3 |
| 54 | 7.60 | 22.1 | 0.299 | 0.5982 | 0.2 |
| 55 | 7.77 | 22.0 | 0.483 | 0.6467 | 0.6 |
| 56 | 7.95 | 21.9 | 0.332 | 0.7664 | 0.2 |
| 57 | 8.05 | 21.8 | 0.324 | 0.6700 | 0.2 |
| 58 | 8.20 | 21.7 | 0.422 | 0.6494 | 0.4 |
| 59 | 8.42 | 21.5 | 0.258 | 1.2408 | 0.1 |
| 60 | 8.56 | 21.4 | 0.315 | 1.2374 | 0.1 |
| 61 | 8.68 | 21.3 | 0.313 | 1.1271 | 0.1 |
| 62 | 8.81 | 21.2 | 0.331 | 1.0615 | 0.1 |
| 63 | 8.95 | 21.1 | 0.402 | 0.9733 | 0.2 |
| 64 | 9.05 | 21.0 | 0.341 | 1.0189 | 0.2 |
| 65 | 9.18 | 20.9 | 0.357 | 0.8572 | 0.2 |
| 66 | 9.38 | 20.8 | 0.322 | 1.1551 | 0.1 |
| 67 | 9.56 | 20.6 | 0.293 | 0.8543 | 0.1 |
| 68 | 9.70 | 20.5 | 0.220 | 0.5394 | 0.1 |
| 69 | 9.78 | 20.4 | 0.158 | 0.5980 | 0.1 |
| 70 | 9.86 | 20.4 | 0.228 | 0.6051 | 0.1 |
| 71 | 9.97 | 20.3 | 0.284 | 0.7970 | 0.1 |
| 72 | 10.13 | 20.1 | 0.263 | 0.6485 | 0.1 |
| 73 | 10.29 | 20.0 | 0.397 | 0.7774 | 0.3 |
| 74 | 10.45 | 19.9 | 0.305 | 0.6789 | 0.2 |
| 75 | 10.55 | 19.8 | 0.266 | 0.6213 | 0.2 |
| 76 | 10.64 | 19.7 | 0.240 | 0.5346 | 0.1 |
| 77 | 10.73 | 19.6 | 0.228 | 0.6275 | 0.1 |
| 78 | 10.81 | 19.6 | 0.244 | 0.5885 | 0.1 |
| 79 | 10.88 | 19.5 | 0.234 | 0.5296 | 0.1 |
| 80 | 10.94 | 19.5 | 0.246 | 0.4311 | 0.2 |
| 81 | 11.00 | 19.4 | 0.240 | 0.3914 | 0.2 |
| 82 | 11.05 | 19.4 | 0.249 | 0.4168 | 0.2 |
| 83 | 11.13 | 19.3 | 0.233 | 0.4802 | 0.1 |
| 84 | 11.20 | 19.2 | 0.202 | 0.5250 | 0.1 |
| 85 | 11.26 | 19.2 | 0.264 | 0.5414 | 0.2 |
| 86 | 11.33 | 19.1 | 0.227 | 0.5265 | 0.1 |
| 87 | 11.40 | 19.1 | 0.254 | 0.4922 | 0.2 |
| 88 | 11.48 | 19.0 | 0.269 | 0.4060 | 0.2 |
| 89 | 11.55 | 18.9 | 0.272 | 0.4028 | 0.2 |
| 90 | 11.63 | 18.9 | 0.234 | 0.4396 | 0.2 |
| 91 | 11.69 | 18.8 | 0.209 | 0.4918 | 0.1 |
| 92 | 11.76 | 18.7 | 0.199 | 0.4762 | 0.1 |
| 93 | 11.87 | 18.6 | 0.265 | 0.4120 | 0.2 |
| 94 | 11.96 | 18.6 | 0.242 | 0.4202 | 0.2 |
| 95 | 12.04 | 18.5 | 0.285 | 0.5497 | 0.2 |
| 96 | 12.18 | 18.4 | 0.402 | 0.7187 | 0.3 |
| 97 | 12.50 | 18.1 | 0.315 | 0.9935 | 0.1 |
| 98 | 12.60 | 18.0 | 0.220 | 0.8000 | 0.1 |
| 99 | 12.82 | 17.8 | 0.173 | 0.9682 | 0.0 |
| 100 | 12.99 | 17.6 | 0.351 | 1.2716 | 0.1 |
| 101 | 16.02 | 14.8 | 0.088 | 0.4715 | 0.0 |
| 102 | 16.10 | 14.8 | 0.093 | 0.4273 | 0.0 |
| 103 | 16.30 | 14.6 | 0.105 | 0.4307 | 0.0 |
| 104 | 16.70 | 14.2 | 0.044 | 0.5373 | 0.0 |
| 105 | 22.27 | 9.5 | 1.046 | 0.6308 | 1.3 |
| 106 | 22.83 | 9.1 | 0.790 | 0.6067 | 0.7 |
| 107 | 23.51 | 8.6 | 1.247 | 0.6034 | 1.6 |
| 108 | 24.40 | 8.0 | 1.608 | 0.4026 | 3.4 |
| 109 | 25.32 | 7.4 | 0.267 | 0.6428 | 0.1 |
| 110 | 25.55 | 7.2 | 0.411 | 0.4239 | 0.3 |
| 111 | 26.08 | 6.9 | 0.201 | 0.2219 | 0.2 |
| 112 | 26.55 | 6.6 | 0.139 | 0.2221 | 0.0 |
| 113 | 27.22 | 6.2 | 0.352 | 0.1315 | 0.5 |
| 114 | 27.39 | 6.1 | 0.506 | 0.1237 | 1.0 |
| 115 | 27.57 | 6.0 | 0.483 | 0.1340 | 0.8 |
| 116 | 27.72 | 6.0 | 0.419 | 0.1417 | 0.5 |
| 117 | 27.83 | 5.9 | 0.213 | 0.1542 | 0.1 |
| 118 | 27.95 | 5.8 | 0.243 | 0.1365 | 0.2 |
| 119 | 28.05 | 5.8 | 0.261 | 0.1446 | 0.4 |
| 120 | 28.49 | 5.6 | 0.292 | 0.1152 | 0.3 |
| 121 | 28.68 | 5.5 | 0.360 | 0.0987 | 0.4 |
| 122 | 28.87 | 5.4 | 0.366 | 0.1099 | 0.4 |
| 123 | 29.06 | 5.3 | 0.308 | 0.0982 | 0.4 |
| 124 | 29.21 | 5.2 | 0.435 | 0.0973 | 0.8 |
| 125 | 29.39 | 5.1 | 0.476 | 0.0914 | 0.9 |
| 126 | 29.54 | 5.0 | 0.426 | 0.0968 | 0.6 |
| 127 | 29.72 | 4.9 | 0.343 | 0.0993 | 0.4 |
| 128 | 29.84 | 4.9 | 0.443 | 0.1033 | 0.8 |
| 129 | 30.02 | 4.8 | 0.473 | 0.1012 | 0.7 |
| 130 | 30.20 | 4.7 | 0.530 | 0.0932 | 1.0 |
| 131 | 30.56 | 4.6 | 0.343 | 0.1096 | 0.4 |
| 132 | 30.72 | 4.5 | 0.390 | 0.1143 | 0.4 |

The heat capacity comes to 2.43 MJ/(m³ K), and the last column to 0.171 W/(m K). The mean mode moves at 0.39 km/s and has a width of 0.51 THz, against a mean spacing between branches of 30.86/132 = 0.23 THz. Weighted by the particle conductivity, the median speed is 1.75 km/s, the median lifetime 1.2 ps and the median mean free path 1.8 nm.

#### The conductivity

Conductivities are in W/(m K). x, y and z are the Cartesian axes in which the conventional cell's unit vectors are a = (1.000, 0.000, 0.001), b = (0.465, 0.885, −0.003), c = (0.222, 0.119, 0.968).

| T (K) | xx | yy | zz | yz | xz | xy | Mean as particles | Mean between branches | Mean in total | Width ÷ frequency, capped at 100%, mean by heat capacity |
| --- | --- | --- | --- | --- | --- | --- | --- | --- | --- | --- |
| 50 | 1.315 | 1.510 | 1.404 | 0.006 | −0.075 | −0.039 | 1.336 | 0.074 | 1.410 | 1.2% |
| 100 | 0.726 | 0.770 | 0.789 | 0.010 | −0.023 | −0.008 | 0.520 | 0.242 | 0.762 | 2.9% |
| 150 | 0.657 | 0.663 | 0.741 | 0.006 | −0.021 | 0.008 | 0.323 | 0.364 | 0.687 | 4.3% |
| 200 | 0.656 | 0.643 | 0.753 | 0.002 | −0.023 | 0.015 | 0.240 | 0.444 | 0.684 | 5.6% |
| 300 | 0.683 | 0.655 | 0.798 | −0.003 | −0.024 | 0.019 | 0.171 | 0.541 | 0.712 | 7.9% |
| 400 | 0.709 | 0.677 | 0.832 | −0.005 | −0.023 | 0.017 | 0.140 | 0.599 | 0.740 | 10.0% |
| 500 | 0.729 | 0.696 | 0.855 | −0.006 | −0.021 | 0.015 | 0.120 | 0.640 | 0.760 | 12.1% |
| 600 | 0.745 | 0.712 | 0.869 | −0.006 | −0.019 | 0.013 | 0.105 | 0.670 | 0.775 | 14.2% |
| 750 | 0.763 | 0.731 | 0.882 | −0.006 | −0.017 | 0.010 | 0.089 | 0.703 | 0.792 | 17.3% |
| 900 | 0.777 | 0.747 | 0.890 | −0.006 | −0.015 | 0.007 | 0.076 | 0.728 | 0.805 | 20.5% |

At 300 K the principal values are 0.645, 0.688 and 0.803, and the terms between branches give 76% of the mean. From 300 to 600 K the mean goes as T to the power 0.12, where particles with a classical heat capacity would give −1. The value at 50 K hangs on few modes, and is the least sure.

With the heat capacity C, the mean conductivity gives the diffusivity κ/C, which sets how fast a change of temperature spreads, and the effusivity √(κC), which sets how much heat a surface takes up.

| T (K) | κ (W/(m K)) | C (MJ/(m³ K)) | Diffusivity (mm²/s) | Effusivity (W √s/(m² K)) |
| --- | --- | --- | --- | --- |
| 100 | 0.762 | 1.16 | 0.657 | 940 |
| 300 | 0.712 | 2.43 | 0.293 | 1310 |
| 600 | 0.775 | 2.97 | 0.261 | 1520 |

#### Which phonons carry it

| Frequency (THz) | Particle conductivity at 300 K (mW/(m K)) |
| --- | --- |
| 0.00 to 1.54 | 89.6 |
| 1.54 to 3.09 | 35.9 |
| 3.09 to 4.63 | 11.8 |
| 4.63 to 6.17 | 3.3 |
| 6.17 to 7.71 | 4.5 |
| 7.71 to 9.26 | 2.3 |
| 9.26 to 10.80 | 1.8 |
| 10.80 to 12.34 | 3.2 |
| 12.34 to 13.89 | 0.3 |
| 13.89 to 15.43 | 0.0 |
| 15.43 to 16.97 | 0.1 |
| 16.97 to 18.52 | 0.0 |
| 18.52 to 20.06 | 0.0 |
| 20.06 to 21.60 | 0.0 |
| 21.60 to 23.14 | 2.0 |
| 23.14 to 24.69 | 4.0 |
| 24.69 to 26.23 | 1.5 |
| 26.23 to 27.77 | 2.7 |
| 27.77 to 29.32 | 3.2 |
| 29.32 to 30.86 | 5.2 |

| Mean free path up to (nm) | Share of the particle conductivity |
| --- | --- |
| 0.060 | 0.9% |
| 0.12 | 4.7% |
| 0.24 | 12.3% |
| 0.48 | 23.7% |
| 0.96 | 39.1% |
| 1.9 | 51.5% |
| 3.9 | 61.9% |
| 7.7 | 77.3% |

Walls a distance L apart add a rate of about v/L to each mode. This is the mean conductivity with them, taking the terms between branches as unchanged, beside that of an isotopically pure crystal.

| T (K) | Large crystal | L = 10 nm | L = 30 nm | L = 100 nm | L = 1,000 nm | No isotopes |
| --- | --- | --- | --- | --- | --- | --- |
| 100 | 0.762 | 0.498 | 0.598 | 0.687 | 0.752 | 0.764 |
| 300 | 0.712 | 0.673 | 0.694 | 0.706 | 0.711 | 0.717 |
| 600 | 0.775 | 0.763 | 0.770 | 0.773 | 0.775 | 0.780 |

#### Convergence

At 300 K, as means over directions in W/(m K):

| Run | Wave vectors | Range of the constants (Å) | As particles | Between branches | Total |
| --- | --- | --- | --- | --- | --- |
| Main | 100 | 5.19 | 0.171 | 0.541 | 0.712 |
| Coarser mesh | 48 | 5.19 | 0.145 | 0.540 | 0.685 |
| Coarser mesh and shorter range | 48 | 4.25 | 0.139 | 0.543 | 0.682 |

The runs' differences give an error bar on the mean at 300 K. Where the finer mesh gives more, what a mesh misses is taken to go as its spacing.

| Source | Arithmetic | Change (W/(m K)) |
| --- | --- | --- |
| Mesh, carried on to an endless one | (0.712 − 0.685)/(∛(100/48) − 1) | 0.097 |
| Range of the constants | 0.682 − 0.685 | −0.003 |

The root of the sum of their squares is 0.097 W/(m K).

A finite mesh misses the longest sound waves, and relaxation times treat collisions that keep the crystal momentum as if they resisted the flow. Both tend to make the value too low, and leaving out four-phonon scattering and defects makes it too high.

### Ordering F1-1

The structure (44 atoms in the primitive cell) is at rest in the potential, and its harmonic constants come from a supercell of 3476 atoms.

#### How anharmonic it is

Six supercells were drawn at each temperature from the harmonic phonons' own distribution of displacements, with zero-point motion and without modes under 0.3 THz. The measure is the rms of the force that the harmonic constants miss, over the rms of the whole force. The test's supercell is smaller than the phonons', and has harmonic constants of its own. Perturbation theory is taken here to be rough where that passes 0.4.

| T (K) | All atoms | Li | O | Na | Cr | Cu |
| --- | --- | --- | --- | --- | --- | --- |
| 100 | 0.203 | 0.345 | 0.212 | 0.274 | 0.188 | 0.436 |
| 300 | 0.304 | 0.554 | 0.333 | 0.360 | 0.251 | 0.500 |
| 600 | 0.505 | 0.830 | 0.542 | 0.585 | 0.336 | 0.835 |

#### Third-order force constants

Each atom of the primitive cell was moved by ±0.03 Å along each axis, together with each atom within 4.98 Å of it, in a supercell of 176 atoms. That took 65,592 supercells. From the force F on a third atom, Φ = −[F(+,+) − F(+,−) − F(−,+) + F(−,−)]/(4h²), where h is the step. The constants were kept for the 35,918 ordered sets of three atoms, the first in the primitive cell, that all lie within that range of one another. They should not depend on the order of the three, and averaging over the orders changed them by 0.21%. They should also sum to zero over any one atom, since moving the whole crystal costs nothing. The cut-off breaks that rule slightly, and restoring it changed them by 1.69%.

#### Widths

A mode decays into two others, or merges with one, at a rate given by the golden rule, and its width is that rate over 2π. The sum runs over a mesh of 100 wave vectors, of which 51 are distinct, with tetrahedra for the conservation of energy. Natural isotopes add a width that doesn't depend on temperature. Widths here are full widths in THz, and a lifetime is τ = 1/(2π × width). These are the optical modes at Γ. The rule fails for a mode that is wider than its frequency, and overstates the isotopes' width in a flat branch. No separate long-range electric term is added to the phonons, so the splitting of longitudinal from transverse optical modes is missing at Γ and rough near it.

| Mode | THz | Width at 100 K | 300 K | 600 K | From isotopes | Lifetime at 300 K (ps) |
| --- | --- | --- | --- | --- | --- | --- |
| 4 | 1.43 | 0.0510 | 0.2049 | 0.4258 | 0.0002 | 0.776 |
| 5 | 1.58 | 0.0466 | 0.1850 | 0.3850 | 0.0001 | 0.859 |
| 6 | 1.72 | 0.0326 | 0.1297 | 0.2697 | 0.0000 | 1.23 |
| 7 | 1.84 | 0.0369 | 0.1577 | 0.3319 | 0.0001 | 1.01 |
| 8 | 1.93 | 0.0293 | 0.1184 | 0.2466 | 0.0004 | 1.34 |
| 9 | 2.05 | 0.0206 | 0.0933 | 0.1978 | 0.0001 | 1.70 |
| 10 | 2.29 | 0.0342 | 0.1382 | 0.2881 | 0.0001 | 1.15 |
| 11 | 2.40 | 0.0317 | 0.1232 | 0.2550 | 0.0001 | 1.29 |
| 12 | 2.52 | 0.0636 | 0.2270 | 0.4664 | 0.0001 | 0.701 |
| 13 | 2.57 | 0.0355 | 0.1454 | 0.3036 | 0.0001 | 1.09 |
| 14 | 2.89 | 0.0566 | 0.2153 | 0.4458 | 0.0001 | 0.739 |
| 15 | 2.94 | 0.0358 | 0.1445 | 0.3011 | 0.0001 | 1.10 |
| 16 | 2.98 | 0.0423 | 0.1568 | 0.3226 | 0.0001 | 1.01 |
| 17 | 3.10 | 0.0576 | 0.2239 | 0.4652 | 0.0001 | 0.710 |
| 18 | 3.14 | 0.0419 | 0.1718 | 0.3597 | 0.0002 | 0.925 |
| 19 | 3.20 | 0.0459 | 0.1655 | 0.3398 | 0.0003 | 0.960 |
| 20 | 3.27 | 0.0423 | 0.1625 | 0.3356 | 0.0003 | 0.978 |
| 21 | 3.36 | 0.0434 | 0.1641 | 0.3399 | 0.0003 | 0.968 |
| 22 | 3.52 | 0.0820 | 0.3053 | 0.6289 | 0.0002 | 0.521 |
| 23 | 3.57 | 0.0620 | 0.2275 | 0.4674 | 0.0002 | 0.699 |
| 24 | 3.59 | 0.0704 | 0.2697 | 0.5580 | 0.0002 | 0.590 |
| 25 | 3.74 | 0.0472 | 0.1715 | 0.3530 | 0.0003 | 0.927 |
| 26 | 3.84 | 0.0532 | 0.1924 | 0.3951 | 0.0002 | 0.827 |
| 27 | 3.89 | 0.0582 | 0.2160 | 0.4451 | 0.0001 | 0.736 |
| 28 | 3.97 | 0.0755 | 0.2772 | 0.5715 | 0.0003 | 0.574 |
| 29 | 4.16 | 0.0873 | 0.3112 | 0.6394 | 0.0004 | 0.511 |
| 30 | 4.27 | 0.0848 | 0.3041 | 0.6241 | 0.0002 | 0.523 |
| 31 | 4.33 | 0.0836 | 0.2962 | 0.6072 | 0.0003 | 0.537 |
| 32 | 4.37 | 0.0808 | 0.2776 | 0.5669 | 0.0004 | 0.573 |
| 33 | 4.61 | 0.0802 | 0.3018 | 0.6240 | 0.0005 | 0.526 |
| 34 | 4.80 | 0.1715 | 0.6068 | 1.2446 | 0.0013 | 0.262 |
| 35 | 4.84 | 0.1176 | 0.4129 | 0.8469 | 0.0004 | 0.385 |
| 36 | 4.90 | 0.1405 | 0.4968 | 1.0199 | 0.0007 | 0.320 |
| 37 | 5.12 | 0.1441 | 0.5053 | 1.0362 | 0.0008 | 0.314 |
| 38 | 5.50 | 0.2702 | 0.9587 | 1.9887 | 0.0070 | 0.165 |
| 39 | 5.65 | 0.1285 | 0.4321 | 0.8846 | 0.0000 | 0.368 |
| 40 | 6.02 | 0.1544 | 0.5084 | 1.0365 | 0.0035 | 0.311 |
| 41 | 6.11 | 0.2359 | 0.7910 | 1.6237 | 0.0102 | 0.199 |
| 42 | 6.21 | 0.1774 | 0.5948 | 1.2208 | 0.0040 | 0.266 |
| 43 | 6.31 | 0.2353 | 0.7324 | 1.4808 | 0.0146 | 0.213 |
| 44 | 6.63 | 0.2583 | 0.8772 | 1.7968 | 0.0054 | 0.180 |
| 45 | 6.75 | 0.1745 | 0.5812 | 1.1866 | 0.0215 | 0.264 |
| 46 | 6.77 | 0.2048 | 0.6626 | 1.3455 | 0.0083 | 0.237 |
| 47 | 6.88 | 0.1659 | 0.5542 | 1.1296 | 0.0072 | 0.283 |
| 48 | 6.92 | 0.2900 | 0.9227 | 1.8696 | 0.0610 | 0.162 |
| 49 | 6.94 | 0.1576 | 0.5052 | 1.0262 | 0.0345 | 0.295 |
| 50 | 7.18 | 0.1823 | 0.5691 | 1.1512 | 0.0076 | 0.276 |
| 51 | 7.37 | 0.1174 | 0.3690 | 0.7505 | 0.0036 | 0.427 |
| 52 | 7.40 | 0.2209 | 0.6604 | 1.3310 | 0.0023 | 0.240 |
| 53 | 7.56 | 0.3117 | 0.9080 | 1.8181 | 0.0189 | 0.172 |
| 54 | 7.61 | 0.1620 | 0.5027 | 1.0171 | 0.0088 | 0.311 |
| 55 | 7.77 | 0.2448 | 0.7280 | 1.4634 | 0.0096 | 0.216 |
| 56 | 7.84 | 0.2284 | 0.7326 | 1.4854 | 0.0131 | 0.213 |
| 57 | 7.95 | 0.2698 | 0.8222 | 1.6578 | 0.0023 | 0.193 |
| 58 | 8.16 | 0.2916 | 0.8676 | 1.7436 | 0.0476 | 0.174 |
| 59 | 8.22 | 0.1836 | 0.5377 | 1.0790 | 0.0012 | 0.295 |
| 60 | 8.46 | 0.3358 | 1.1072 | 2.2505 | 0.0350 | 0.139 |
| 61 | 8.72 | 0.2461 | 0.7612 | 1.5374 | 0.0404 | 0.199 |
| 62 | 8.87 | 0.3703 | 1.0737 | 2.1537 | 0.0337 | 0.144 |
| 63 | 9.14 | 0.4057 | 1.1841 | 2.3705 | 0.5614 | 0.0912 |
| 64 | 9.21 | 0.3312 | 1.0027 | 2.0195 | 0.0000 | 0.159 |
| 65 | 9.26 | 0.3522 | 1.0752 | 2.1675 | 0.0675 | 0.139 |
| 66 | 9.33 | 0.3487 | 0.9972 | 1.9943 | 0.0640 | 0.150 |
| 67 | 9.64 | 0.1082 | 0.3220 | 0.6487 | 0.0211 | 0.464 |
| 68 | 9.70 | 0.2111 | 0.6068 | 1.2148 | 0.0077 | 0.259 |
| 69 | 9.78 | 0.2208 | 0.6120 | 1.2216 | 0.0202 | 0.252 |
| 70 | 9.83 | 0.2702 | 0.7505 | 1.4965 | 0.0316 | 0.204 |
| 71 | 9.90 | 0.1875 | 0.5056 | 1.0084 | 0.0030 | 0.313 |
| 72 | 10.00 | 0.2325 | 0.6402 | 1.2731 | 0.0305 | 0.237 |
| 73 | 10.06 | 0.2329 | 0.6309 | 1.2521 | 0.0319 | 0.240 |
| 74 | 10.19 | 0.2770 | 0.7541 | 1.5006 | 0.0210 | 0.205 |
| 75 | 10.39 | 0.3054 | 0.8140 | 1.6105 | 0.0000 | 0.196 |
| 76 | 10.54 | 0.1291 | 0.3390 | 0.6722 | 0.0074 | 0.460 |
| 77 | 10.62 | 0.2378 | 0.6724 | 1.3438 | 0.0406 | 0.223 |
| 78 | 10.77 | 0.1701 | 0.4269 | 0.8404 | 0.0165 | 0.359 |
| 79 | 10.81 | 0.2345 | 0.6236 | 1.2349 | 0.0065 | 0.253 |
| 80 | 10.92 | 0.1682 | 0.4196 | 0.8232 | 0.0081 | 0.372 |
| 81 | 11.02 | 0.1530 | 0.3754 | 0.7390 | 0.0084 | 0.415 |
| 82 | 11.03 | 0.1748 | 0.4340 | 0.8522 | 0.0031 | 0.364 |
| 83 | 11.07 | 0.0864 | 0.2228 | 0.4395 | 0.0048 | 0.699 |
| 84 | 11.11 | 0.1307 | 0.3192 | 0.6255 | 0.0030 | 0.494 |
| 85 | 11.26 | 0.1549 | 0.3829 | 0.7515 | 0.0121 | 0.403 |
| 86 | 11.31 | 0.2270 | 0.5540 | 1.0881 | 0.0050 | 0.285 |
| 87 | 11.42 | 0.1271 | 0.3058 | 0.5999 | 0.0053 | 0.512 |
| 88 | 11.52 | 0.2702 | 0.6250 | 1.2197 | 0.0054 | 0.252 |
| 89 | 11.58 | 0.1780 | 0.4109 | 0.7982 | 0.0036 | 0.384 |
| 90 | 11.69 | 0.1884 | 0.4287 | 0.8348 | 0.0033 | 0.368 |
| 91 | 11.72 | 0.1420 | 0.3178 | 0.6146 | 0.0050 | 0.493 |
| 92 | 11.83 | 0.2219 | 0.5159 | 1.0023 | 0.0094 | 0.303 |
| 93 | 11.86 | 0.2366 | 0.5463 | 1.0621 | 0.0093 | 0.286 |
| 94 | 11.94 | 0.3310 | 0.7460 | 1.4431 | 0.0081 | 0.211 |
| 95 | 12.08 | 0.2108 | 0.4885 | 0.9553 | 0.0076 | 0.321 |
| 96 | 12.32 | 0.3407 | 0.7874 | 1.5398 | 0.1150 | 0.176 |
| 97 | 12.37 | 0.3960 | 0.9225 | 1.8104 | 0.0634 | 0.161 |
| 98 | 12.59 | 0.2601 | 0.5692 | 1.1021 | 0.0082 | 0.276 |
| 99 | 12.90 | 0.4506 | 1.0212 | 1.9830 | 0.4868 | 0.106 |
| 100 | 13.14 | 0.6095 | 1.3679 | 2.6621 | 0.1004 | 0.108 |
| 101 | 15.69 | 0.2969 | 0.6900 | 1.3859 | 0.1407 | 0.192 |
| 102 | 16.40 | 0.1244 | 0.3073 | 0.6351 | 0.1500 | 0.348 |
| 103 | 16.55 | 0.1402 | 0.3259 | 0.6618 | 0.1031 | 0.371 |
| 104 | 16.65 | 0.0745 | 0.2011 | 0.4289 | 0.2947 | 0.321 |
| 105 | 21.66 | 0.8642 | 1.8892 | 3.6609 | 0.0000 | 0.0842 |
| 106 | 22.94 | 0.2530 | 0.5641 | 1.0930 | 0.0166 | 0.274 |
| 107 | 23.15 | 0.2764 | 0.5673 | 1.0772 | 0.0002 | 0.280 |
| 108 | 23.96 | 0.2342 | 0.4170 | 0.7591 | 0.0050 | 0.377 |
| 109 | 24.55 | 0.5240 | 1.0644 | 1.9855 | 0.0561 | 0.142 |
| 110 | 25.41 | 0.3939 | 0.6902 | 1.2413 | 0.1443 | 0.191 |
| 111 | 25.83 | 0.1522 | 0.2534 | 0.4513 | 0.0000 | 0.628 |
| 112 | 26.51 | 0.0880 | 0.1773 | 0.3307 | 0.1739 | 0.453 |
| 113 | 27.16 | 0.0360 | 0.0663 | 0.1213 | 0.0104 | 2.08 |
| 114 | 27.35 | 0.0438 | 0.0894 | 0.1675 | 0.0034 | 1.71 |
| 115 | 27.59 | 0.0559 | 0.1058 | 0.1943 | 0.0333 | 1.14 |
| 116 | 27.82 | 0.0748 | 0.1338 | 0.2415 | 0.0424 | 0.903 |
| 117 | 27.85 | 0.0728 | 0.1327 | 0.2418 | 0.0221 | 1.03 |
| 118 | 27.97 | 0.0747 | 0.1526 | 0.2839 | 0.0010 | 1.04 |
| 119 | 28.18 | 0.0572 | 0.1009 | 0.1812 | 0.0020 | 1.55 |
| 120 | 28.51 | 0.0383 | 0.0792 | 0.1488 | 0.0359 | 1.38 |
| 121 | 28.80 | 0.0186 | 0.0403 | 0.0758 | 0.0092 | 3.22 |
| 122 | 28.99 | 0.0616 | 0.1088 | 0.1939 | 0.0010 | 1.45 |
| 123 | 29.03 | 0.0352 | 0.0769 | 0.1450 | 0.0466 | 1.29 |
| 124 | 29.20 | 0.0237 | 0.0485 | 0.0897 | 0.0439 | 1.72 |
| 125 | 29.25 | 0.0220 | 0.0440 | 0.0810 | 0.0396 | 1.90 |
| 126 | 29.52 | 0.0297 | 0.0661 | 0.1248 | 0.0205 | 1.84 |
| 127 | 29.56 | 0.0241 | 0.0489 | 0.0902 | 0.0314 | 1.98 |
| 128 | 29.90 | 0.0245 | 0.0517 | 0.0959 | 0.0256 | 2.06 |
| 129 | 30.04 | 0.0255 | 0.0506 | 0.0925 | 0.0175 | 2.34 |
| 130 | 30.20 | 0.0194 | 0.0388 | 0.0708 | 0.0318 | 2.26 |
| 131 | 30.40 | 0.0277 | 0.0586 | 0.1084 | 0.0084 | 2.38 |
| 132 | 30.59 | 0.0261 | 0.0470 | 0.0837 | 0.0869 | 1.19 |

Over the whole mesh at 300 K, with the branches numbered by frequency and the means weighted by heat capacity:

| Branch | Mean THz | Heat capacity (kJ/(m³ K)) | Mean speed (km/s) | Mean width (THz) | Particle conductivity (mW/(m K)) |
| --- | --- | --- | --- | --- | --- |
| 1 | 1.13 | 24.6 | 1.290 | 0.1076 | 51.1 |
| 2 | 1.30 | 24.6 | 1.166 | 0.1169 | 50.8 |
| 3 | 1.52 | 24.6 | 1.142 | 0.1106 | 30.0 |
| 4 | 1.68 | 24.8 | 0.825 | 0.1271 | 10.1 |
| 5 | 1.82 | 24.8 | 0.712 | 0.1268 | 6.8 |
| 6 | 1.93 | 24.7 | 0.652 | 0.1225 | 5.9 |
| 7 | 2.04 | 24.7 | 0.630 | 0.1277 | 4.9 |
| 8 | 2.15 | 24.7 | 0.546 | 0.1280 | 3.8 |
| 9 | 2.25 | 24.7 | 0.520 | 0.1258 | 3.5 |
| 10 | 2.35 | 24.7 | 0.479 | 0.1338 | 3.1 |
| 11 | 2.45 | 24.6 | 0.537 | 0.1405 | 3.8 |
| 12 | 2.56 | 24.6 | 0.428 | 0.1485 | 2.0 |
| 13 | 2.65 | 24.6 | 0.449 | 0.1490 | 2.2 |
| 14 | 2.74 | 24.6 | 0.436 | 0.1489 | 2.0 |
| 15 | 2.85 | 24.5 | 0.415 | 0.1541 | 1.7 |
| 16 | 2.93 | 24.5 | 0.374 | 0.1647 | 1.4 |
| 17 | 3.01 | 24.5 | 0.398 | 0.1655 | 1.5 |
| 18 | 3.09 | 24.4 | 0.387 | 0.1662 | 1.5 |
| 19 | 3.16 | 24.4 | 0.394 | 0.1818 | 1.4 |
| 20 | 3.24 | 24.4 | 0.389 | 0.1838 | 1.3 |
| 21 | 3.32 | 24.4 | 0.431 | 0.1926 | 1.5 |
| 22 | 3.40 | 24.3 | 0.425 | 0.2041 | 1.5 |
| 23 | 3.50 | 24.3 | 0.407 | 0.2073 | 1.3 |
| 24 | 3.58 | 24.3 | 0.409 | 0.2184 | 1.2 |
| 25 | 3.65 | 24.2 | 0.430 | 0.2234 | 1.3 |
| 26 | 3.75 | 24.2 | 0.397 | 0.2261 | 1.1 |
| 27 | 3.85 | 24.2 | 0.410 | 0.2493 | 1.1 |
| 28 | 3.97 | 24.1 | 0.431 | 0.2597 | 1.1 |
| 29 | 4.07 | 24.1 | 0.437 | 0.2673 | 1.1 |
| 30 | 4.17 | 24.0 | 0.417 | 0.2741 | 1.0 |
| 31 | 4.31 | 24.0 | 0.396 | 0.3054 | 0.8 |
| 32 | 4.45 | 23.9 | 0.418 | 0.3186 | 0.8 |
| 33 | 4.60 | 23.8 | 0.343 | 0.3485 | 0.5 |
| 34 | 4.81 | 23.8 | 0.442 | 0.3885 | 0.8 |
| 35 | 4.93 | 23.7 | 0.418 | 0.4158 | 0.6 |
| 36 | 5.05 | 23.6 | 0.344 | 0.4246 | 0.4 |
| 37 | 5.20 | 23.6 | 0.404 | 0.4989 | 0.5 |
| 38 | 5.46 | 23.4 | 0.467 | 0.5097 | 0.7 |
| 39 | 5.74 | 23.3 | 0.368 | 0.8553 | 0.3 |
| 40 | 5.93 | 23.2 | 0.377 | 0.8906 | 0.2 |
| 41 | 6.10 | 23.1 | 0.376 | 0.6649 | 0.3 |
| 42 | 6.24 | 23.0 | 0.291 | 0.5769 | 0.2 |
| 43 | 6.39 | 22.9 | 0.345 | 0.6787 | 0.3 |
| 44 | 6.51 | 22.8 | 0.346 | 0.6627 | 0.3 |
| 45 | 6.62 | 22.7 | 0.340 | 0.6173 | 0.3 |
| 46 | 6.72 | 22.7 | 0.445 | 0.5958 | 0.5 |
| 47 | 6.83 | 22.6 | 0.422 | 0.6200 | 0.5 |
| 48 | 6.94 | 22.5 | 0.354 | 0.7029 | 0.3 |
| 49 | 7.02 | 22.5 | 0.339 | 0.7036 | 0.2 |
| 50 | 7.11 | 22.4 | 0.410 | 0.6845 | 0.4 |
| 51 | 7.24 | 22.3 | 0.415 | 0.5916 | 0.4 |
| 52 | 7.34 | 22.3 | 0.349 | 0.6158 | 0.3 |
| 53 | 7.45 | 22.2 | 0.304 | 0.6218 | 0.2 |
| 54 | 7.58 | 22.1 | 0.396 | 0.6659 | 0.3 |
| 55 | 7.74 | 22.0 | 0.410 | 0.7833 | 0.4 |
| 56 | 7.89 | 21.9 | 0.439 | 1.0829 | 0.3 |
| 57 | 8.01 | 21.8 | 0.423 | 0.8934 | 0.3 |
| 58 | 8.16 | 21.7 | 0.359 | 0.7943 | 0.3 |
| 59 | 8.31 | 21.6 | 0.394 | 0.8368 | 0.3 |
| 60 | 8.56 | 21.4 | 0.399 | 1.1692 | 0.2 |
| 61 | 8.72 | 21.3 | 0.428 | 1.1327 | 0.2 |
| 62 | 8.97 | 21.1 | 0.377 | 1.0214 | 0.2 |
| 63 | 9.13 | 20.9 | 0.249 | 1.3509 | 0.1 |
| 64 | 9.29 | 20.8 | 0.320 | 1.0319 | 0.1 |
| 65 | 9.39 | 20.7 | 0.312 | 1.1047 | 0.1 |
| 66 | 9.51 | 20.6 | 0.311 | 0.9621 | 0.1 |
| 67 | 9.64 | 20.5 | 0.296 | 0.7278 | 0.2 |
| 68 | 9.73 | 20.5 | 0.225 | 0.6416 | 0.1 |
| 69 | 9.80 | 20.4 | 0.230 | 0.6002 | 0.1 |
| 70 | 9.86 | 20.4 | 0.254 | 0.6399 | 0.1 |
| 71 | 9.96 | 20.3 | 0.271 | 0.6409 | 0.2 |
| 72 | 10.06 | 20.2 | 0.323 | 0.6489 | 0.2 |
| 73 | 10.17 | 20.1 | 0.380 | 0.7630 | 0.2 |
| 74 | 10.30 | 20.0 | 0.341 | 0.8183 | 0.2 |
| 75 | 10.51 | 19.8 | 0.342 | 0.7844 | 0.2 |
| 76 | 10.63 | 19.7 | 0.205 | 0.4975 | 0.1 |
| 77 | 10.70 | 19.6 | 0.216 | 0.5009 | 0.1 |
| 78 | 10.78 | 19.6 | 0.194 | 0.4508 | 0.1 |
| 79 | 10.86 | 19.5 | 0.197 | 0.4785 | 0.1 |
| 80 | 10.94 | 19.4 | 0.227 | 0.4544 | 0.2 |
| 81 | 11.02 | 19.4 | 0.232 | 0.4204 | 0.2 |
| 82 | 11.08 | 19.3 | 0.238 | 0.4345 | 0.2 |
| 83 | 11.14 | 19.3 | 0.240 | 0.4049 | 0.2 |
| 84 | 11.20 | 19.2 | 0.228 | 0.4113 | 0.2 |
| 85 | 11.28 | 19.2 | 0.246 | 0.4355 | 0.2 |
| 86 | 11.35 | 19.1 | 0.244 | 0.4005 | 0.2 |
| 87 | 11.43 | 19.0 | 0.275 | 0.4603 | 0.2 |
| 88 | 11.52 | 18.9 | 0.258 | 0.5274 | 0.2 |
| 89 | 11.59 | 18.9 | 0.225 | 0.5118 | 0.1 |
| 90 | 11.64 | 18.8 | 0.218 | 0.5006 | 0.1 |
| 91 | 11.70 | 18.8 | 0.212 | 0.5393 | 0.1 |
| 92 | 11.77 | 18.7 | 0.277 | 0.5061 | 0.2 |
| 93 | 11.85 | 18.6 | 0.216 | 0.5274 | 0.1 |
| 94 | 11.95 | 18.6 | 0.237 | 0.6664 | 0.1 |
| 95 | 12.08 | 18.4 | 0.213 | 0.5472 | 0.1 |
| 96 | 12.34 | 18.2 | 0.163 | 0.8550 | 0.0 |
| 97 | 12.48 | 18.1 | 0.286 | 0.9154 | 0.1 |
| 98 | 12.65 | 17.9 | 0.272 | 0.8071 | 0.1 |
| 99 | 12.87 | 17.7 | 0.280 | 1.4739 | 0.1 |
| 100 | 13.09 | 17.5 | 0.354 | 1.1991 | 0.1 |
| 101 | 15.70 | 15.1 | 0.083 | 0.7451 | 0.0 |
| 102 | 16.41 | 14.5 | 0.040 | 0.5814 | 0.0 |
| 103 | 16.54 | 14.4 | 0.080 | 0.4714 | 0.0 |
| 104 | 16.66 | 14.2 | 0.064 | 0.4597 | 0.0 |
| 105 | 22.03 | 9.7 | 0.917 | 1.3397 | 0.5 |
| 106 | 22.85 | 9.1 | 1.006 | 0.5730 | 1.2 |
| 107 | 23.43 | 8.7 | 1.400 | 0.5649 | 2.1 |
| 108 | 24.29 | 8.1 | 1.166 | 0.5387 | 1.7 |
| 109 | 24.68 | 7.8 | 1.018 | 0.9793 | 0.9 |
| 110 | 25.48 | 7.3 | 0.337 | 0.7390 | 0.1 |
| 111 | 25.92 | 7.0 | 0.258 | 0.3187 | 0.1 |
| 112 | 26.51 | 6.6 | 0.117 | 0.3121 | 0.0 |
| 113 | 27.26 | 6.2 | 0.318 | 0.1203 | 0.4 |
| 114 | 27.48 | 6.1 | 0.410 | 0.1396 | 0.6 |
| 115 | 27.65 | 6.0 | 0.459 | 0.1387 | 0.7 |
| 116 | 27.82 | 5.9 | 0.206 | 0.1691 | 0.1 |
| 117 | 27.89 | 5.9 | 0.150 | 0.1372 | 0.1 |
| 118 | 28.11 | 5.8 | 0.367 | 0.1814 | 0.4 |
| 119 | 28.30 | 5.6 | 0.300 | 0.1248 | 0.3 |
| 120 | 28.53 | 5.5 | 0.207 | 0.1013 | 0.2 |
| 121 | 28.73 | 5.4 | 0.337 | 0.1024 | 0.4 |
| 122 | 28.87 | 5.4 | 0.325 | 0.0950 | 0.4 |
| 123 | 29.05 | 5.3 | 0.364 | 0.0920 | 0.5 |
| 124 | 29.22 | 5.2 | 0.354 | 0.0922 | 0.5 |
| 125 | 29.41 | 5.1 | 0.420 | 0.0834 | 0.7 |
| 126 | 29.55 | 5.0 | 0.338 | 0.0929 | 0.5 |
| 127 | 29.74 | 4.9 | 0.376 | 0.0919 | 0.7 |
| 128 | 29.86 | 4.9 | 0.304 | 0.0994 | 0.3 |
| 129 | 30.06 | 4.8 | 0.500 | 0.0742 | 1.1 |
| 130 | 30.27 | 4.7 | 0.522 | 0.0869 | 1.1 |
| 131 | 30.57 | 4.6 | 0.374 | 0.1034 | 0.5 |
| 132 | 30.70 | 4.5 | 0.454 | 0.0893 | 0.6 |

The heat capacity comes to 2.43 MJ/(m³ K), and the last column to 0.235 W/(m K). The mean mode moves at 0.40 km/s and has a width of 0.49 THz, against a mean spacing between branches of 30.86/132 = 0.23 THz. Weighted by the particle conductivity, the median speed is 1.66 km/s, the median lifetime 1.8 ps and the median mean free path 2.6 nm.

#### The conductivity

Conductivities are in W/(m K). x, y and z are the Cartesian axes in which the conventional cell's unit vectors are a = (−0.464, −0.886, 0.000), b = (−1.000, 0.000, 0.000), c = (−0.225, −0.115, −0.968).

| T (K) | xx | yy | zz | yz | xz | xy | Mean as particles | Mean between branches | Mean in total | Width ÷ frequency, capped at 100%, mean by heat capacity |
| --- | --- | --- | --- | --- | --- | --- | --- | --- | --- | --- |
| 50 | 2.603 | 2.443 | 2.215 | −0.012 | −0.248 | −0.135 | 2.370 | 0.051 | 2.420 | 0.7% |
| 100 | 1.080 | 1.020 | 1.015 | 0.005 | −0.081 | −0.038 | 0.827 | 0.212 | 1.038 | 2.1% |
| 150 | 0.836 | 0.787 | 0.860 | 0.003 | −0.057 | −0.012 | 0.485 | 0.343 | 0.828 | 3.4% |
| 200 | 0.775 | 0.725 | 0.836 | 0.000 | −0.049 | 0.000 | 0.348 | 0.430 | 0.779 | 4.6% |
| 300 | 0.760 | 0.705 | 0.854 | −0.003 | −0.040 | 0.010 | 0.235 | 0.538 | 0.773 | 6.7% |
| 400 | 0.771 | 0.714 | 0.880 | −0.005 | −0.033 | 0.012 | 0.185 | 0.603 | 0.788 | 8.6% |
| 500 | 0.784 | 0.726 | 0.898 | −0.006 | −0.028 | 0.012 | 0.155 | 0.648 | 0.803 | 10.4% |
| 600 | 0.795 | 0.738 | 0.911 | −0.006 | −0.023 | 0.011 | 0.134 | 0.681 | 0.814 | 12.3% |
| 750 | 0.809 | 0.754 | 0.922 | −0.006 | −0.018 | 0.010 | 0.111 | 0.717 | 0.828 | 15.1% |
| 900 | 0.821 | 0.768 | 0.930 | −0.006 | −0.015 | 0.008 | 0.095 | 0.745 | 0.840 | 17.9% |

At 300 K the principal values are 0.703, 0.746 and 0.869, and the terms between branches give 70% of the mean. From 300 to 600 K the mean goes as T to the power 0.08, where particles with a classical heat capacity would give −1. The value at 50 K hangs on few modes, and is the least sure.

With the heat capacity C, the mean conductivity gives the diffusivity κ/C, which sets how fast a change of temperature spreads, and the effusivity √(κC), which sets how much heat a surface takes up.

| T (K) | κ (W/(m K)) | C (MJ/(m³ K)) | Diffusivity (mm²/s) | Effusivity (W √s/(m² K)) |
| --- | --- | --- | --- | --- |
| 100 | 1.04 | 1.15 | 0.900 | 1090 |
| 300 | 0.773 | 2.43 | 0.319 | 1370 |
| 600 | 0.814 | 2.97 | 0.274 | 1560 |

#### Which phonons carry it

| Frequency (THz) | Particle conductivity at 300 K (mW/(m K)) |
| --- | --- |
| 0.00 to 1.54 | 123.2 |
| 1.54 to 3.09 | 62.2 |
| 3.09 to 4.63 | 17.7 |
| 4.63 to 6.17 | 3.9 |
| 6.17 to 7.71 | 4.4 |
| 7.71 to 9.26 | 2.0 |
| 9.26 to 10.80 | 2.3 |
| 10.80 to 12.34 | 2.6 |
| 12.34 to 13.89 | 0.4 |
| 13.89 to 15.43 | 0.0 |
| 15.43 to 16.97 | 0.0 |
| 16.97 to 18.51 | 0.0 |
| 18.51 to 20.06 | 0.0 |
| 20.06 to 21.60 | 0.0 |
| 21.60 to 23.14 | 1.6 |
| 23.14 to 24.69 | 3.9 |
| 24.69 to 26.23 | 1.0 |
| 26.23 to 27.77 | 1.8 |
| 27.77 to 29.31 | 2.8 |
| 29.31 to 30.86 | 5.5 |

| Mean free path up to (nm) | Share of the particle conductivity |
| --- | --- |
| 0.060 | 0.6% |
| 0.12 | 3.4% |
| 0.24 | 7.7% |
| 0.48 | 15.9% |
| 0.96 | 30.7% |
| 1.9 | 44.3% |
| 3.9 | 57.8% |
| 7.7 | 68.8% |
| 15 | 93.4% |

Walls a distance L apart add a rate of about v/L to each mode. This is the mean conductivity with them, taking the terms between branches as unchanged, beside that of an isotopically pure crystal.

| T (K) | Large crystal | L = 10 nm | L = 30 nm | L = 100 nm | L = 1,000 nm | No isotopes |
| --- | --- | --- | --- | --- | --- | --- |
| 100 | 1.04 | 0.571 | 0.737 | 0.893 | 1.02 | 1.04 |
| 300 | 0.773 | 0.711 | 0.743 | 0.762 | 0.772 | 0.778 |
| 600 | 0.814 | 0.795 | 0.806 | 0.812 | 0.814 | 0.820 |

#### Convergence

At 300 K, as means over directions in W/(m K):

| Run | Wave vectors | Range of the constants (Å) | As particles | Between branches | Total |
| --- | --- | --- | --- | --- | --- |
| Main | 100 | 4.98 | 0.235 | 0.538 | 0.773 |
| Coarser mesh | 48 | 4.98 | 0.199 | 0.537 | 0.736 |
| Coarser mesh and shorter range | 48 | 4.09 | 0.189 | 0.539 | 0.728 |

The runs' differences give an error bar on the mean at 300 K. Where the finer mesh gives more, what a mesh misses is taken to go as its spacing.

| Source | Arithmetic | Change (W/(m K)) |
| --- | --- | --- |
| Mesh, carried on to an endless one | (0.773 − 0.736)/(∛(100/48) − 1) | 0.133 |
| Range of the constants | 0.728 − 0.736 | −0.008 |

The root of the sum of their squares is 0.133 W/(m K).

A finite mesh misses the longest sound waves, and relaxation times treat collisions that keep the crystal momentum as if they resisted the flow. Both tend to make the value too low, and leaving out four-phonon scattering and defects makes it too high.

### The polymorph's values

| T (K) | Mean over directions (W/(m K)) | Share from coherence between branches | Spread among orderings |
| --- | --- | --- | --- |
| 100 | 0.944 | 24% | 0.22 |
| 200 | 0.755 | 58% | 0.067 |
| 300 | 0.760 | 71% | 0.034 |
| 600 | 0.807 | 84% | 0.0099 |
| 900 | 0.833 | 89% | 0.020 |

At 300 K the mean is 0.76 ± 0.08 W/(m K). That bar is the mean's alone, and covers the mesh and the range of the third-order constants, but those constants weren't tested against DFT for ordering F1-25, ordering F1-40, ordering F1-8 or ordering F1-1. It doesn't cover the harmonic supercell's size, four-phonon scattering, the shift of frequencies with temperature or defects, which may matter more.

At 300 K ordering F1-25 conducts 0.762, 0.767 and 0.803 W/(m K) along its conventional axes a, b and c. Half of its particle part comes from mean free paths under 2.4 nm, and grains of 30 nm would bring the average over the orderings down to 0.736 W/(m K).

The error bar is the weighted mean of the orderings' own, which are 0.083 for ordering F1-25, 0.049 for ordering F1-40, 0.097 for ordering F1-8 and 0.133 for ordering F1-1. In ordering F1-40 the modes' widths at 300 K average 12% of their frequencies, counting none as over 100%, and modes wider than their frequency hold 0.4% of the heat capacity. The theory takes the widths to be small, so the value is far rougher than its bar. For these phonons DFT's structure of ordering F1-25 was relaxed afresh in the learned potential, which changed it by 2.1% in volume and up to 0.35 Å in an atom's place. The phonons are those of the result, which can differ from the search's structure too. For these phonons DFT's structure of ordering F1-40 was relaxed afresh in the learned potential, which changed it by 2.5% in volume and up to 0.30 Å in an atom's place. The phonons are those of the result, which can differ from the search's structure too. With the force constants interpolated between the supercell's own wave vectors, ordering F1-40 has imaginary modes down to 0.15i THz, which are left out of any sum that meets them. At q = (−1/18, −1/6, −1/18) in the conventional cell's reciprocal axes, interpolation gives 0.15i THz, and a supercell that holds that wave vector gives 0.41 THz. So that mode is an artefact of the interpolation. In ordering F1-25 44% of the rms force at 600 K isn't harmonic, so its values at that temperature and above are rough. For Li in ordering F1-25 41% of the rms force isn't harmonic at 100 K, so that element's motion is rough from there. In ordering F1-40 71% of the rms force at 600 K isn't harmonic, so its values at that temperature and above are rough. For Li in ordering F1-40 49% of the rms force isn't harmonic at 100 K, so that element's motion is rough from there. In ordering F1-8 74% of the rms force at 600 K isn't harmonic, so its values at that temperature and above are rough. For Cu in ordering F1-8 71% of the rms force isn't harmonic at 300 K, so that element's motion is rough from there. In ordering F1-1 51% of the rms force at 600 K isn't harmonic, so its values at that temperature and above are rough. For Cu in ordering F1-1 44% of the rms force isn't harmonic at 100 K, so that element's motion is rough from there. No separate long-range electric term is added to the phonons, so the splitting of longitudinal from transverse optical modes is missing at Γ and rough near it. The values are for a perfect crystal, and assume that the phase survives at each temperature.

The terms between branches here have Lorentzian lines, which overstate the pairs of modes that lie far apart in frequency. A rough test took the modes as damped oscillators instead, with 16 wave vectors, a small supercell and the widths found before. At 300 K it lowers the mean conductivity of ordering F1-25 by 6%, or 7% in the worst direction; and the mean conductivity of ordering F1-40 by 18%, or 22% in the worst direction; and the mean conductivity of ordering F1-8 by 9%, or 10% in the worst direction; and the mean conductivity of ordering F1-1 by 8%, or 9% in the worst direction. So the values with Lorentzians are probably too high by about that much, which their bars don't cover.

Further known sources of error: the Lorentzian lines, which overstate the terms between branches.

## Inelastic neutron scattering of polymorph F1

The phonons here are calculated in the learned interatomic potential that was used for the structure search.

A neutron that creates a phonon loses that phonon's energy, so the scattering at each momentum transfer Q maps the spectrum. For one mode of angular frequency ω and eigenvector e, the strength is |Σ b·exp(−Q·U·Q/2)·(Q·e)/√m|²·(n + 1)·ħ/(2ω). Σ runs over the primitive cell's N atoms, b is the natural element's coherent scattering length in pymatgen's table, U the atom's mean square displacement, m its mass and n the mode's occupation. The dynamical matrix is taken at Q with the atoms' positions in its phases, so e already holds the phase factor through which the atoms interfere. S(Q, E) is the sum of the strengths in an energy bin, averaged over the directions of Q, and divided by N and by the bin's width. Modes under 0.1 THz are left out.

Polymorph F1 is an ensemble of orderings. This covers ordering F1-25 (P1, 44 atoms), ordering F1-40 (P1, 44 atoms), ordering F1-8 (P1, 44 atoms) and ordering F1-1 (P1, 44 atoms), which stand for 66%, 19%, 8% and 7% of its weight at 300 K, each for itself and for any uncalculated orderings that are assigned to it.

### Ordering F1-25

The phonons are the learned potential's, from a supercell of 3476 atoms. In each of 40 shells of Q, 0.25 1/Å thick, 100 vectors were drawn at random. The table gives S(Q, E) in thousandths of fm² per meV and atom, averaged over ranges of Q in 1/Å. Empty rows are skipped. Below the optical modes the scattering comes from few of the vectors, and is the least sure. Warming fills the low modes, but its thermal factor also weakens every one-phonon line, so the warm spectrum can lie under the cold one at high energies.

| Energy (meV) | 20 K, Q 0 to 2 | 20 K, Q 2 to 4 | 20 K, Q 4 to 6 | 20 K, Q 6 to 8 | 20 K, Q 8 to 10 | 300 K, Q 2 to 10 |
| --- | --- | --- | --- | --- | --- | --- |
| 0.0 to 2.6 | 0.2 | 2.6 | 12.1 | 12.0 | 19.8 | 64.8 |
| 2.6 to 5.2 | 1.1 | 14.6 | 32.9 | 57.0 | 86.3 | 140.7 |
| 5.2 to 7.8 | 3.6 | 35.9 | 108.9 | 169.4 | 233.6 | 278.0 |
| 7.8 to 10.4 | 3.9 | 42.3 | 128.2 | 196.2 | 288.2 | 264.4 |
| 10.4 to 13.0 | 3.8 | 40.9 | 116.6 | 182.9 | 257.9 | 198.4 |
| 13.0 to 15.6 | 4.5 | 39.8 | 110.6 | 175.2 | 257.1 | 167.6 |
| 15.6 to 18.2 | 3.5 | 30.1 | 80.6 | 129.5 | 190.7 | 111.1 |
| 18.2 to 20.8 | 2.0 | 17.9 | 49.0 | 80.0 | 111.6 | 62.2 |
| 20.8 to 23.4 | 1.5 | 13.8 | 36.1 | 59.5 | 85.0 | 43.6 |
| 23.4 to 26.0 | 1.1 | 9.4 | 24.9 | 39.8 | 55.0 | 26.6 |
| 26.0 to 28.6 | 1.1 | 10.0 | 26.0 | 42.8 | 59.3 | 26.3 |
| 28.6 to 31.2 | 2.2 | 16.4 | 44.0 | 72.6 | 100.3 | 42.5 |
| 31.2 to 33.8 | 1.7 | 10.7 | 28.5 | 47.4 | 67.8 | 27.2 |
| 33.8 to 36.4 | 0.9 | 5.3 | 15.2 | 23.5 | 34.4 | 13.6 |
| 36.4 to 39.0 | 0.5 | 3.6 | 8.9 | 15.1 | 20.7 | 8.1 |
| 39.0 to 41.6 | 1.7 | 10.6 | 26.7 | 45.0 | 62.9 | 22.9 |
| 41.6 to 44.2 | 1.9 | 10.9 | 27.3 | 48.7 | 66.7 | 22.8 |
| 44.2 to 46.8 | 2.6 | 14.5 | 37.6 | 63.5 | 91.8 | 30.2 |
| 46.8 to 49.4 | 3.2 | 15.9 | 39.9 | 68.7 | 97.8 | 33.1 |
| 49.4 to 52.0 | 1.2 | 6.0 | 14.0 | 24.8 | 35.7 | 12.4 |
| 52.0 to 54.6 | 0.8 | 4.9 | 11.0 | 20.5 | 29.7 | 10.4 |
| 57.2 to 59.8 | 0.3 | 1.6 | 4.1 | 7.0 | 10.7 | 3.9 |
| 62.4 to 65.0 | 0.2 | 1.1 | 2.7 | 4.8 | 6.9 | 2.3 |
| 67.6 to 70.1 | 0.4 | 2.2 | 5.0 | 8.2 | 14.0 | 4.3 |
| 70.1 to 72.7 | 0.3 | 1.2 | 3.1 | 5.1 | 8.5 | 2.7 |
| 90.9 to 93.5 | 0.2 | 1.0 | 2.6 | 4.8 | 6.7 | 2.4 |
| 93.5 to 96.1 | 0.1 | 0.8 | 2.1 | 4.0 | 5.4 | 1.9 |
| 96.1 to 98.7 | 0.2 | 1.2 | 2.7 | 5.3 | 7.4 | 2.5 |
| 98.7 to 101.3 | 0.1 | 0.8 | 1.7 | 2.8 | 4.3 | 1.4 |
| 101.3 to 103.9 | 0.1 | 0.8 | 2.0 | 3.8 | 5.5 | 1.6 |
| 103.9 to 106.5 | 0.0 | 0.3 | 0.7 | 1.4 | 2.0 | 0.6 |
| 106.5 to 109.1 | 0.2 | 0.9 | 2.2 | 4.3 | 6.4 | 2.1 |
| 109.1 to 111.7 | 0.3 | 1.1 | 2.5 | 5.0 | 7.2 | 2.4 |
| 111.7 to 114.3 | 0.8 | 3.9 | 8.6 | 18.0 | 25.2 | 8.1 |
| 114.3 to 116.9 | 0.6 | 2.9 | 6.0 | 12.2 | 18.1 | 5.6 |
| 116.9 to 119.5 | 0.4 | 3.1 | 6.8 | 14.5 | 17.8 | 6.1 |
| 119.5 to 122.1 | 0.3 | 2.9 | 5.9 | 11.3 | 14.7 | 4.9 |
| 122.1 to 124.7 | 0.3 | 2.8 | 5.5 | 10.7 | 14.8 | 4.6 |
| 124.7 to 127.3 | 0.3 | 2.0 | 4.1 | 8.0 | 9.9 | 3.2 |
| 127.3 to 129.9 | 0.0 | 0.0 | 0.0 | 0.1 | 0.1 | 0.0 |

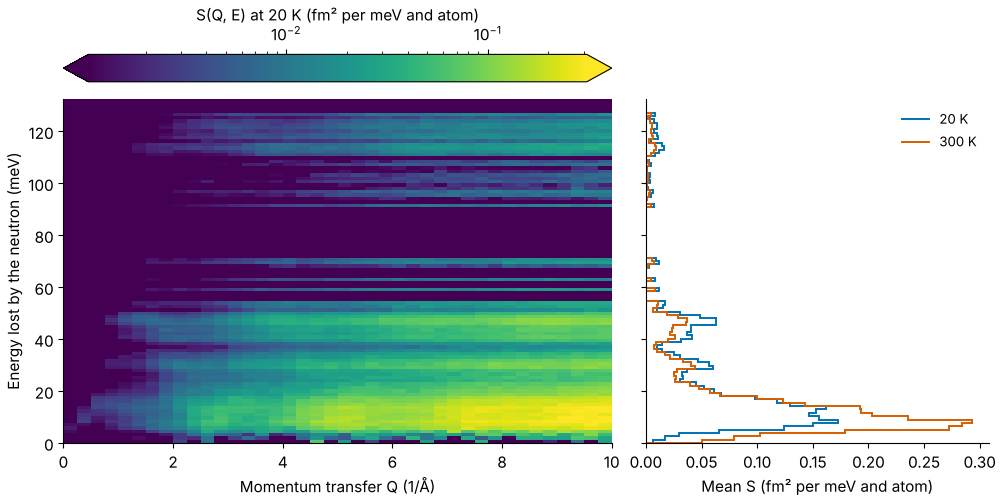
The coherent one-phonon scattering by a powder of ordering F1-25 at 20 K (left, on a logarithmic scale), and its mean over Q from 2 to 10 1/Å at two temperatures (right). The speckle comes from sampling 100 vectors in each shell of Q.

These are the peaks of the mean spectrum at 20 K. A peak is a bin, 1.30 meV wide, that stands over three combined standard errors above the dip between it and any higher one. The search starts after the first bin that lies wholly above 0.1 THz, and at most the ten highest are listed.

| Energy (meV) | THz | S (fm² per meV and atom) | Standard error of S over ten batches of directions |
| --- | --- | --- | --- |
| 8.4 | 2.04 | 0.1723 | ±0.0033 |
| 13.6 | 3.30 | 0.1619 | ±0.0016 |
| 29.2 | 7.07 | 0.0599 | ±0.0009 |
| 40.9 | 9.89 | 0.0413 | ±0.0006 |
| 46.1 | 11.15 | 0.0628 | ±0.0005 |
| 53.9 | 13.04 | 0.0174 | ±0.0004 |
| 59.1 | 14.29 | 0.0118 | ±0.0002 |
| 69.5 | 16.80 | 0.0117 | ±0.0002 |
| 113.7 | 27.48 | 0.0158 | ±0.0004 |
| 117.6 | 28.43 | 0.0113 | ±0.0002 |

### Ordering F1-40

The phonons are the learned potential's, from a supercell of 3080 atoms. In each of 40 shells of Q, 0.25 1/Å thick, 100 vectors were drawn at random. The table gives S(Q, E) in thousandths of fm² per meV and atom, averaged over ranges of Q in 1/Å. Empty rows are skipped. Below the optical modes the scattering comes from few of the vectors, and is the least sure. Warming fills the low modes, but its thermal factor also weakens every one-phonon line, so the warm spectrum can lie under the cold one at high energies.

| Energy (meV) | 20 K, Q 0 to 2 | 20 K, Q 2 to 4 | 20 K, Q 4 to 6 | 20 K, Q 6 to 8 | 20 K, Q 8 to 10 | 300 K, Q 2 to 10 |
| --- | --- | --- | --- | --- | --- | --- |
| 0.0 to 2.6 | 0.4 | 4.9 | 17.4 | 21.9 | 36.3 | 103.4 |
| 2.6 to 5.2 | 3.9 | 38.6 | 107.4 | 162.1 | 243.1 | 296.1 |
| 5.2 to 7.7 | 3.5 | 44.3 | 126.0 | 195.8 | 268.6 | 261.3 |
| 7.7 to 10.3 | 3.7 | 40.3 | 111.8 | 179.0 | 249.0 | 200.3 |
| 10.3 to 12.9 | 3.7 | 39.2 | 108.6 | 167.7 | 233.0 | 162.8 |
| 12.9 to 15.5 | 4.5 | 41.8 | 115.6 | 182.4 | 263.5 | 153.9 |
| 15.5 to 18.1 | 3.4 | 30.6 | 81.7 | 124.9 | 186.8 | 97.4 |
| 18.1 to 20.7 | 2.4 | 20.7 | 54.0 | 87.3 | 122.6 | 61.2 |
| 20.7 to 23.2 | 1.3 | 11.1 | 29.3 | 46.8 | 66.5 | 30.6 |
| 23.2 to 25.8 | 1.5 | 11.4 | 31.8 | 49.1 | 70.9 | 29.0 |
| 25.8 to 28.4 | 1.3 | 10.4 | 29.1 | 43.7 | 63.5 | 24.4 |
| 28.4 to 31.0 | 2.0 | 13.9 | 37.7 | 61.4 | 84.0 | 31.3 |
| 31.0 to 33.6 | 1.5 | 8.4 | 22.8 | 37.9 | 51.1 | 17.9 |
| 33.6 to 36.2 | 1.2 | 5.8 | 16.7 | 26.8 | 37.6 | 12.7 |
| 36.2 to 38.7 | 0.7 | 4.9 | 11.9 | 19.5 | 25.9 | 8.7 |
| 38.7 to 41.3 | 1.6 | 9.2 | 22.7 | 38.5 | 51.4 | 15.4 |
| 41.3 to 43.9 | 1.7 | 10.0 | 25.0 | 43.6 | 59.8 | 18.2 |
| 43.9 to 46.5 | 2.6 | 15.6 | 39.1 | 66.8 | 96.1 | 28.3 |
| 46.5 to 49.1 | 3.3 | 16.1 | 40.8 | 69.2 | 98.5 | 29.4 |
| 49.1 to 51.7 | 2.0 | 9.7 | 22.7 | 41.3 | 59.1 | 18.3 |
| 51.7 to 54.2 | 0.3 | 1.5 | 3.6 | 6.3 | 9.2 | 2.9 |
| 54.2 to 56.8 | 0.3 | 2.0 | 4.3 | 8.4 | 10.3 | 3.4 |
| 59.4 to 62.0 | 0.0 | 0.0 | 0.0 | 0.1 | 0.1 | 0.0 |
| 62.0 to 64.6 | 0.1 | 0.6 | 1.7 | 3.0 | 4.7 | 1.2 |
| 67.2 to 69.7 | 0.5 | 2.3 | 5.4 | 9.0 | 14.6 | 3.9 |
| 69.7 to 72.3 | 0.2 | 1.0 | 2.3 | 4.1 | 6.8 | 2.0 |
| 72.3 to 74.9 | 0.0 | 0.2 | 0.5 | 0.5 | 1.0 | 0.3 |
| 90.4 to 93.0 | 0.1 | 0.9 | 2.3 | 4.1 | 6.1 | 1.8 |
| 93.0 to 95.6 | 0.2 | 1.1 | 2.8 | 5.3 | 7.2 | 2.2 |
| 95.6 to 98.1 | 0.1 | 0.8 | 1.7 | 3.1 | 4.7 | 1.2 |
| 98.1 to 100.7 | 0.0 | 0.2 | 0.6 | 1.3 | 1.6 | 0.4 |
| 100.7 to 103.3 | 0.0 | 0.0 | 0.0 | 0.0 | 0.0 | 0.0 |
| 103.3 to 105.9 | 0.2 | 1.6 | 3.4 | 6.4 | 9.1 | 2.3 |
| 105.9 to 108.5 | 0.1 | 0.4 | 0.8 | 1.6 | 2.0 | 0.6 |
| 108.5 to 111.1 | 0.3 | 1.3 | 3.0 | 5.9 | 8.4 | 2.6 |
| 111.1 to 113.6 | 0.6 | 2.8 | 6.8 | 13.3 | 18.5 | 5.3 |
| 113.6 to 116.2 | 0.7 | 4.0 | 8.3 | 17.4 | 23.6 | 6.9 |
| 116.2 to 118.8 | 0.5 | 3.5 | 7.4 | 14.7 | 19.6 | 5.6 |
| 118.8 to 121.4 | 0.5 | 3.8 | 7.5 | 15.4 | 19.3 | 5.7 |
| 121.4 to 124.0 | 0.3 | 2.7 | 5.0 | 9.7 | 12.8 | 3.8 |
| 124.0 to 126.6 | 0.2 | 1.6 | 3.5 | 6.6 | 7.9 | 2.5 |
| 126.6 to 129.1 | 0.0 | 0.0 | 0.0 | 0.1 | 0.1 | 0.0 |

These are the peaks of the mean spectrum at 20 K. A peak is a bin, 1.29 meV wide, that stands over three combined standard errors above the dip between it and any higher one. The search starts after the first bin that lies wholly above 0.1 THz, and at most the ten highest are listed.

| Energy (meV) | THz | S (fm² per meV and atom) | Standard error of S over ten batches of directions |
| --- | --- | --- | --- |
| 3.2 | 0.78 | 0.1549 | ±0.0053 |
| 7.1 | 1.72 | 0.1695 | ±0.0026 |
| 13.6 | 3.28 | 0.1563 | ±0.0017 |
| 25.2 | 6.09 | 0.0425 | ±0.0006 |
| 29.1 | 7.03 | 0.0516 | ±0.0007 |
| 40.7 | 9.84 | 0.0438 | ±0.0003 |
| 45.8 | 11.09 | 0.0626 | ±0.0006 |
| 48.4 | 11.71 | 0.0579 | ±0.0006 |
| 114.3 | 27.64 | 0.0143 | ±0.0003 |
| 120.7 | 29.20 | 0.0124 | ±0.0001 |

### Ordering F1-8

The phonons are the learned potential's, from a supercell of 3476 atoms. In each of 40 shells of Q, 0.25 1/Å thick, 100 vectors were drawn at random. The table gives S(Q, E) in thousandths of fm² per meV and atom, averaged over ranges of Q in 1/Å. Empty rows are skipped. Below the optical modes the scattering comes from few of the vectors, and is the least sure. Warming fills the low modes, but its thermal factor also weakens every one-phonon line, so the warm spectrum can lie under the cold one at high energies.

| Energy (meV) | 20 K, Q 0 to 2 | 20 K, Q 2 to 4 | 20 K, Q 4 to 6 | 20 K, Q 6 to 8 | 20 K, Q 8 to 10 | 300 K, Q 2 to 10 |
| --- | --- | --- | --- | --- | --- | --- |
| 0.0 to 2.6 | 0.3 | 3.2 | 22.4 | 18.9 | 37.0 | 101.5 |
| 2.6 to 5.2 | 2.1 | 20.3 | 52.8 | 78.4 | 123.2 | 181.9 |
| 5.2 to 7.8 | 3.5 | 35.6 | 104.5 | 171.9 | 237.4 | 266.8 |
| 7.8 to 10.4 | 4.2 | 48.0 | 135.7 | 208.5 | 307.2 | 269.2 |
| 10.4 to 13.0 | 4.3 | 46.0 | 131.7 | 207.6 | 288.0 | 211.7 |
| 13.0 to 15.6 | 4.6 | 39.5 | 110.4 | 173.4 | 247.9 | 157.3 |
| 15.6 to 18.2 | 3.1 | 25.6 | 71.7 | 111.1 | 158.8 | 91.1 |
| 18.2 to 20.8 | 2.2 | 20.9 | 56.1 | 85.9 | 123.3 | 65.5 |
| 20.8 to 23.4 | 1.3 | 11.6 | 30.0 | 50.8 | 72.0 | 35.0 |
| 23.4 to 26.0 | 0.7 | 5.8 | 15.9 | 27.0 | 39.1 | 17.3 |
| 26.0 to 28.6 | 1.7 | 14.3 | 39.2 | 62.0 | 83.3 | 36.7 |
| 28.6 to 31.2 | 1.9 | 14.1 | 35.3 | 58.2 | 82.3 | 32.9 |
| 31.2 to 33.8 | 1.4 | 8.4 | 23.3 | 38.4 | 55.6 | 21.5 |
| 33.8 to 36.4 | 1.0 | 6.1 | 16.1 | 26.7 | 35.0 | 13.8 |
| 36.4 to 39.0 | 1.0 | 6.5 | 16.6 | 27.4 | 36.3 | 13.9 |
| 39.0 to 41.6 | 1.6 | 10.0 | 23.7 | 40.7 | 59.6 | 20.2 |
| 41.6 to 44.2 | 1.4 | 8.4 | 22.2 | 38.7 | 55.2 | 18.1 |
| 44.2 to 46.9 | 3.1 | 17.3 | 45.1 | 77.5 | 109.3 | 34.6 |
| 46.9 to 49.5 | 3.2 | 15.5 | 36.9 | 66.2 | 92.6 | 29.8 |
| 49.5 to 52.1 | 1.3 | 6.6 | 15.6 | 27.0 | 39.5 | 13.2 |
| 52.1 to 54.7 | 0.9 | 4.5 | 10.5 | 18.6 | 28.5 | 9.6 |
| 65.1 to 67.7 | 0.7 | 3.3 | 8.0 | 13.7 | 21.5 | 6.3 |
| 67.7 to 70.3 | 0.2 | 1.1 | 2.7 | 4.2 | 7.3 | 2.1 |
| 88.5 to 91.1 | 0.0 | 0.1 | 0.3 | 0.7 | 0.9 | 0.3 |
| 91.1 to 93.7 | 0.2 | 0.9 | 2.3 | 4.3 | 6.5 | 1.9 |
| 93.7 to 96.3 | 0.2 | 1.2 | 2.9 | 5.1 | 7.8 | 2.3 |
| 96.3 to 98.9 | 0.1 | 0.7 | 1.8 | 3.3 | 5.0 | 1.5 |
| 98.9 to 101.5 | 0.1 | 0.8 | 1.9 | 3.4 | 4.6 | 1.5 |
| 101.5 to 104.1 | 0.0 | 0.2 | 0.6 | 1.1 | 1.6 | 0.5 |
| 104.1 to 106.7 | 0.4 | 1.9 | 4.3 | 8.3 | 11.9 | 3.8 |
| 106.7 to 109.3 | 0.2 | 0.9 | 2.1 | 4.4 | 6.1 | 2.1 |
| 109.3 to 111.9 | 0.3 | 1.0 | 2.1 | 4.5 | 6.5 | 2.1 |
| 111.9 to 114.5 | 0.4 | 2.8 | 6.3 | 12.5 | 18.0 | 5.6 |
| 114.5 to 117.1 | 0.7 | 3.2 | 7.1 | 15.0 | 20.1 | 6.3 |
| 117.1 to 119.7 | 0.4 | 2.5 | 5.1 | 10.7 | 14.0 | 4.4 |
| 119.7 to 122.3 | 0.3 | 3.2 | 6.4 | 12.8 | 15.8 | 5.0 |
| 122.3 to 124.9 | 0.3 | 3.2 | 6.2 | 11.6 | 15.5 | 4.9 |
| 124.9 to 127.5 | 0.3 | 1.9 | 4.0 | 7.5 | 9.6 | 3.1 |
| 127.5 to 130.1 | 0.0 | 0.0 | 0.1 | 0.2 | 0.2 | 0.1 |

These are the peaks of the mean spectrum at 20 K. A peak is a bin, 1.30 meV wide, that stands over three combined standard errors above the dip between it and any higher one. The search starts after the first bin that lies wholly above 0.1 THz, and at most the ten highest are listed.

| Energy (meV) | THz | S (fm² per meV and atom) | Standard error of S over ten batches of directions |
| --- | --- | --- | --- |
| 8.5 | 2.05 | 0.1786 | ±0.0029 |
| 29.3 | 7.08 | 0.0528 | ±0.0008 |
| 33.2 | 8.02 | 0.0327 | ±0.0006 |
| 37.1 | 8.97 | 0.0269 | ±0.0004 |
| 41.0 | 9.91 | 0.0394 | ±0.0004 |
| 46.2 | 11.17 | 0.0639 | ±0.0007 |
| 52.7 | 12.74 | 0.0201 | ±0.0004 |
| 67.0 | 16.21 | 0.0154 | ±0.0002 |
| 115.2 | 27.85 | 0.0168 | ±0.0002 |
| 123.0 | 29.74 | 0.0103 | ±0.0002 |

### Ordering F1-1

The phonons are the learned potential's, from a supercell of 3476 atoms. In each of 40 shells of Q, 0.25 1/Å thick, 100 vectors were drawn at random. The table gives S(Q, E) in thousandths of fm² per meV and atom, averaged over ranges of Q in 1/Å. Empty rows are skipped. Below the optical modes the scattering comes from few of the vectors, and is the least sure. Warming fills the low modes, but its thermal factor also weakens every one-phonon line, so the warm spectrum can lie under the cold one at high energies.

| Energy (meV) | 20 K, Q 0 to 2 | 20 K, Q 2 to 4 | 20 K, Q 4 to 6 | 20 K, Q 6 to 8 | 20 K, Q 8 to 10 | 300 K, Q 2 to 10 |
| --- | --- | --- | --- | --- | --- | --- |
| 0.0 to 2.6 | 0.3 | 3.5 | 28.8 | 11.9 | 42.0 | 116.6 |
| 2.6 to 5.2 | 1.3 | 16.7 | 43.5 | 62.1 | 93.0 | 157.4 |
| 5.2 to 7.8 | 4.2 | 38.4 | 113.4 | 184.1 | 256.5 | 287.1 |
| 7.8 to 10.4 | 4.3 | 46.5 | 133.2 | 205.1 | 302.6 | 264.7 |
| 10.4 to 13.0 | 4.3 | 46.4 | 131.7 | 206.9 | 285.5 | 212.4 |
| 13.0 to 15.6 | 4.7 | 40.6 | 114.9 | 180.4 | 265.4 | 164.9 |
| 15.6 to 18.2 | 3.3 | 26.5 | 73.0 | 112.2 | 163.7 | 92.6 |
| 18.2 to 20.8 | 2.0 | 18.2 | 49.0 | 77.0 | 109.7 | 57.8 |
| 20.8 to 23.4 | 1.1 | 10.2 | 27.3 | 45.3 | 64.0 | 31.7 |
| 23.4 to 26.0 | 1.1 | 9.4 | 26.0 | 42.2 | 60.3 | 27.3 |
| 26.0 to 28.6 | 1.5 | 13.1 | 34.1 | 55.3 | 74.9 | 32.2 |
| 28.6 to 31.2 | 1.8 | 15.0 | 37.5 | 63.4 | 88.8 | 35.2 |
| 31.2 to 33.8 | 1.7 | 9.2 | 25.7 | 41.5 | 58.1 | 22.5 |
| 33.8 to 36.4 | 0.8 | 4.4 | 12.2 | 20.2 | 26.9 | 10.7 |
| 36.4 to 39.0 | 0.8 | 5.4 | 13.8 | 22.1 | 30.3 | 11.4 |
| 39.0 to 41.6 | 1.9 | 12.3 | 30.0 | 52.5 | 74.9 | 25.7 |
| 41.6 to 44.2 | 1.3 | 7.9 | 20.6 | 35.4 | 49.3 | 16.8 |
| 44.2 to 46.8 | 2.9 | 16.3 | 42.5 | 71.4 | 101.8 | 31.8 |
| 46.8 to 49.4 | 3.2 | 16.3 | 39.3 | 70.9 | 99.2 | 31.9 |
| 49.4 to 52.0 | 1.3 | 6.1 | 14.6 | 25.8 | 37.0 | 12.2 |
| 52.0 to 54.6 | 0.8 | 4.6 | 10.6 | 18.9 | 27.8 | 9.6 |
| 54.6 to 57.3 | 0.0 | 0.0 | 0.1 | 0.1 | 0.1 | 0.0 |
| 62.5 to 65.1 | 0.2 | 1.2 | 2.8 | 5.0 | 7.8 | 2.3 |
| 65.1 to 67.7 | 0.0 | 0.0 | 0.0 | 0.0 | 0.0 | 0.0 |
| 67.7 to 70.3 | 0.7 | 3.4 | 8.0 | 13.2 | 21.4 | 6.2 |
| 88.5 to 91.1 | 0.1 | 0.5 | 1.2 | 2.3 | 3.1 | 1.0 |
| 91.1 to 93.7 | 0.1 | 0.6 | 1.5 | 2.9 | 4.1 | 1.3 |
| 93.7 to 96.3 | 0.2 | 1.3 | 3.1 | 5.8 | 8.3 | 2.5 |
| 96.3 to 98.9 | 0.1 | 0.7 | 1.7 | 2.9 | 4.6 | 1.3 |
| 98.9 to 101.5 | 0.1 | 1.0 | 2.4 | 4.2 | 5.9 | 1.9 |
| 101.5 to 104.1 | 0.1 | 0.9 | 2.1 | 3.9 | 5.8 | 1.8 |
| 104.1 to 106.7 | 0.2 | 1.0 | 2.3 | 4.4 | 6.3 | 2.1 |
| 106.7 to 109.3 | 0.2 | 0.9 | 2.1 | 4.4 | 6.1 | 2.1 |
| 109.3 to 111.9 | 0.3 | 0.9 | 2.0 | 4.4 | 6.3 | 2.1 |
| 111.9 to 114.5 | 0.4 | 2.3 | 5.2 | 10.5 | 15.0 | 4.6 |
| 114.5 to 117.1 | 0.7 | 3.5 | 7.6 | 15.9 | 21.2 | 6.6 |
| 117.1 to 119.7 | 0.4 | 2.7 | 5.5 | 11.8 | 15.8 | 4.8 |
| 119.7 to 122.3 | 0.3 | 3.2 | 6.3 | 12.5 | 16.1 | 5.0 |
| 122.3 to 124.9 | 0.3 | 2.9 | 5.7 | 10.9 | 14.4 | 4.5 |
| 124.9 to 127.5 | 0.3 | 2.1 | 4.5 | 8.6 | 10.7 | 3.4 |
| 127.5 to 130.1 | 0.0 | 0.0 | 0.1 | 0.2 | 0.2 | 0.1 |

These are the peaks of the mean spectrum at 20 K. A peak is a bin, 1.30 meV wide, that stands over three combined standard errors above the dip between it and any higher one. The search starts after the first bin that lies wholly above 0.1 THz, and at most the ten highest are listed.

| Energy (meV) | THz | S (fm² per meV and atom) | Standard error of S over ten batches of directions |
| --- | --- | --- | --- |
| 8.5 | 2.04 | 0.1772 | ±0.0031 |
| 12.4 | 2.99 | 0.1756 | ±0.0012 |
| 20.2 | 4.88 | 0.0703 | ±0.0011 |
| 30.6 | 7.39 | 0.0525 | ±0.0009 |
| 33.2 | 8.02 | 0.0351 | ±0.0004 |
| 41.0 | 9.91 | 0.0487 | ±0.0009 |
| 46.2 | 11.17 | 0.0624 | ±0.0006 |
| 51.4 | 12.43 | 0.0240 | ±0.0002 |
| 68.3 | 16.52 | 0.0226 | ±0.0003 |
| 115.2 | 27.84 | 0.0149 | ±0.0002 |

### Limits

As a test, six supercells were drawn from the harmonic phonons' own distribution of displacements, with zero-point motion. This is the rms force that the harmonic constants miss in them, as a share of the whole, at the first of 100, 300 and 600 K where it passes 40%. The test's supercell is smaller than the phonons', and has harmonic constants of its own. A large share need not shift an element's mean frequency much.

| T (K) | All atoms of ordering F1-25 | Li | Cr | O | Cu | Na |
| --- | --- | --- | --- | --- | --- | --- |
| 100 | 19% | 41% | 17% | 19% | 32% | 31% |
| 600 | 44% | 72% | 32% | 49% | 57% | 58% |

| T (K) | All atoms of ordering F1-40 | Na | Cu | Cr | O | Li |
| --- | --- | --- | --- | --- | --- | --- |
| 100 | 20% | 27% | 44% | 18% | 21% | 49% |
| 600 | 71% | 63% | 81% | 35% | 74% | 96% |

| T (K) | All atoms of ordering F1-8 | Li | O | Na | Cr | Cu |
| --- | --- | --- | --- | --- | --- | --- |
| 300 | 31% | 59% | 33% | 49% | 24% | 71% |
| 600 | 74% | 80% | 75% | 51% | 35% | 99% |

| T (K) | All atoms of ordering F1-1 | Li | O | Na | Cr | Cu |
| --- | --- | --- | --- | --- | --- | --- |
| 100 | 20% | 34% | 21% | 27% | 19% | 44% |
| 600 | 51% | 83% | 54% | 58% | 34% | 84% |

The bars cover the sampling alone. Incoherent scattering, absorption, scattering by several phonons and the modes' widths are left out, as is which Q and E an instrument can reach. For these phonons DFT's structure of ordering F1-25 was relaxed afresh in the learned potential, which changed it by 2.1% in volume and up to 0.35 Å in an atom's place. The phonons are those of the result, which can differ from the search's structure too. For these phonons DFT's structure of ordering F1-40 was relaxed afresh in the learned potential, which changed it by 2.5% in volume and up to 0.30 Å in an atom's place. The phonons are those of the result, which can differ from the search's structure too. With the force constants interpolated between the supercell's own wave vectors, ordering F1-40 has imaginary modes down to 0.15i THz, which are left out of any sum that meets them. At q = (−1/18, −1/6, −1/18) in the conventional cell's reciprocal axes, interpolation gives 0.15i THz, and a supercell that holds that wave vector gives 0.41 THz. So that mode is an artefact of the interpolation. In ordering F1-25 44% of the rms force at 600 K isn't harmonic, so its values at that temperature and above are rough. For Li in ordering F1-25 41% of the rms force isn't harmonic at 100 K, so that element's motion is rough from there. In ordering F1-40 71% of the rms force at 600 K isn't harmonic, so its values at that temperature and above are rough. For Li in ordering F1-40 49% of the rms force isn't harmonic at 100 K, so that element's motion is rough from there. In ordering F1-8 74% of the rms force at 600 K isn't harmonic, so its values at that temperature and above are rough. For Cu in ordering F1-8 71% of the rms force isn't harmonic at 300 K, so that element's motion is rough from there. In ordering F1-1 51% of the rms force at 600 K isn't harmonic, so its values at that temperature and above are rough. For Cu in ordering F1-1 44% of the rms force isn't harmonic at 100 K, so that element's motion is rough from there. No separate long-range electric term is added to the phonons, so the splitting of longitudinal from transverse optical modes is missing at Γ and rough near it.

## Powder patterns and thermal motion of polymorph F1

DFT here is VASP in r²SCAN+rVV10.

The phonons here are calculated in the learned interatomic potential that was used for the structure search.

A powder pattern is how a laboratory would recognise the phase. The lines' places follow from the cell by Bragg's law, λ = 2d sin θ, and their strengths from the structure factor F = Σ f·exp(−2π² g·U·g)·exp(2πi g·r), summed over the atoms. Here g is the reciprocal vector of length 1/d, r an atom's place, U its tensor of mean square displacements, and f its scattering strength. For X-rays f starts at the atomic number and falls with sin θ/λ, and for neutrons it's a fixed length, which doesn't grow with the atomic number. Both come from standard tables for neutral, natural atoms. The wavelength is set to λ = 1.5406 Å (copper Kα₁) throughout.

Polymorph F1 is an ensemble of orderings. Patterns were simulated for ordering F1-25 (P1, 44 atoms), ordering F1-40 (P1, 44 atoms), ordering F1-8 (P1, 44 atoms) and ordering F1-1 (P1, 44 atoms), which stand for 66%, 19%, 8% and 7% of its weight at 300 K, each for itself and for any uncalculated orderings that are assigned to it. The drawn pattern is their sum with those weights. Each is a periodic ordering, so disorder within a crystal isn't included.

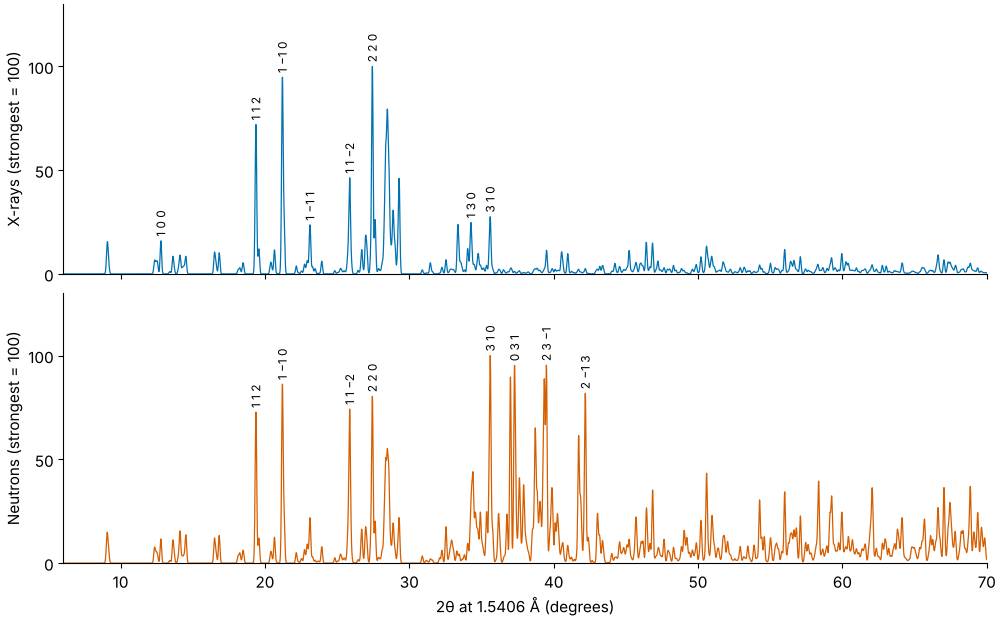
The calculated powder pattern of ordering F1-25, ordering F1-40, ordering F1-8 and ordering F1-1, added by their weights as separate crystallites, for X-rays (top) and neutrons (bottom). Lines are given a full width of 0.12°, and some strong peaks are labelled, in the conventional cell of ordering F1-25, by the reflection that adds the most at their top.

### Ordering F1-25

DFT's static cell, in P1, has a = 7.761, b = 8.065 and c = 10.086 Å, with α = 75.5°, β = 75.9° and γ = 63.1°. The thermal strain comes from the learned potential's phonons in twelve strained cells. To first order it is the elastic compliance times Σ E·γ/V, where E is a mode's energy with its zero-point part, γ its Grüneisen tensor and V the volume. At 300 K that gives 0.92%, 0.72% and 0.58% along a, b and c. The cell then has a = 7.833, b = 8.123 and c = 10.145 Å, with α = 75.6°, β = 75.8° and γ = 63.3°, which is 2.5% larger in volume. The fractional coordinates are left as DFT's.

#### Thermal motion

An atom of mass m has U = Σ E·e·e*/(m·ω²), averaged over the mesh's wave vectors and summed over the branches, where E is a mode's energy with its zero-point part and e the atom's part of its eigenvector. These come from the learned potential's harmonic phonons, on a mesh of 8×8×6. A finite mesh misses a little of the longest waves' motion. At 300 K the distinct sites have the following, in Å², with B = 8π²U for the mean.

| Element and Wyckoff letter | x | y | z | Least U | Middle | Greatest | Mean U | B |
| --- | --- | --- | --- | --- | --- | --- | --- | --- |
| Li a | 0.7104 | 0.1261 | 0.3635 | 0.0150 | 0.0294 | 0.0357 | 0.0267 | 2.11 |
| Li a | 0.2755 | 0.4307 | 0.3849 | 0.0162 | 0.0189 | 0.0288 | 0.0213 | 1.68 |
| Cr a | 0.9266 | 0.7681 | 0.1726 | 0.0080 | 0.0100 | 0.0112 | 0.0097 | 0.77 |
| Cr a | 0.9423 | 0.7999 | 0.5767 | 0.0094 | 0.0096 | 0.0107 | 0.0099 | 0.78 |
| O a | 0.7086 | 0.7326 | 0.2261 | 0.0097 | 0.0136 | 0.0216 | 0.0150 | 1.18 |
| O a | 0.0945 | 0.5892 | 0.2426 | 0.0098 | 0.0209 | 0.0322 | 0.0210 | 1.66 |
| O a | 0.0833 | 0.6049 | 0.5235 | 0.0102 | 0.0208 | 0.0380 | 0.0230 | 1.82 |
| O a | 0.7180 | 0.8556 | 0.5624 | 0.0106 | 0.0208 | 0.0299 | 0.0204 | 1.61 |
| O a | 0.8892 | 0.9584 | 0.2233 | 0.0100 | 0.0209 | 0.0261 | 0.0190 | 1.50 |
| O a | 0.2704 | 0.0385 | 0.2602 | 0.0100 | 0.0164 | 0.0237 | 0.0167 | 1.32 |
| O a | 0.6954 | 0.5282 | 0.4951 | 0.0084 | 0.0153 | 0.0220 | 0.0152 | 1.20 |
| Li a | 0.9008 | 0.3177 | 0.6286 | 0.0171 | 0.0226 | 0.0276 | 0.0224 | 1.77 |
| Cu a | 0.5515 | 0.7002 | 0.6354 | 0.0081 | 0.0090 | 0.0282 | 0.0151 | 1.19 |
| Cr a | 0.1971 | 0.0371 | 0.4247 | 0.0078 | 0.0099 | 0.0110 | 0.0096 | 0.76 |
| Cr a | 0.2563 | 0.9810 | 0.8438 | 0.0083 | 0.0088 | 0.0105 | 0.0092 | 0.73 |
| O a | 0.9891 | 0.9891 | 0.4677 | 0.0102 | 0.0136 | 0.0253 | 0.0164 | 1.29 |
| O a | 0.3651 | 0.8754 | 0.5103 | 0.0087 | 0.0216 | 0.0307 | 0.0203 | 1.61 |
| O a | 0.3505 | 0.7748 | 0.7946 | 0.0096 | 0.0123 | 0.0150 | 0.0123 | 0.97 |
| O a | 0.0407 | 0.1055 | 0.8000 | 0.0099 | 0.0196 | 0.0249 | 0.0182 | 1.43 |
| O a | 0.1321 | 0.2403 | 0.4681 | 0.0118 | 0.0201 | 0.0231 | 0.0183 | 1.45 |
| O a | 0.4983 | 0.2651 | 0.5045 | 0.0097 | 0.0151 | 0.0218 | 0.0155 | 1.23 |
| O a | 0.9654 | 0.7893 | 0.7348 | 0.0102 | 0.0146 | 0.0242 | 0.0164 | 1.29 |
| Li a | 0.1730 | 0.6058 | 0.8624 | 0.0165 | 0.0185 | 0.0220 | 0.0190 | 1.50 |
| Li a | 0.8326 | 0.9899 | 0.8570 | 0.0153 | 0.0224 | 0.0337 | 0.0238 | 1.88 |
| Cr a | 0.4949 | 0.2572 | 0.6671 | 0.0086 | 0.0091 | 0.0120 | 0.0099 | 0.78 |
| Cr a | 0.5289 | 0.2712 | 0.0729 | 0.0087 | 0.0100 | 0.0111 | 0.0099 | 0.78 |
| O a | 0.4083 | 0.0928 | 0.7623 | 0.0098 | 0.0307 | 0.0342 | 0.0249 | 1.96 |
| O a | 0.7138 | 0.1911 | 0.6990 | 0.0097 | 0.0162 | 0.0308 | 0.0189 | 1.49 |
| O a | 0.5807 | 0.0770 | 0.0195 | 0.0114 | 0.0203 | 0.0280 | 0.0199 | 1.57 |
| O a | 0.3494 | 0.4396 | 0.0068 | 0.0104 | 0.0229 | 0.0318 | 0.0217 | 1.72 |
| O a | 0.3586 | 0.4605 | 0.7096 | 0.0099 | 0.0210 | 0.0586 | 0.0298 | 2.36 |
| O a | 0.7569 | 0.5200 | 0.7504 | 0.0087 | 0.0128 | 0.0227 | 0.0147 | 1.16 |
| O a | 0.2524 | 0.9557 | 0.0083 | 0.0088 | 0.0144 | 0.0258 | 0.0164 | 1.29 |
| Li a | 0.4792 | 0.8809 | 0.1091 | 0.0155 | 0.0218 | 0.0274 | 0.0215 | 1.70 |
| Na a | 0.0271 | 0.1883 | 0.1212 | 0.0112 | 0.0156 | 0.0354 | 0.0207 | 1.64 |
| Cr a | 0.7883 | 0.5045 | 0.9094 | 0.0077 | 0.0105 | 0.0127 | 0.0103 | 0.81 |
| Cr a | 0.6604 | 0.5461 | 0.3374 | 0.0076 | 0.0089 | 0.0109 | 0.0092 | 0.72 |
| O a | 0.7368 | 0.3196 | 0.0163 | 0.0099 | 0.0147 | 0.0363 | 0.0203 | 1.61 |
| O a | 0.0125 | 0.4444 | 0.9214 | 0.0099 | 0.0178 | 0.0280 | 0.0186 | 1.47 |
| O a | 0.7980 | 0.3468 | 0.2840 | 0.0085 | 0.0192 | 0.0228 | 0.0168 | 1.33 |
| O a | 0.4374 | 0.6023 | 0.3298 | 0.0116 | 0.0189 | 0.0267 | 0.0191 | 1.51 |
| O a | 0.6486 | 0.6967 | 0.9677 | 0.0108 | 0.0185 | 0.0529 | 0.0274 | 2.16 |
| O a | 0.9808 | 0.7870 | 0.0056 | 0.0093 | 0.0159 | 0.0187 | 0.0146 | 1.15 |
| O a | 0.4850 | 0.2505 | 0.2397 | 0.0099 | 0.0177 | 0.0203 | 0.0159 | 1.26 |

| T (K) | Mean U of Li | Mean U of Cr | Mean U of O | Mean U of Cu | Mean U of Na |
| --- | --- | --- | --- | --- | --- |
| 0 | 0.0095 | 0.0019 | 0.0048 | 0.0025 | 0.0051 |
| 100 | 0.0115 | 0.0037 | 0.0078 | 0.0055 | 0.0083 |
| 200 | 0.0164 | 0.0067 | 0.0131 | 0.0102 | 0.0143 |
| 300 | 0.0225 | 0.0097 | 0.0188 | 0.0151 | 0.0207 |
| 400 | 0.0289 | 0.0128 | 0.0247 | 0.0200 | 0.0273 |
| 600 | 0.0421 | 0.0191 | 0.0365 | 0.0299 | 0.0406 |
| 900 | 0.0624 | 0.0285 | 0.0544 | 0.0447 | 0.0607 |

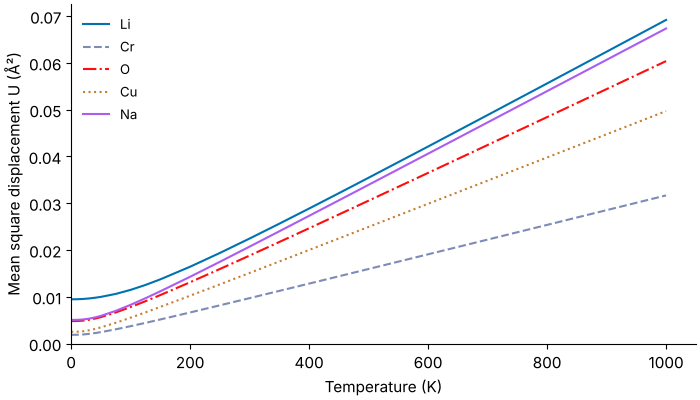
The harmonic mean square displacement along one direction in ordering F1-25, averaged over directions and over each element's atoms. What remains at 0 K is zero-point motion.

#### The strongest X-ray line, worked through

For 2 2 0, d = 3.2476 Å, so 2θ = 27.44° and sin θ/λ = 0.1540 per Å. Each element's sum is over its atoms in the calculated cell of 44, and holds their phases and thermal factors.

| Element | f (electrons) | Sum, real part | Imaginary part |
| --- | --- | --- | --- |
| Li | 1.89 | −3.781 | −1.989 |
| Cr | 19.88 | −7.108 | 0.480 |
| O | 6.41 | −6.346 | 0.447 |
| Cu | 25.22 | −0.950 | −0.020 |
| Na | 8.97 | −0.851 | 0.395 |

Adding f times each sum gives |F| = 221.0 electrons. The line's strength is |F|² times the number of equivalent reflections, 2, times the Lorentz and polarisation factor (1 + cos²2θ)/(sin²θ·cos θ) = 32.7. Neutrons have the same form without the factor 1 + cos²2θ.

#### Lines

From 2θ = 3.1° to 70°, 344 distinct reflections reach 1% of the strongest for X-rays or for neutrons. These are the 150 strongest. Reflections that overlap are listed apart.

| h k l | d (Å) | 2θ (°) | Equivalents | X-ray F (electrons) | X-ray strength (strongest = 100) | Neutron F (fm) | Neutron strength (strongest = 100) |
| --- | --- | --- | --- | --- | --- | --- | --- |
| 0 0 1 | 9.7098 | 9.10 | 2 | 24.9 | 12.2 | 7.5 | 9.8 |
| 0 1 0 | 7.1635 | 12.35 | 2 | 23.0 | 5.6 | 8.9 | 7.5 |
| 1 0 0 | 6.9154 | 12.79 | 2 | 40.3 | 16.1 | 12.0 | 12.6 |
| 1 1 0 | 6.4952 | 13.62 | 2 | 30.7 | 8.2 | 12.2 | 11.5 |
| 0 1 1 | 6.2640 | 14.13 | 2 | 30.5 | 7.5 | 14.1 | 14.3 |
| 1 0 1 | 6.0918 | 14.53 | 2 | 30.0 | 6.9 | 13.7 | 12.8 |
| 0 1 −1 | 5.3681 | 16.50 | 2 | 37.0 | 8.1 | 14.5 | 11.1 |
| 1 0 −1 | 5.2641 | 16.83 | 2 | 39.2 | 8.7 | 16.3 | 13.5 |
| 1 1 2 | 4.5752 | 19.39 | 2 | 119.2 | 60.2 | 41.6 | 66.7 |
| 1 0 2 | 4.2955 | 20.66 | 2 | 55.8 | 11.6 | 20.0 | 13.6 |
| 1 −1 0 | 4.1851 | 21.21 | 2 | 152.2 | 81.4 | 50.3 | 81.8 |
| 1 2 1 | 4.0067 | 22.17 | 2 | 34.5 | 3.8 | 13.6 | 5.5 |
| 1 2 0 | 3.9082 | 22.73 | 2 | 38.7 | 4.6 | 15.8 | 7.0 |
| 2 1 1 | 3.8750 | 22.93 | 2 | 42.0 | 5.3 | 17.9 | 8.9 |
| −1 1 1 | 3.8444 | 23.12 | 2 | 45.5 | 6.1 | 13.3 | 4.9 |
| 1 −1 1 | 3.8423 | 23.13 | 2 | 66.5 | 13.0 | 22.2 | 13.5 |
| 1 0 −2 | 3.7145 | 23.94 | 2 | 38.6 | 4.1 | 14.8 | 5.6 |
| 1 1 −2 | 3.4404 | 25.88 | 2 | 123.0 | 35.1 | 53.0 | 61.8 |
| 2 0 1 | 3.4278 | 25.97 | 2 | 50.3 | 5.8 | 17.9 | 7.1 |
| 1 2 −1 | 3.3358 | 26.70 | 2 | 63.3 | 8.7 | 25.7 | 13.8 |
| 1 1 3 | 3.3036 | 26.97 | 2 | 41.6 | 3.7 | 17.4 | 6.2 |
| 2 1 −1 | 3.2600 | 27.34 | 2 | 60.3 | 7.5 | 22.2 | 9.8 |
| 2 2 0 | 3.2476 | 27.44 | 2 | 221.0 | 100.0 | 66.6 | 87.4 |
| 2 2 2 | 3.1540 | 28.27 | 2 | 49.2 | 4.7 | 22.7 | 9.6 |
| 0 1 3 | 3.1447 | 28.36 | 2 | 152.2 | 44.2 | 46.7 | 40.4 |
| 0 2 2 | 3.1320 | 28.48 | 2 | 189.2 | 67.7 | 52.3 | 50.3 |
| 1 0 3 | 3.1210 | 28.58 | 2 | 160.3 | 48.3 | 48.6 | 43.2 |
| 2 0 2 | 3.0459 | 29.30 | 2 | 156.3 | 43.5 | 35.9 | 22.4 |
| 1 0 −3 | 2.7726 | 32.26 | 2 | 42.8 | 2.7 | 20.7 | 6.2 |
| 1 −2 0 | 2.7498 | 32.54 | 2 | 69.4 | 6.9 | 36.7 | 19.3 |
| 1 2 −2 | 2.7169 | 32.94 | 2 | 28.0 | 1.1 | 23.3 | 7.6 |
| 0 2 −2 | 2.6840 | 33.36 | 2 | 120.2 | 19.5 | 7.5 | 0.8 |
| 2 0 −2 | 2.6320 | 34.03 | 2 | 88.3 | 10.1 | 24.7 | 8.0 |
| 1 3 0 | 2.6152 | 34.26 | 2 | 118.8 | 17.9 | 25.5 | 8.4 |
| 1 1 −3 | 2.6109 | 34.32 | 2 | 43.9 | 2.4 | 40.7 | 21.5 |
| 1 −2 1 | 2.6038 | 34.42 | 2 | 26.1 | 0.9 | 54.8 | 38.7 |
| −2 1 1 | 2.5678 | 34.91 | 2 | 21.6 | 0.6 | 37.6 | 17.7 |
| 1 3 2 | 2.5662 | 34.94 | 2 | 34.0 | 1.4 | 26.6 | 8.9 |
| 2 3 2 | 2.5371 | 35.35 | 2 | 54.0 | 3.5 | 39.7 | 19.4 |
| 3 1 0 | 2.5190 | 35.61 | 2 | 144.3 | 24.3 | 88.8 | 95.4 |
| 2 3 0 | 2.5089 | 35.76 | 2 | 41.7 | 2.0 | 25.7 | 8.0 |
| 3 2 2 | 2.4803 | 36.19 | 2 | 32.2 | 1.2 | 43.0 | 21.8 |
| 3 1 2 | 2.4739 | 36.28 | 2 | 36.6 | 1.5 | 25.1 | 7.4 |
| 0 0 4 | 2.4274 | 37.00 | 2 | 3.7 | 0.0 | 93.2 | 98.1 |
| 0 3 1 | 2.4100 | 37.28 | 2 | 31.3 | 1.0 | 91.5 | 93.3 |
| 2 2 −2 | 2.3976 | 37.48 | 2 | 21.0 | 0.5 | 26.7 | 7.8 |
| 1 3 −1 | 2.3890 | 37.62 | 2 | 30.3 | 1.0 | 53.7 | 31.6 |
| 1 −2 2 | 2.3315 | 38.59 | 2 | 25.8 | 0.7 | 23.2 | 5.6 |
| 2 1 4 | 2.3284 | 38.64 | 2 | 33.2 | 1.1 | 24.5 | 6.3 |
| 3 0 1 | 2.3244 | 38.71 | 2 | 15.6 | 0.2 | 59.7 | 37.0 |
| 2 3 3 | 2.3223 | 38.74 | 2 | 40.4 | 1.6 | 58.4 | 35.4 |
| 1 3 3 | 2.3156 | 38.86 | 2 | 48.2 | 2.2 | 24.0 | 6.0 |
| 3 1 −1 | 2.3154 | 38.86 | 2 | 11.9 | 0.1 | 47.2 | 23.0 |
| 3 0 0 | 2.3051 | 39.04 | 2 | 32.6 | 1.0 | 47.3 | 22.9 |
| 0 3 2 | 2.2932 | 39.26 | 2 | 16.1 | 0.2 | 26.1 | 6.9 |
| 2 2 4 | 2.2876 | 39.36 | 2 | 5.6 | 0.0 | 87.7 | 77.6 |
| 2 3 −1 | 2.2796 | 39.50 | 2 | 85.0 | 6.7 | 99.9 | 100.0 |
| 3 2 3 | 2.2783 | 39.52 | 2 | 73.2 | 5.0 | 17.6 | 3.1 |
| 3 3 1 | 2.2565 | 39.92 | 2 | 36.0 | 1.2 | 42.7 | 17.9 |
| 3 1 3 | 2.2468 | 40.10 | 2 | 47.1 | 2.0 | 46.0 | 20.6 |
| 3 2 −1 | 2.2388 | 40.25 | 2 | 26.1 | 0.6 | 37.4 | 13.6 |
| 0 3 −1 | 2.2371 | 40.28 | 2 | 20.5 | 0.4 | 27.4 | 7.2 |
| 3 3 2 | 2.2322 | 40.37 | 2 | 34.9 | 1.1 | 23.2 | 5.2 |
| 1 2 −3 | 2.2234 | 40.54 | 2 | 81.1 | 5.8 | 19.0 | 3.4 |
| 3 0 2 | 2.2184 | 40.64 | 2 | 42.4 | 1.6 | 28.1 | 7.5 |
| 2 1 −3 | 2.2009 | 40.97 | 2 | 87.0 | 6.5 | 22.8 | 4.9 |
| −1 2 3 | 2.1628 | 41.73 | 2 | 47.2 | 1.8 | 84.6 | 65.1 |
| 2 −1 3 | 2.1399 | 42.20 | 2 | 54.9 | 2.4 | 96.1 | 82.4 |
| −1 1 4 | 2.1005 | 43.03 | 2 | 35.0 | 0.9 | 49.1 | 20.8 |
| 2 −2 0 | 2.0926 | 43.20 | 2 | 63.6 | 3.1 | 29.3 | 7.3 |
| 1 1 −4 | 2.0846 | 43.37 | 2 | 65.2 | 3.2 | 35.2 | 10.5 |
| 1 3 4 | 2.0314 | 44.57 | 2 | 58.9 | 2.5 | 30.2 | 7.4 |
| −1 3 1 | 2.0091 | 45.09 | 2 | 58.6 | 2.4 | 29.6 | 6.9 |
| 2 4 2 | 2.0033 | 45.23 | 2 | 125.7 | 10.8 | 35.4 | 9.9 |
| 1 4 1 | 1.9860 | 45.64 | 2 | 58.3 | 2.3 | 29.1 | 6.6 |
| 3 1 4 | 1.9841 | 45.69 | 2 | 23.4 | 0.4 | 26.2 | 5.3 |
| 3 2 −2 | 1.9832 | 45.71 | 2 | 67.4 | 3.0 | 41.7 | 13.4 |
| 3 −1 0 | 1.9696 | 46.04 | 2 | 42.6 | 1.2 | 25.6 | 5.0 |
| 3 −1 1 | 1.9639 | 46.19 | 2 | 73.0 | 3.5 | 37.6 | 10.8 |
| 1 2 5 | 1.9548 | 46.42 | 2 | 124.5 | 10.0 | 46.5 | 16.3 |
| 1 4 2 | 1.9523 | 46.48 | 2 | 22.2 | 0.3 | 34.1 | 8.8 |
| 4 2 2 | 1.9375 | 46.85 | 2 | 127.4 | 10.3 | 68.0 | 34.4 |
| −1 3 2 | 1.9234 | 47.22 | 2 | 94.9 | 5.6 | 18.9 | 2.6 |
| 4 1 1 | 1.9069 | 47.65 | 2 | 61.5 | 2.3 | 36.6 | 9.7 |
| 3 −1 2 | 1.8832 | 48.29 | 2 | 79.2 | 3.7 | 29.9 | 6.3 |
| 1 2 −4 | 1.8559 | 49.05 | 2 | 38.6 | 0.9 | 41.5 | 11.8 |
| 1 4 3 | 1.8494 | 49.23 | 2 | 10.1 | 0.1 | 38.7 | 10.2 |
| 2 1 −4 | 1.8429 | 49.41 | 2 | 7.3 | 0.0 | 27.0 | 5.0 |
| 3 4 0 | 1.8268 | 49.88 | 2 | 59.8 | 2.0 | 36.1 | 8.7 |
| 3 0 4 | 1.8165 | 50.18 | 2 | 87.4 | 4.1 | 32.0 | 6.8 |
| 0 1 −5 | 1.8028 | 50.59 | 2 | 134.4 | 9.6 | 80.3 | 42.1 |
| 1 0 −5 | 1.7992 | 50.70 | 2 | 97.3 | 5.0 | 22.0 | 3.1 |
| 0 4 0 | 1.7909 | 50.95 | 2 | 112.5 | 6.6 | 50.3 | 16.4 |
| 0 3 −3 | 1.7894 | 51.00 | 2 | 15.2 | 0.1 | 35.9 | 8.3 |
| −1 3 3 | 1.7844 | 51.15 | 2 | 64.6 | 2.2 | 30.9 | 6.1 |
| 2 −2 3 | 1.7567 | 52.02 | 2 | 27.0 | 0.4 | 29.7 | 5.5 |
| 4 0 0 | 1.7289 | 52.92 | 2 | 67.0 | 2.2 | 32.8 | 6.5 |
| 1 1 6 | 1.6892 | 54.26 | 2 | 87.5 | 3.5 | 74.4 | 32.2 |
| 4 3 −1 | 1.6847 | 54.42 | 2 | 72.8 | 2.4 | 43.3 | 10.9 |
| 1 4 −2 | 1.6799 | 54.59 | 2 | 43.4 | 0.8 | 47.7 | 13.1 |
| 4 0 −1 | 1.6587 | 55.34 | 2 | 73.5 | 2.3 | 29.6 | 4.9 |
| 4 4 3 | 1.6562 | 55.43 | 2 | 17.0 | 0.1 | 31.9 | 5.7 |
| 0 3 5 | 1.6408 | 56.00 | 2 | 166.0 | 11.6 | 81.7 | 37.0 |
| 2 −3 1 | 1.6341 | 56.25 | 2 | 40.7 | 0.7 | 36.6 | 7.4 |
| 4 4 0 | 1.6238 | 56.64 | 2 | 104.4 | 4.5 | 43.9 | 10.5 |
| −3 1 3 | 1.6211 | 56.74 | 2 | 52.4 | 1.1 | 31.4 | 5.3 |
| −3 2 1 | 1.6192 | 56.81 | 2 | 51.8 | 1.1 | 51.5 | 14.3 |
| 3 0 5 | 1.6120 | 57.09 | 2 | 131.9 | 7.0 | 58.7 | 18.5 |
| 2 −2 4 | 1.5843 | 58.18 | 2 | 45.5 | 0.8 | 32.2 | 5.4 |
| 3 1 −4 | 1.5800 | 58.36 | 2 | 51.7 | 1.0 | 79.1 | 32.5 |
| 0 4 4 | 1.5660 | 58.93 | 2 | 60.1 | 1.4 | 31.3 | 5.0 |
| 3 5 3 | 1.5614 | 59.12 | 2 | 60.6 | 1.4 | 52.8 | 14.2 |
| 3 2 6 | 1.5612 | 59.13 | 2 | 65.9 | 1.6 | 39.3 | 7.9 |
| 1 5 2 | 1.5583 | 59.25 | 2 | 131.2 | 6.4 | 76.9 | 30.0 |
| 3 0 −4 | 1.5565 | 59.32 | 2 | 22.6 | 0.2 | 32.9 | 5.5 |
| −1 4 2 | 1.5538 | 59.44 | 2 | 34.6 | 0.4 | 31.7 | 5.1 |
| 1 −2 5 | 1.5418 | 59.95 | 2 | 129.5 | 6.1 | 39.6 | 7.8 |
| 4 −1 0 | 1.5415 | 59.96 | 2 | 75.6 | 2.1 | 43.0 | 9.2 |
| 1 0 −6 | 1.5247 | 60.69 | 2 | 40.8 | 0.6 | 39.5 | 7.6 |
| 5 1 1 | 1.5043 | 61.60 | 2 | 73.2 | 1.8 | 37.1 | 6.6 |
| 5 1 2 | 1.4969 | 61.94 | 2 | 63.2 | 1.3 | 55.8 | 14.8 |
| 5 3 0 | 1.4945 | 62.05 | 2 | 71.8 | 1.7 | 71.5 | 24.2 |
| 4 5 1 | 1.4790 | 62.77 | 2 | 59.4 | 1.2 | 32.6 | 4.9 |
| 4 5 3 | 1.4754 | 62.94 | 2 | 24.5 | 0.2 | 45.0 | 9.4 |
| 5 4 2 | 1.4736 | 63.03 | 2 | 99.4 | 3.2 | 32.6 | 4.9 |
| 5 3 4 | 1.4575 | 63.81 | 2 | 33.1 | 0.3 | 56.0 | 14.2 |
| 0 3 6 | 1.4520 | 64.08 | 2 | 56.4 | 1.0 | 41.9 | 7.9 |
| 5 2 4 | 1.4506 | 64.15 | 2 | 119.7 | 4.5 | 61.5 | 17.0 |
| 3 3 −4 | 1.4240 | 65.50 | 2 | 67.6 | 1.4 | 36.8 | 5.9 |
| 5 3 −1 | 1.4213 | 65.63 | 2 | 83.0 | 2.0 | 43.6 | 8.3 |
| 4 2 6 | 1.4202 | 65.69 | 2 | 31.5 | 0.3 | 55.0 | 13.2 |
| 4 3 −3 | 1.4122 | 66.11 | 2 | 66.5 | 1.3 | 47.6 | 9.8 |
| 1 3 −5 | 1.4095 | 66.26 | 2 | 35.1 | 0.4 | 43.7 | 8.2 |
| 2 5 5 | 1.4028 | 66.61 | 2 | 128.8 | 4.8 | 63.6 | 17.3 |
| 1 0 7 | 1.4021 | 66.65 | 2 | 109.0 | 3.4 | 33.7 | 4.8 |
| −2 3 4 | 1.4001 | 66.76 | 2 | 44.3 | 0.6 | 35.1 | 5.2 |
| 3 −3 0 | 1.3950 | 67.03 | 2 | 103.6 | 3.0 | 82.6 | 28.9 |
| 2 3 7 | 1.3896 | 67.33 | 2 | 117.1 | 3.9 | 54.4 | 12.5 |
| 5 0 2 | 1.3874 | 67.45 | 2 | 106.4 | 3.2 | 55.0 | 12.7 |
| 0 5 −1 | 1.3856 | 67.55 | 2 | 44.7 | 0.6 | 41.1 | 7.1 |
| −3 3 1 | 1.3810 | 67.80 | 2 | 88.3 | 2.2 | 53.4 | 11.9 |
| −2 4 1 | 1.3732 | 68.24 | 2 | 65.8 | 1.2 | 45.0 | 8.4 |
| 4 1 6 | 1.3713 | 68.35 | 2 | 47.2 | 0.6 | 43.3 | 7.7 |
| 5 2 5 | 1.3626 | 68.85 | 2 | 82.7 | 1.8 | 56.9 | 13.3 |
| 2 3 −5 | 1.3623 | 68.87 | 2 | 90.3 | 2.2 | 68.7 | 19.3 |
| 1 −2 6 | 1.3584 | 69.09 | 2 | 36.7 | 0.4 | 45.4 | 8.4 |
| 5 5 2 | 1.3568 | 69.19 | 2 | 50.3 | 0.7 | 40.5 | 6.7 |
| 3 2 −5 | 1.3536 | 69.37 | 2 | 90.0 | 2.1 | 69.2 | 19.4 |
| 5 0 3 | 1.3488 | 69.65 | 2 | 7.5 | 0.0 | 49.5 | 9.9 |
| 5 4 −1 | 1.3453 | 69.86 | 2 | 21.0 | 0.1 | 46.2 | 8.5 |

### Ordering F1-40

DFT's static cell, in P1, has a = 7.703, b = 8.030 and c = 10.103 Å, with α = 77.1°, β = 75.5° and γ = 63.2°. The thermal strain comes from the learned potential's phonons in twelve strained cells. To first order it is the elastic compliance times Σ E·γ/V, where E is a mode's energy with its zero-point part, γ its Grüneisen tensor and V the volume. At 300 K that gives 1.98%, −0.53% and 1.04% along a, b and c. The cell then has a = 7.857, b = 7.990 and c = 10.209 Å, with α = 76.0°, β = 75.5° and γ = 63.4°, which is 2.4% larger in volume. The fractional coordinates are left as DFT's.

#### Thermal motion

An atom of mass m has U = Σ E·e·e*/(m·ω²), averaged over the mesh's wave vectors and summed over the branches, where E is a mode's energy with its zero-point part and e the atom's part of its eigenvector. These come from the learned potential's harmonic phonons, on a mesh of 8×8×6. A finite mesh misses a little of the longest waves' motion. At 300 K the distinct sites have the following, in Å², with B = 8π²U for the mean.

| Element and Wyckoff letter | x | y | z | Least U | Middle | Greatest | Mean U | B |
| --- | --- | --- | --- | --- | --- | --- | --- | --- |
| Na a | 0.6239 | 0.0149 | 0.3880 | 0.0145 | 0.0154 | 0.0407 | 0.0235 | 1.86 |
| Cu a | 0.2800 | 0.4431 | 0.3785 | 0.0118 | 0.0134 | 0.0549 | 0.0267 | 2.11 |
| Cr a | 0.9384 | 0.7719 | 0.1716 | 0.0087 | 0.0106 | 0.0147 | 0.0113 | 0.89 |
| Cr a | 0.9509 | 0.7815 | 0.5864 | 0.0084 | 0.0109 | 0.0186 | 0.0126 | 1.00 |
| O a | 0.7104 | 0.7546 | 0.2398 | 0.0107 | 0.0150 | 0.0249 | 0.0169 | 1.33 |
| O a | 0.1112 | 0.5940 | 0.2395 | 0.0114 | 0.0240 | 0.0514 | 0.0290 | 2.29 |
| O a | 0.0908 | 0.5795 | 0.5312 | 0.0121 | 0.0193 | 0.0527 | 0.0280 | 2.21 |
| O a | 0.7227 | 0.8331 | 0.5860 | 0.0122 | 0.0182 | 0.0256 | 0.0187 | 1.47 |
| O a | 0.9060 | 0.9642 | 0.2201 | 0.0122 | 0.0196 | 0.0263 | 0.0194 | 1.53 |
| O a | 0.2532 | 0.0393 | 0.2540 | 0.0101 | 0.0227 | 0.0299 | 0.0209 | 1.65 |
| O a | 0.7086 | 0.5184 | 0.4889 | 0.0109 | 0.0184 | 0.0235 | 0.0176 | 1.39 |
| Li a | 0.8951 | 0.3257 | 0.6248 | 0.0159 | 0.0278 | 0.0374 | 0.0270 | 2.13 |
| Li a | 0.5448 | 0.6836 | 0.6410 | 0.0167 | 0.0195 | 0.0388 | 0.0250 | 1.98 |
| Cr a | 0.1947 | 0.0321 | 0.4201 | 0.0098 | 0.0118 | 0.0202 | 0.0139 | 1.10 |
| Cr a | 0.2397 | 0.0097 | 0.8438 | 0.0097 | 0.0117 | 0.0189 | 0.0135 | 1.06 |
| O a | 0.0044 | 0.9594 | 0.4730 | 0.0127 | 0.0216 | 0.0576 | 0.0307 | 2.42 |
| O a | 0.3822 | 0.8888 | 0.4913 | 0.0127 | 0.0296 | 0.0436 | 0.0286 | 2.26 |
| O a | 0.3460 | 0.8007 | 0.8019 | 0.0120 | 0.0218 | 0.0639 | 0.0326 | 2.57 |
| O a | 0.0259 | 0.1151 | 0.7975 | 0.0121 | 0.0210 | 0.0357 | 0.0230 | 1.81 |
| O a | 0.1213 | 0.2399 | 0.4637 | 0.0128 | 0.0293 | 0.0449 | 0.0290 | 2.29 |
| O a | 0.4808 | 0.2752 | 0.5015 | 0.0107 | 0.0172 | 0.0366 | 0.0215 | 1.70 |
| O a | 0.9852 | 0.7816 | 0.7379 | 0.0092 | 0.0155 | 0.0280 | 0.0176 | 1.39 |
| Li a | 0.1810 | 0.6068 | 0.8645 | 0.0164 | 0.0179 | 0.0405 | 0.0249 | 1.97 |
| Li a | 0.8308 | 0.9900 | 0.8557 | 0.0171 | 0.0237 | 0.0275 | 0.0228 | 1.80 |
| Cr a | 0.4913 | 0.2739 | 0.6612 | 0.0096 | 0.0106 | 0.0193 | 0.0132 | 1.04 |
| Cr a | 0.5336 | 0.2742 | 0.0688 | 0.0083 | 0.0105 | 0.0123 | 0.0104 | 0.82 |
| O a | 0.3796 | 0.1342 | 0.7647 | 0.0120 | 0.0606 | 0.1039 | 0.0588 | 4.65 |
| O a | 0.7177 | 0.1832 | 0.6850 | 0.0113 | 0.0218 | 0.0277 | 0.0203 | 1.60 |
| O a | 0.5827 | 0.0795 | 0.0131 | 0.0110 | 0.0172 | 0.0230 | 0.0171 | 1.35 |
| O a | 0.3703 | 0.4477 | 0.9940 | 0.0102 | 0.0225 | 0.0317 | 0.0215 | 1.70 |
| O a | 0.3822 | 0.4847 | 0.6995 | 0.0119 | 0.0192 | 0.0555 | 0.0289 | 2.28 |
| O a | 0.7534 | 0.5074 | 0.7650 | 0.0103 | 0.0150 | 0.0238 | 0.0164 | 1.29 |
| O a | 0.2196 | 0.0014 | 0.0083 | 0.0110 | 0.0195 | 0.0281 | 0.0195 | 1.54 |
| Li a | 0.4670 | 0.8932 | 0.1026 | 0.0155 | 0.0240 | 0.0371 | 0.0256 | 2.02 |
| Li a | 0.0064 | 0.1575 | 0.1471 | 0.0142 | 0.0227 | 0.0552 | 0.0307 | 2.43 |
| Cr a | 0.7926 | 0.4962 | 0.9180 | 0.0097 | 0.0105 | 0.0128 | 0.0110 | 0.87 |
| Cr a | 0.6796 | 0.5484 | 0.3304 | 0.0094 | 0.0110 | 0.0167 | 0.0124 | 0.98 |
| O a | 0.7534 | 0.3053 | 0.0271 | 0.0114 | 0.0142 | 0.0239 | 0.0165 | 1.30 |
| O a | 0.0185 | 0.4490 | 0.9158 | 0.0127 | 0.0219 | 0.0283 | 0.0209 | 1.65 |
| O a | 0.8375 | 0.3685 | 0.2569 | 0.0106 | 0.0232 | 0.0462 | 0.0267 | 2.11 |
| O a | 0.4572 | 0.5927 | 0.3183 | 0.0130 | 0.0287 | 0.0412 | 0.0276 | 2.18 |
| O a | 0.6479 | 0.6875 | 0.9828 | 0.0111 | 0.0225 | 0.0326 | 0.0220 | 1.74 |
| O a | 0.9855 | 0.7853 | 0.0056 | 0.0096 | 0.0188 | 0.0214 | 0.0166 | 1.31 |
| O a | 0.4606 | 0.2627 | 0.2352 | 0.0099 | 0.0156 | 0.0219 | 0.0158 | 1.25 |

| T (K) | Mean U of Na | Mean U of Cu | Mean U of Cr | Mean U of O | Mean U of Li |
| --- | --- | --- | --- | --- | --- |
| 0 | 0.0052 | 0.0033 | 0.0020 | 0.0051 | 0.0098 |
| 100 | 0.0092 | 0.0094 | 0.0046 | 0.0094 | 0.0126 |
| 200 | 0.0161 | 0.0180 | 0.0084 | 0.0163 | 0.0188 |
| 300 | 0.0235 | 0.0267 | 0.0123 | 0.0236 | 0.0260 |
| 400 | 0.0310 | 0.0355 | 0.0162 | 0.0311 | 0.0336 |
| 600 | 0.0462 | 0.0531 | 0.0242 | 0.0461 | 0.0492 |
| 900 | 0.0690 | 0.0795 | 0.0362 | 0.0689 | 0.0730 |

#### The strongest X-ray line, worked through

For 2 2 0, d = 3.2258 Å, so 2θ = 27.63° and sin θ/λ = 0.1550 per Å. Each element's sum is over its atoms in the calculated cell of 44, and holds their phases and thermal factors.

| Element | f (electrons) | Sum, real part | Imaginary part |
| --- | --- | --- | --- |
| Na | 8.95 | −0.161 | 0.921 |
| Cu | 25.18 | −0.850 | 0.299 |
| Cr | 19.84 | −7.186 | −0.061 |
| O | 6.39 | −6.326 | −0.496 |
| Li | 1.88 | −3.818 | −0.672 |

Adding f times each sum gives |F| = 213.3 electrons. The line's strength is |F|² times the number of equivalent reflections, 2, times the Lorentz and polarisation factor (1 + cos²2θ)/(sin²θ·cos θ) = 32.2. Neutrons have the same form without the factor 1 + cos²2θ.

#### Lines

From 2θ = 3.1° to 70°, 326 distinct reflections reach 1% of the strongest for X-rays or for neutrons. These are the 150 strongest. Reflections that overlap are listed apart.

| h k l | d (Å) | 2θ (°) | Equivalents | X-ray F (electrons) | X-ray strength (strongest = 100) | Neutron F (fm) | Neutron strength (strongest = 100) |
| --- | --- | --- | --- | --- | --- | --- | --- |
| 0 0 1 | 9.7715 | 9.04 | 2 | 29.9 | 19.4 | 13.6 | 30.5 |
| 0 1 0 | 7.0650 | 12.52 | 2 | 17.9 | 3.6 | 7.6 | 5.0 |
| 1 1 0 | 6.4516 | 13.71 | 2 | 29.8 | 8.3 | 13.9 | 13.9 |
| 1 1 1 | 6.2852 | 14.08 | 2 | 28.6 | 7.3 | 13.5 | 12.4 |
| 1 0 1 | 6.1513 | 14.39 | 2 | 35.8 | 10.9 | 12.7 | 10.6 |
| 0 1 −1 | 5.3593 | 16.53 | 2 | 34.4 | 7.6 | 10.8 | 5.9 |
| 1 0 −1 | 5.2574 | 16.85 | 2 | 33.0 | 6.7 | 9.8 | 4.6 |
| 0 0 2 | 4.8857 | 18.14 | 2 | 37.2 | 7.3 | 17.4 | 12.5 |
| 1 1 −1 | 4.7846 | 18.53 | 2 | 30.4 | 4.7 | 12.4 | 6.1 |
| 1 1 2 | 4.5859 | 19.34 | 2 | 121.0 | 67.8 | 42.2 | 65.4 |
| 1 0 2 | 4.3449 | 20.42 | 2 | 55.7 | 12.9 | 20.2 | 13.4 |
| 0 1 2 | 4.3311 | 20.49 | 2 | 36.1 | 5.4 | 12.6 | 5.2 |
| 1 −1 0 | 4.1629 | 21.33 | 2 | 153.6 | 89.4 | 50.1 | 76.0 |
| 2 1 1 | 3.8898 | 22.84 | 2 | 40.8 | 5.4 | 15.5 | 6.4 |
| 1 2 0 | 3.8550 | 23.05 | 2 | 45.9 | 6.8 | 17.3 | 7.8 |
| 1 −1 1 | 3.8459 | 23.11 | 2 | 62.2 | 12.4 | 22.7 | 13.4 |
| −1 1 1 | 3.8140 | 23.30 | 2 | 63.3 | 12.6 | 20.6 | 10.8 |
| 1 0 −2 | 3.7146 | 23.94 | 2 | 51.0 | 7.7 | 20.3 | 10.0 |
| 0 2 0 | 3.5325 | 25.19 | 2 | 35.6 | 3.4 | 15.3 | 5.1 |
| 1 1 −2 | 3.4445 | 25.85 | 2 | 127.8 | 41.4 | 54.6 | 62.3 |
| 2 2 1 | 3.3671 | 26.45 | 2 | 52.2 | 6.6 | 17.7 | 6.3 |
| 2 2 0 | 3.2258 | 27.63 | 2 | 213.3 | 100.0 | 62.8 | 72.8 |
| 1 −1 2 | 3.1869 | 27.98 | 2 | 41.2 | 3.6 | 16.7 | 5.0 |
| 1 0 3 | 3.1550 | 28.26 | 2 | 156.8 | 51.5 | 45.7 | 36.9 |
| 0 1 3 | 3.1409 | 28.39 | 2 | 144.4 | 43.2 | 39.6 | 27.4 |
| 0 2 2 | 3.0891 | 28.88 | 2 | 187.7 | 70.5 | 49.1 | 40.8 |
| 2 0 2 | 3.0757 | 29.01 | 2 | 160.4 | 51.0 | 36.0 | 21.8 |
| 2 1 3 | 2.8659 | 31.18 | 2 | 31.7 | 1.7 | 17.9 | 4.7 |
| 1 −2 0 | 2.7252 | 32.84 | 2 | 50.7 | 3.9 | 31.2 | 13.0 |
| 1 2 −2 | 2.7100 | 33.03 | 2 | 45.8 | 3.1 | 29.8 | 11.7 |
| 0 2 −2 | 2.6797 | 33.41 | 2 | 129.4 | 24.5 | 16.1 | 3.3 |
| 2 1 −2 | 2.6756 | 33.46 | 2 | 56.4 | 4.6 | 17.4 | 3.9 |
| −1 2 1 | 2.6595 | 33.67 | 2 | 46.9 | 3.2 | 20.6 | 5.4 |
| 2 0 −2 | 2.6287 | 34.08 | 2 | 86.5 | 10.5 | 27.4 | 9.4 |
| 1 1 −3 | 2.6186 | 34.22 | 2 | 62.7 | 5.5 | 50.0 | 30.9 |
| 1 −2 1 | 2.5918 | 34.58 | 2 | 20.6 | 0.6 | 50.9 | 31.4 |
| 2 3 1 | 2.5786 | 34.76 | 2 | 47.1 | 3.0 | 31.5 | 11.9 |
| 1 3 0 | 2.5766 | 34.79 | 2 | 126.8 | 21.5 | 28.8 | 9.9 |
| −2 1 1 | 2.5570 | 35.07 | 2 | 23.2 | 0.7 | 39.0 | 17.9 |
| 3 2 1 | 2.5499 | 35.17 | 2 | 42.0 | 2.3 | 23.5 | 6.5 |
| 1 1 4 | 2.5412 | 35.29 | 2 | 34.4 | 1.5 | 20.1 | 4.7 |
| 3 1 0 | 2.5239 | 35.54 | 2 | 151.2 | 29.2 | 90.9 | 95.1 |
| 2 3 2 | 2.5068 | 35.79 | 2 | 36.9 | 1.7 | 28.9 | 9.5 |
| 3 2 2 | 2.4847 | 36.12 | 2 | 36.9 | 1.7 | 39.3 | 17.2 |
| 3 2 0 | 2.4502 | 36.65 | 2 | 9.7 | 0.1 | 23.4 | 6.0 |
| 0 0 4 | 2.4429 | 36.76 | 2 | 10.2 | 0.1 | 87.9 | 83.6 |
| 2 −1 2 | 2.4394 | 36.81 | 2 | 54.7 | 3.5 | 20.6 | 4.6 |
| 2 2 −2 | 2.3923 | 37.57 | 2 | 41.4 | 1.9 | 22.7 | 5.3 |
| 0 3 1 | 2.3712 | 37.91 | 2 | 43.0 | 2.0 | 98.9 | 100.0 |
| 1 3 −1 | 2.3643 | 38.03 | 2 | 21.5 | 0.5 | 43.7 | 19.5 |
| 0 3 0 | 2.3550 | 38.18 | 2 | 22.5 | 0.6 | 22.3 | 5.0 |
| 2 1 4 | 2.3505 | 38.26 | 2 | 43.4 | 2.0 | 30.7 | 9.5 |
| 3 0 1 | 2.3356 | 38.51 | 2 | 16.4 | 0.3 | 68.1 | 46.2 |
| 1 −2 2 | 2.3311 | 38.59 | 2 | 21.5 | 0.5 | 24.3 | 5.9 |
| 3 1 −1 | 2.3162 | 38.85 | 2 | 20.1 | 0.4 | 41.1 | 16.5 |
| 3 0 0 | 2.3096 | 38.97 | 2 | 31.3 | 1.0 | 50.2 | 24.5 |
| 2 3 3 | 2.3013 | 39.11 | 2 | 31.8 | 1.0 | 58.9 | 33.6 |
| 2 2 4 | 2.2930 | 39.26 | 2 | 14.2 | 0.2 | 90.5 | 78.6 |
| 3 1 3 | 2.2678 | 39.71 | 2 | 47.0 | 2.2 | 41.4 | 16.1 |
| 2 3 −1 | 2.2602 | 39.85 | 2 | 65.7 | 4.3 | 91.3 | 78.0 |
| 0 3 2 | 2.2567 | 39.92 | 2 | 37.1 | 1.4 | 30.2 | 8.5 |
| 3 3 1 | 2.2408 | 40.21 | 2 | 39.0 | 1.5 | 43.4 | 17.3 |
| 3 2 −1 | 2.2344 | 40.33 | 2 | 33.6 | 1.1 | 36.9 | 12.5 |
| 1 2 −3 | 2.2248 | 40.51 | 2 | 68.9 | 4.5 | 27.8 | 7.0 |
| 2 1 −3 | 2.2027 | 40.94 | 2 | 77.2 | 5.6 | 6.7 | 0.4 |
| 3 0 −1 | 2.1689 | 41.61 | 2 | 52.0 | 2.4 | 23.5 | 4.8 |
| 2 −1 3 | 2.1568 | 41.85 | 2 | 49.3 | 2.2 | 93.6 | 75.1 |
| −1 2 3 | 2.1433 | 42.13 | 2 | 48.4 | 2.1 | 88.7 | 66.6 |
| 1 −1 4 | 2.1176 | 42.66 | 2 | 16.8 | 0.2 | 24.0 | 4.8 |
| −1 1 4 | 2.0964 | 43.12 | 2 | 16.9 | 0.2 | 39.2 | 12.5 |
| 1 3 −2 | 2.0937 | 43.17 | 2 | 25.0 | 0.5 | 26.7 | 5.8 |
| 2 −2 0 | 2.0814 | 43.44 | 2 | 76.2 | 4.7 | 5.5 | 0.2 |
| 3 1 −2 | 2.0552 | 44.02 | 2 | 16.1 | 0.2 | 25.5 | 5.1 |
| 1 3 4 | 2.0122 | 45.02 | 2 | 66.4 | 3.3 | 31.9 | 7.7 |
| 3 2 −2 | 1.9805 | 45.78 | 2 | 75.6 | 4.2 | 44.0 | 14.2 |
| 2 4 2 | 1.9723 | 45.98 | 2 | 117.6 | 10.0 | 29.5 | 6.3 |
| 3 −1 1 | 1.9681 | 46.08 | 2 | 68.8 | 3.4 | 30.2 | 6.6 |
| 2 1 5 | 1.9566 | 46.37 | 2 | 85.4 | 5.2 | 9.1 | 0.6 |
| 1 2 5 | 1.9549 | 46.41 | 2 | 122.5 | 10.6 | 46.5 | 15.5 |
| 0 0 5 | 1.9543 | 46.43 | 2 | 39.1 | 1.1 | 27.1 | 5.2 |
| 4 2 2 | 1.9449 | 46.66 | 2 | 127.8 | 11.4 | 65.5 | 30.4 |
| 1 4 2 | 1.9185 | 47.35 | 2 | 18.7 | 0.2 | 28.6 | 5.6 |
| −1 3 2 | 1.8985 | 47.88 | 2 | 98.1 | 6.3 | 20.6 | 2.9 |
| 3 −1 2 | 1.8923 | 48.04 | 2 | 88.1 | 5.1 | 32.1 | 6.9 |
| 2 4 3 | 1.8816 | 48.33 | 2 | 46.5 | 1.4 | 30.3 | 6.1 |
| 4 3 1 | 1.8583 | 48.98 | 2 | 43.4 | 1.2 | 27.2 | 4.8 |
| 2 1 −4 | 1.8459 | 49.33 | 2 | 10.0 | 0.1 | 30.6 | 6.0 |
| 3 0 4 | 1.8364 | 49.60 | 2 | 81.4 | 4.0 | 30.1 | 5.8 |
| 1 3 −3 | 1.8310 | 49.76 | 2 | 59.8 | 2.2 | 36.6 | 8.5 |
| 1 4 3 | 1.8198 | 50.08 | 2 | 13.5 | 0.1 | 32.2 | 6.5 |
| 0 1 −5 | 1.8155 | 50.21 | 2 | 137.1 | 11.1 | 77.6 | 37.7 |
| 3 4 0 | 1.8079 | 50.44 | 2 | 57.7 | 1.9 | 28.6 | 5.1 |
| 1 0 −5 | 1.8047 | 50.53 | 2 | 91.2 | 4.8 | 14.8 | 1.3 |
| 3 3 −2 | 1.7868 | 51.08 | 2 | 78.3 | 3.5 | 31.7 | 6.1 |
| 0 3 −3 | 1.7864 | 51.09 | 2 | 27.7 | 0.4 | 30.2 | 5.6 |
| 0 4 0 | 1.7662 | 51.71 | 2 | 127.1 | 8.9 | 61.9 | 22.9 |
| 2 −2 3 | 1.7632 | 51.81 | 2 | 30.1 | 0.5 | 35.6 | 7.5 |
| −1 3 3 | 1.7629 | 51.82 | 2 | 65.6 | 2.4 | 30.1 | 5.4 |
| −1 1 5 | 1.7613 | 51.87 | 2 | 54.8 | 1.6 | 28.3 | 4.8 |
| 4 0 0 | 1.7322 | 52.81 | 2 | 78.8 | 3.3 | 35.9 | 7.4 |
| 1 1 6 | 1.7002 | 53.88 | 2 | 85.1 | 3.6 | 72.3 | 29.2 |
| 1 4 −2 | 1.6664 | 55.07 | 2 | 25.6 | 0.3 | 42.5 | 9.7 |
| 4 0 −1 | 1.6592 | 55.33 | 2 | 62.0 | 1.8 | 32.1 | 5.5 |
| 2 −3 0 | 1.6560 | 55.44 | 2 | 64.7 | 2.0 | 33.5 | 6.0 |
| 3 0 5 | 1.6305 | 56.39 | 2 | 133.7 | 8.1 | 55.1 | 15.7 |
| 0 3 5 | 1.6275 | 56.50 | 2 | 163.7 | 12.1 | 79.3 | 32.5 |
| 2 −3 1 | 1.6258 | 56.56 | 2 | 28.8 | 0.4 | 34.5 | 6.1 |
| 4 4 0 | 1.6129 | 57.06 | 2 | 98.0 | 4.2 | 44.3 | 10.0 |
| −3 2 1 | 1.6114 | 57.11 | 2 | 49.4 | 1.1 | 48.6 | 12.0 |
| 3 1 −4 | 1.5805 | 58.33 | 2 | 34.8 | 0.5 | 71.4 | 25.1 |
| 2 1 −5 | 1.5776 | 58.45 | 2 | 41.8 | 0.7 | 33.2 | 5.4 |
| 3 2 6 | 1.5730 | 58.64 | 2 | 66.5 | 1.8 | 32.1 | 5.0 |
| 1 −2 5 | 1.5520 | 59.52 | 2 | 126.1 | 6.4 | 38.5 | 7.1 |
| 4 3 −2 | 1.5462 | 59.76 | 2 | 60.2 | 1.4 | 36.9 | 6.5 |
| 4 −1 0 | 1.5418 | 59.95 | 2 | 71.9 | 2.0 | 37.2 | 6.5 |
| 3 5 3 | 1.5403 | 60.01 | 2 | 57.6 | 1.3 | 48.0 | 10.9 |
| 1 5 2 | 1.5311 | 60.41 | 2 | 133.1 | 6.9 | 76.2 | 27.1 |
| 1 0 −6 | 1.5301 | 60.45 | 2 | 19.7 | 0.2 | 32.4 | 4.9 |
| 3 5 0 | 1.5149 | 61.13 | 2 | 100.3 | 3.8 | 39.8 | 7.3 |
| 5 1 2 | 1.5057 | 61.54 | 2 | 68.1 | 1.7 | 54.2 | 13.3 |
| 5 3 0 | 1.4932 | 62.11 | 2 | 81.1 | 2.4 | 76.8 | 26.4 |
| 2 2 −5 | 1.4911 | 62.21 | 2 | 63.9 | 1.5 | 34.4 | 5.3 |
| 4 2 −3 | 1.4787 | 62.79 | 2 | 75.3 | 2.0 | 32.1 | 4.5 |
| 5 1 3 | 1.4668 | 63.36 | 2 | 54.5 | 1.0 | 41.8 | 7.6 |
| 4 5 1 | 1.4637 | 63.51 | 2 | 49.7 | 0.9 | 34.8 | 5.2 |
| 5 3 4 | 1.4636 | 63.51 | 2 | 23.6 | 0.2 | 49.4 | 10.6 |
| 5 2 4 | 1.4616 | 63.61 | 2 | 120.3 | 5.0 | 67.2 | 19.5 |
| 4 5 3 | 1.4610 | 63.64 | 2 | 22.4 | 0.2 | 46.6 | 9.4 |
| 1 5 −1 | 1.4519 | 64.09 | 2 | 50.0 | 0.8 | 42.3 | 7.6 |
| 4 2 6 | 1.4329 | 65.04 | 2 | 11.0 | 0.0 | 44.6 | 8.3 |
| 5 3 −1 | 1.4195 | 65.73 | 2 | 78.1 | 2.0 | 46.1 | 8.8 |
| 0 5 2 | 1.4147 | 65.98 | 2 | 18.1 | 0.1 | 34.5 | 4.9 |
| 1 3 −5 | 1.4122 | 66.11 | 2 | 32.2 | 0.3 | 38.2 | 6.0 |
| 4 3 −3 | 1.4099 | 66.23 | 2 | 54.0 | 0.9 | 36.6 | 5.5 |
| 5 0 1 | 1.4046 | 66.52 | 2 | 43.1 | 0.6 | 35.5 | 5.1 |
| 3 1 −5 | 1.3955 | 67.01 | 2 | 61.1 | 1.2 | 37.4 | 5.6 |
| 5 0 2 | 1.3950 | 67.04 | 2 | 98.3 | 3.0 | 53.2 | 11.4 |
| 2 3 7 | 1.3907 | 67.27 | 2 | 117.9 | 4.3 | 55.2 | 12.2 |
| 3 −3 0 | 1.3876 | 67.44 | 2 | 124.8 | 4.8 | 102.9 | 42.1 |
| 4 1 6 | 1.3866 | 67.50 | 2 | 55.1 | 0.9 | 50.8 | 10.3 |
| 2 5 5 | 1.3852 | 67.57 | 2 | 127.7 | 5.0 | 71.8 | 20.5 |
| 1 2 −6 | 1.3798 | 67.87 | 2 | 34.0 | 0.3 | 36.4 | 5.2 |
| 5 2 5 | 1.3744 | 68.17 | 2 | 86.2 | 2.2 | 57.6 | 13.0 |
| −3 3 1 | 1.3716 | 68.33 | 2 | 73.7 | 1.6 | 42.7 | 7.1 |
| 1 −2 6 | 1.3683 | 68.52 | 2 | 54.2 | 0.9 | 62.0 | 15.0 |
| 2 3 −5 | 1.3636 | 68.79 | 2 | 96.5 | 2.7 | 67.2 | 17.5 |
| 5 0 3 | 1.3585 | 69.09 | 2 | 20.3 | 0.1 | 50.8 | 9.9 |
| 3 2 −5 | 1.3550 | 69.29 | 2 | 91.4 | 2.4 | 63.0 | 15.2 |
| −2 1 6 | 1.3524 | 69.44 | 2 | 22.3 | 0.1 | 43.1 | 7.1 |
| 5 5 2 | 1.3476 | 69.73 | 2 | 60.1 | 1.0 | 38.9 | 5.8 |

### Ordering F1-8

DFT's static cell, in P1, has a = 7.967, b = 8.006 and c = 9.970 Å, with α = 76.9°, β = 76.2° and γ = 62.4°. The thermal strain comes from the learned potential's phonons in twelve strained cells. To first order it is the elastic compliance times Σ E·γ/V, where E is a mode's energy with its zero-point part, γ its Grüneisen tensor and V the volume. At 300 K that gives 1.72%, 0.06% and 0.44% along a, b and c. The cell then has a = 8.105, b = 8.011 and c = 10.015 Å, with α = 76.5°, β = 76.0° and γ = 62.8°, which is 2.4% larger in volume. The fractional coordinates are left as DFT's.

#### Thermal motion

An atom of mass m has U = Σ E·e·e*/(m·ω²), averaged over the mesh's wave vectors and summed over the branches, where E is a mode's energy with its zero-point part and e the atom's part of its eigenvector. These come from the learned potential's harmonic phonons, on a mesh of 8×8×6. A finite mesh misses a little of the longest waves' motion. At 300 K the distinct sites have the following, in Å², with B = 8π²U for the mean.

| Element and Wyckoff letter | x | y | z | Least U | Middle | Greatest | Mean U | B |
| --- | --- | --- | --- | --- | --- | --- | --- | --- |
| Li a | 0.9101 | 0.3130 | 0.6267 | 0.0153 | 0.0218 | 0.0722 | 0.0364 | 2.88 |
| Li a | 0.5544 | 0.6991 | 0.6206 | 0.0151 | 0.0218 | 0.0229 | 0.0199 | 1.57 |
| Li a | 0.7001 | 0.1374 | 0.3634 | 0.0146 | 0.0261 | 0.0317 | 0.0241 | 1.91 |
| Li a | 0.2664 | 0.4157 | 0.3855 | 0.0196 | 0.0264 | 0.0414 | 0.0291 | 2.30 |
| Li a | 0.4106 | 0.8325 | 0.1261 | 0.0166 | 0.0189 | 0.0208 | 0.0188 | 1.48 |
| Li a | 0.8345 | 0.9950 | 0.8678 | 0.0207 | 0.0254 | 0.0258 | 0.0240 | 1.89 |
| O a | 0.2707 | 0.2666 | 0.7544 | 0.0102 | 0.0164 | 0.0268 | 0.0178 | 1.40 |
| O a | 0.4057 | 0.8840 | 0.7605 | 0.0091 | 0.0209 | 0.0309 | 0.0203 | 1.60 |
| O a | 0.3525 | 0.8568 | 0.4929 | 0.0101 | 0.0212 | 0.0287 | 0.0200 | 1.58 |
| O a | 0.1481 | 0.2297 | 0.4736 | 0.0114 | 0.0194 | 0.0250 | 0.0186 | 1.47 |
| O a | 0.0326 | 0.0967 | 0.7747 | 0.0101 | 0.0162 | 0.0246 | 0.0169 | 1.34 |
| O a | 0.9166 | 0.7875 | 0.7419 | 0.0107 | 0.0182 | 0.0348 | 0.0212 | 1.68 |
| O a | 0.4895 | 0.3092 | 0.4984 | 0.0097 | 0.0182 | 0.0269 | 0.0182 | 1.44 |
| O a | 0.9667 | 0.0065 | 0.4934 | 0.0103 | 0.0171 | 0.0299 | 0.0191 | 1.51 |
| O a | 0.0813 | 0.6185 | 0.5144 | 0.0129 | 0.0241 | 0.0364 | 0.0244 | 1.93 |
| O a | 0.2407 | 0.6893 | 0.1934 | 0.0120 | 0.0254 | 0.0324 | 0.0233 | 1.84 |
| O a | 0.8846 | 0.9476 | 0.2384 | 0.0103 | 0.0233 | 0.0392 | 0.0243 | 1.92 |
| O a | 0.7146 | 0.8580 | 0.5405 | 0.0122 | 0.0258 | 0.0289 | 0.0223 | 1.76 |
| O a | 0.7373 | 0.4937 | 0.4929 | 0.0087 | 0.0151 | 0.0203 | 0.0147 | 1.16 |
| O a | 0.2192 | 0.0432 | 0.2580 | 0.0089 | 0.0135 | 0.0216 | 0.0147 | 1.16 |
| O a | 0.9713 | 0.5673 | 0.2596 | 0.0100 | 0.0209 | 0.0247 | 0.0185 | 1.46 |
| O a | 0.8308 | 0.3143 | 0.2693 | 0.0101 | 0.0158 | 0.0223 | 0.0161 | 1.27 |
| O a | 0.9283 | 0.4124 | 0.9812 | 0.0104 | 0.0178 | 0.0256 | 0.0179 | 1.42 |
| O a | 0.5577 | 0.6441 | 0.9904 | 0.0105 | 0.0234 | 0.0333 | 0.0224 | 1.77 |
| O a | 0.5886 | 0.6804 | 0.2648 | 0.0101 | 0.0223 | 0.0338 | 0.0221 | 1.74 |
| O a | 0.4839 | 0.2320 | 0.2513 | 0.0103 | 0.0180 | 0.0328 | 0.0204 | 1.61 |
| O a | 0.0050 | 0.7927 | 0.0070 | 0.0108 | 0.0173 | 0.0318 | 0.0200 | 1.58 |
| O a | 0.6812 | 0.2645 | 0.9823 | 0.0106 | 0.0173 | 0.0312 | 0.0197 | 1.56 |
| O a | 0.5691 | 0.9912 | 0.0687 | 0.0120 | 0.0208 | 0.0337 | 0.0221 | 1.75 |
| O a | 0.6565 | 0.1758 | 0.7241 | 0.0115 | 0.0187 | 0.0352 | 0.0218 | 1.72 |
| O a | 0.4002 | 0.5307 | 0.6937 | 0.0110 | 0.0155 | 0.0238 | 0.0167 | 1.32 |
| O a | 0.2961 | 0.3383 | 0.0400 | 0.0108 | 0.0251 | 0.0513 | 0.0290 | 2.29 |
| O a | 0.2112 | 0.0313 | 0.9913 | 0.0089 | 0.0136 | 0.0194 | 0.0140 | 1.10 |
| O a | 0.7559 | 0.5062 | 0.7565 | 0.0094 | 0.0166 | 0.0216 | 0.0159 | 1.25 |
| Na a | 0.1333 | 0.5539 | 0.8709 | 0.0136 | 0.0154 | 0.0268 | 0.0186 | 1.47 |
| Cr a | 0.2300 | 0.0625 | 0.8208 | 0.0077 | 0.0096 | 0.0100 | 0.0091 | 0.72 |
| Cr a | 0.1799 | 0.0326 | 0.4287 | 0.0079 | 0.0099 | 0.0121 | 0.0100 | 0.79 |
| Cr a | 0.9204 | 0.8083 | 0.5759 | 0.0100 | 0.0121 | 0.0126 | 0.0116 | 0.91 |
| Cr a | 0.0247 | 0.7568 | 0.1705 | 0.0094 | 0.0101 | 0.0128 | 0.0108 | 0.85 |
| Cr a | 0.7724 | 0.5169 | 0.3241 | 0.0078 | 0.0092 | 0.0125 | 0.0098 | 0.78 |
| Cr a | 0.7283 | 0.4662 | 0.9253 | 0.0086 | 0.0101 | 0.0119 | 0.0102 | 0.80 |
| Cr a | 0.5009 | 0.2069 | 0.0908 | 0.0094 | 0.0112 | 0.0127 | 0.0111 | 0.87 |
| Cr a | 0.4624 | 0.3193 | 0.6634 | 0.0087 | 0.0102 | 0.0117 | 0.0102 | 0.81 |
| Cu a | 0.0522 | 0.2127 | 0.1237 | 0.0101 | 0.0107 | 0.0445 | 0.0218 | 1.72 |

| T (K) | Mean U of Li | Mean U of O | Mean U of Na | Mean U of Cr | Mean U of Cu |
| --- | --- | --- | --- | --- | --- |
| 0 | 0.0099 | 0.0049 | 0.0046 | 0.0019 | 0.0031 |
| 100 | 0.0125 | 0.0081 | 0.0076 | 0.0039 | 0.0078 |
| 200 | 0.0184 | 0.0137 | 0.0129 | 0.0071 | 0.0147 |
| 300 | 0.0254 | 0.0197 | 0.0186 | 0.0103 | 0.0218 |
| 400 | 0.0328 | 0.0259 | 0.0245 | 0.0137 | 0.0289 |
| 600 | 0.0480 | 0.0383 | 0.0364 | 0.0203 | 0.0433 |
| 900 | 0.0712 | 0.0571 | 0.0543 | 0.0304 | 0.0648 |

#### The strongest X-ray line, worked through

For 2 2 0, d = 3.3038 Å, so 2θ = 26.97° and sin θ/λ = 0.1513 per Å. Each element's sum is over its atoms in the calculated cell of 44, and holds their phases and thermal factors.

| Element | f (electrons) | Sum, real part | Imaginary part |
| --- | --- | --- | --- |
| Li | 1.90 | −4.327 | −0.605 |
| O | 6.45 | −6.906 | −0.004 |
| Na | 9.00 | −0.674 | 0.678 |
| Cr | 19.97 | −6.927 | 0.102 |
| Cu | 25.31 | −0.907 | −0.172 |

Adding f times each sum gives |F| = 220.1 electrons. The line's strength is |F|² times the number of equivalent reflections, 2, times the Lorentz and polarisation factor (1 + cos²2θ)/(sin²θ·cos θ) = 33.9. Neutrons have the same form without the factor 1 + cos²2θ.

#### Lines

From 2θ = 3.1° to 70°, 312 distinct reflections reach 1% of the strongest for X-rays or for neutrons. These are the 150 strongest. Reflections that overlap are listed apart.

| h k l | d (Å) | 2θ (°) | Equivalents | X-ray F (electrons) | X-ray strength (strongest = 100) | Neutron F (fm) | Neutron strength (strongest = 100) |
| --- | --- | --- | --- | --- | --- | --- | --- |
| 0 0 1 | 9.6202 | 9.19 | 2 | 25.1 | 11.8 | 10.1 | 11.9 |
| 1 0 0 | 7.1180 | 12.43 | 2 | 44.1 | 19.9 | 15.5 | 15.3 |
| 0 1 0 | 7.0521 | 12.54 | 2 | 44.5 | 19.8 | 12.1 | 9.1 |
| 1 1 0 | 6.6077 | 13.39 | 2 | 24.8 | 5.4 | 9.4 | 4.8 |
| 1 1 1 | 6.3284 | 13.98 | 2 | 28.4 | 6.5 | 12.9 | 8.4 |
| 1 0 1 | 6.2050 | 14.26 | 2 | 42.5 | 14.0 | 16.8 | 13.7 |
| 0 1 1 | 6.1149 | 14.47 | 2 | 39.8 | 11.8 | 16.9 | 13.6 |
| 0 1 −1 | 5.3390 | 16.59 | 2 | 41.5 | 9.8 | 13.7 | 6.7 |
| 1 0 −1 | 5.3367 | 16.60 | 2 | 37.2 | 7.8 | 11.0 | 4.3 |
| 0 0 2 | 4.8101 | 18.43 | 2 | 32.5 | 4.8 | 12.5 | 4.6 |
| 1 1 2 | 4.5339 | 19.56 | 2 | 115.1 | 53.5 | 40.1 | 42.0 |
| 1 −1 0 | 4.1964 | 21.15 | 2 | 146.6 | 73.8 | 47.1 | 49.8 |
| 1 2 1 | 3.9473 | 22.51 | 2 | 38.9 | 4.6 | 17.3 | 5.9 |
| 1 −1 1 | 3.8578 | 23.04 | 2 | 48.7 | 6.8 | 15.8 | 4.8 |
| −1 1 1 | 3.8350 | 23.17 | 2 | 42.8 | 5.2 | 13.5 | 3.4 |
| 2 0 1 | 3.5220 | 25.27 | 2 | 63.9 | 9.7 | 27.2 | 11.8 |
| 2 1 2 | 3.4969 | 25.45 | 2 | 48.9 | 5.6 | 20.7 | 6.7 |
| 0 2 1 | 3.4732 | 25.63 | 2 | 49.3 | 5.6 | 19.0 | 5.6 |
| 1 1 −2 | 3.4585 | 25.74 | 2 | 108.0 | 26.6 | 46.4 | 33.1 |
| 1 2 2 | 3.4567 | 25.75 | 2 | 36.1 | 3.0 | 15.8 | 3.8 |
| 2 1 −1 | 3.3466 | 26.61 | 2 | 68.2 | 9.9 | 27.8 | 11.2 |
| 1 2 −1 | 3.3334 | 26.72 | 2 | 72.9 | 11.2 | 26.7 | 10.2 |
| 2 2 0 | 3.3038 | 26.97 | 2 | 220.1 | 100.0 | 66.5 | 62.2 |
| 0 2 −1 | 3.1690 | 28.14 | 2 | 55.0 | 5.7 | 18.2 | 4.3 |
| 1 0 3 | 3.1117 | 28.66 | 2 | 158.9 | 45.8 | 44.8 | 25.1 |
| 2 0 2 | 3.1025 | 28.75 | 2 | 166.0 | 49.6 | 41.4 | 21.3 |
| 0 1 3 | 3.0883 | 28.89 | 2 | 155.2 | 42.9 | 42.7 | 22.4 |
| 0 2 2 | 3.0575 | 29.18 | 2 | 171.1 | 51.1 | 43.8 | 23.2 |
| 1 2 3 | 2.8306 | 31.58 | 2 | 35.1 | 1.8 | 19.9 | 4.1 |
| 2 −1 0 | 2.7427 | 32.62 | 2 | 46.7 | 3.0 | 23.3 | 5.3 |
| 1 −2 0 | 2.7313 | 32.76 | 2 | 53.1 | 3.8 | 33.5 | 10.9 |
| 0 2 −2 | 2.6695 | 33.54 | 2 | 103.0 | 13.7 | 4.2 | 0.2 |
| 2 0 −2 | 2.6683 | 33.56 | 2 | 98.5 | 12.5 | 10.4 | 1.0 |
| 3 2 1 | 2.6245 | 34.14 | 2 | 79.7 | 7.9 | 9.8 | 0.9 |
| 3 1 0 | 2.6089 | 34.35 | 2 | 131.1 | 21.1 | 54.8 | 26.8 |
| 2 3 1 | 2.6044 | 34.41 | 2 | 85.4 | 8.9 | 27.7 | 6.8 |
| 1 −2 1 | 2.5939 | 34.55 | 2 | 13.4 | 0.2 | 54.5 | 26.2 |
| −2 1 1 | 2.5931 | 34.56 | 2 | 12.0 | 0.2 | 59.1 | 30.8 |
| 1 3 0 | 2.5830 | 34.70 | 2 | 123.4 | 18.3 | 58.2 | 29.7 |
| 1 −1 3 | 2.5580 | 35.05 | 2 | 29.7 | 1.0 | 23.7 | 4.8 |
| 3 1 2 | 2.5451 | 35.24 | 2 | 28.1 | 0.9 | 22.2 | 4.2 |
| 3 2 2 | 2.5356 | 35.37 | 2 | 47.1 | 2.5 | 67.2 | 38.1 |
| 2 3 2 | 2.5142 | 35.68 | 2 | 39.1 | 1.7 | 65.6 | 35.8 |
| −1 2 2 | 2.4273 | 37.01 | 2 | 61.8 | 4.0 | 17.3 | 2.3 |
| 0 0 4 | 2.4051 | 37.36 | 2 | 27.1 | 0.7 | 114.4 | 100.0 |
| 3 0 1 | 2.3923 | 37.57 | 2 | 19.3 | 0.4 | 69.1 | 36.2 |
| 3 1 −1 | 2.3864 | 37.66 | 2 | 49.2 | 2.4 | 81.3 | 49.8 |
| 1 3 −1 | 2.3718 | 37.90 | 2 | 20.7 | 0.4 | 73.3 | 40.0 |
| 0 3 1 | 2.3618 | 38.07 | 2 | 11.0 | 0.1 | 65.5 | 31.7 |
| 0 3 0 | 2.3507 | 38.26 | 2 | 29.0 | 0.8 | 28.0 | 5.7 |
| 1 −2 2 | 2.3261 | 38.68 | 2 | 36.9 | 1.3 | 27.6 | 5.5 |
| 3 2 3 | 2.3093 | 38.97 | 2 | 52.1 | 2.5 | 35.9 | 9.1 |
| 1 2 4 | 2.3092 | 38.97 | 2 | 40.9 | 1.6 | 22.8 | 3.7 |
| 3 2 −1 | 2.2986 | 39.16 | 2 | 45.1 | 1.9 | 66.2 | 30.8 |
| 3 1 3 | 2.2910 | 39.30 | 2 | 42.3 | 1.6 | 43.8 | 13.4 |
| 2 3 3 | 2.2907 | 39.30 | 2 | 36.6 | 1.2 | 42.1 | 12.4 |
| 3 3 1 | 2.2898 | 39.32 | 2 | 33.2 | 1.0 | 23.2 | 3.8 |
| 2 3 −1 | 2.2898 | 39.32 | 2 | 29.7 | 0.8 | 53.4 | 19.9 |
| 3 0 2 | 2.2737 | 39.61 | 2 | 22.7 | 0.5 | 23.1 | 3.7 |
| 2 2 4 | 2.2670 | 39.73 | 2 | 13.8 | 0.2 | 73.6 | 37.0 |
| 1 3 3 | 2.2594 | 39.87 | 2 | 49.2 | 2.1 | 49.4 | 16.6 |
| 1 2 −3 | 2.2236 | 40.54 | 2 | 91.7 | 7.2 | 6.0 | 0.2 |
| 2 1 −3 | 2.2231 | 40.55 | 2 | 97.8 | 8.1 | 6.6 | 0.3 |
| 0 3 −1 | 2.2125 | 40.75 | 2 | 32.5 | 0.9 | 23.6 | 3.6 |
| 3 3 0 | 2.2026 | 40.94 | 2 | 51.2 | 2.2 | 45.4 | 13.4 |
| 2 −1 3 | 2.1553 | 41.88 | 2 | 51.7 | 2.1 | 90.3 | 50.7 |
| −1 2 3 | 2.1321 | 42.36 | 2 | 46.0 | 1.6 | 92.2 | 51.8 |
| 2 −2 0 | 2.0982 | 43.08 | 2 | 48.0 | 1.7 | 24.7 | 3.6 |
| 1 −1 4 | 2.0940 | 43.17 | 2 | 13.4 | 0.1 | 27.8 | 4.6 |
| 1 1 −4 | 2.0818 | 43.43 | 2 | 59.5 | 2.6 | 43.2 | 10.9 |
| 2 −2 1 | 2.0535 | 44.06 | 2 | 73.1 | 3.8 | 17.6 | 1.8 |
| −2 2 1 | 2.0466 | 44.22 | 2 | 77.2 | 4.2 | 23.5 | 3.1 |
| 3 2 −2 | 2.0256 | 44.70 | 2 | 43.2 | 1.3 | 43.7 | 10.6 |
| 2 3 −2 | 2.0212 | 44.80 | 2 | 44.2 | 1.3 | 47.0 | 12.2 |
| 3 −1 1 | 2.0007 | 45.29 | 2 | 55.0 | 2.0 | 30.9 | 5.2 |
| 4 2 2 | 1.9973 | 45.37 | 2 | 114.5 | 8.7 | 40.9 | 9.0 |
| −1 3 1 | 1.9826 | 45.73 | 2 | 51.6 | 1.7 | 26.9 | 3.9 |
| 4 1 1 | 1.9745 | 45.92 | 2 | 51.9 | 1.7 | 26.6 | 3.8 |
| 2 4 2 | 1.9736 | 45.95 | 2 | 127.7 | 10.5 | 52.3 | 14.5 |
| 1 4 1 | 1.9490 | 46.56 | 2 | 54.5 | 1.9 | 33.2 | 5.7 |
| 4 1 2 | 1.9372 | 46.86 | 2 | 33.4 | 0.7 | 30.5 | 4.8 |
| 2 1 5 | 1.9289 | 47.07 | 2 | 95.1 | 5.5 | 21.5 | 2.3 |
| 1 2 5 | 1.9179 | 47.36 | 2 | 108.2 | 7.0 | 25.9 | 3.4 |
| 3 −1 2 | 1.9149 | 47.44 | 2 | 79.8 | 3.8 | 18.8 | 1.8 |
| 1 2 −4 | 1.8544 | 49.09 | 2 | 19.0 | 0.2 | 38.1 | 6.9 |
| 2 1 −4 | 1.8528 | 49.13 | 2 | 35.9 | 0.7 | 49.7 | 11.7 |
| 4 3 0 | 1.8460 | 49.33 | 2 | 25.0 | 0.3 | 29.7 | 4.1 |
| 3 0 4 | 1.8390 | 49.53 | 2 | 70.9 | 2.7 | 28.2 | 3.7 |
| 4 0 1 | 1.8009 | 50.65 | 2 | 63.1 | 2.1 | 29.2 | 3.8 |
| 0 1 −5 | 1.7929 | 50.89 | 2 | 107.2 | 5.9 | 40.9 | 7.5 |
| 1 0 −5 | 1.7882 | 51.03 | 2 | 113.7 | 6.6 | 46.3 | 9.5 |
| 4 0 0 | 1.7795 | 51.30 | 2 | 83.5 | 3.5 | 38.7 | 6.6 |
| 3 0 −3 | 1.7789 | 51.32 | 2 | 7.9 | 0.0 | 34.4 | 5.2 |
| 0 4 0 | 1.7630 | 51.81 | 2 | 90.3 | 4.0 | 46.9 | 9.5 |
| 4 3 −1 | 1.7276 | 52.96 | 2 | 77.8 | 2.8 | 32.5 | 4.4 |
| 3 4 −1 | 1.7220 | 53.15 | 2 | 89.6 | 3.7 | 41.8 | 7.3 |
| 4 0 −1 | 1.7028 | 53.79 | 2 | 84.3 | 3.2 | 39.6 | 6.4 |
| 0 4 −1 | 1.6922 | 54.16 | 2 | 88.7 | 3.5 | 38.6 | 6.0 |
| 4 1 −2 | 1.6754 | 54.74 | 2 | 30.0 | 0.4 | 35.7 | 5.0 |
| 1 4 −2 | 1.6680 | 55.01 | 2 | 35.9 | 0.6 | 33.7 | 4.5 |
| 1 1 6 | 1.6679 | 55.01 | 2 | 97.1 | 4.0 | 72.2 | 20.5 |
| 4 4 0 | 1.6519 | 55.59 | 2 | 92.5 | 3.6 | 39.5 | 6.0 |
| 1 −3 3 | 1.6383 | 56.09 | 2 | 30.3 | 0.4 | 35.6 | 4.8 |
| −3 1 3 | 1.6342 | 56.24 | 2 | 26.3 | 0.3 | 31.2 | 3.7 |
| 2 −3 1 | 1.6314 | 56.35 | 2 | 47.9 | 0.9 | 48.0 | 8.7 |
| −3 2 1 | 1.6311 | 56.36 | 2 | 37.3 | 0.6 | 43.5 | 7.1 |
| 3 0 5 | 1.6239 | 56.64 | 2 | 144.0 | 8.3 | 68.0 | 17.3 |
| 0 3 5 | 1.6043 | 57.39 | 2 | 149.7 | 8.7 | 73.2 | 19.7 |
| 1 3 −4 | 1.5991 | 57.59 | 2 | 34.7 | 0.5 | 45.1 | 7.4 |
| 2 −2 4 | 1.5874 | 58.06 | 2 | 44.5 | 0.7 | 34.7 | 4.3 |
| 4 2 5 | 1.5856 | 58.13 | 2 | 24.2 | 0.2 | 44.1 | 7.0 |
| −2 2 4 | 1.5748 | 58.57 | 2 | 45.9 | 0.8 | 37.2 | 4.9 |
| 2 4 5 | 1.5691 | 58.80 | 2 | 15.6 | 0.1 | 47.1 | 7.8 |
| 5 2 3 | 1.5653 | 58.96 | 2 | 78.3 | 2.2 | 43.8 | 6.8 |
| 1 −4 0 | 1.5632 | 59.05 | 2 | 69.6 | 1.8 | 36.4 | 4.6 |
| 5 3 3 | 1.5590 | 59.22 | 2 | 29.2 | 0.3 | 43.4 | 6.6 |
| 3 2 6 | 1.5558 | 59.35 | 2 | 40.1 | 0.6 | 35.7 | 4.5 |
| 2 3 6 | 1.5479 | 59.69 | 2 | 28.7 | 0.3 | 32.3 | 3.6 |
| 5 1 2 | 1.5467 | 59.74 | 2 | 102.4 | 3.7 | 71.5 | 17.7 |
| 2 5 3 | 1.5439 | 59.86 | 2 | 69.9 | 1.7 | 40.5 | 5.6 |
| 3 5 3 | 1.5434 | 59.88 | 2 | 40.7 | 0.6 | 46.7 | 7.5 |
| 5 3 0 | 1.5425 | 59.92 | 2 | 75.2 | 2.0 | 49.0 | 8.3 |
| 1 −2 5 | 1.5375 | 60.13 | 2 | 113.5 | 4.5 | 38.1 | 5.0 |
| 3 5 0 | 1.5318 | 60.38 | 2 | 55.7 | 1.1 | 38.4 | 5.0 |
| −2 1 5 | 1.5287 | 60.52 | 2 | 128.0 | 5.6 | 43.5 | 6.4 |
| 1 5 2 | 1.5248 | 60.69 | 2 | 79.1 | 2.1 | 60.2 | 12.2 |
| 0 1 −6 | 1.5178 | 61.00 | 2 | 62.0 | 1.3 | 48.8 | 8.0 |
| 5 4 1 | 1.4947 | 62.04 | 2 | 117.7 | 4.5 | 55.9 | 10.2 |
| 4 5 1 | 1.4885 | 62.33 | 2 | 106.5 | 3.7 | 57.6 | 10.8 |
| 3 5 4 | 1.4730 | 63.06 | 2 | 15.6 | 0.1 | 35.8 | 4.1 |
| 3 3 −4 | 1.4376 | 64.80 | 2 | 68.1 | 1.4 | 41.4 | 5.2 |
| 5 0 2 | 1.4272 | 65.33 | 2 | 106.8 | 3.3 | 74.4 | 16.8 |
| 2 4 6 | 1.4153 | 65.95 | 2 | 13.5 | 0.1 | 35.3 | 3.7 |
| 0 5 2 | 1.4083 | 66.32 | 2 | 99.5 | 2.8 | 70.9 | 14.9 |
| 1 3 −5 | 1.4066 | 66.41 | 2 | 73.8 | 1.5 | 71.2 | 15.0 |
| 3 1 −5 | 1.4052 | 66.48 | 2 | 53.0 | 0.8 | 70.5 | 14.7 |
| 3 −3 0 | 1.3988 | 66.83 | 2 | 95.6 | 2.5 | 78.2 | 17.9 |
| 5 2 5 | 1.3886 | 67.39 | 2 | 90.7 | 2.2 | 42.0 | 5.1 |
| 4 1 6 | 1.3835 | 67.67 | 2 | 62.2 | 1.0 | 55.9 | 9.0 |
| 5 5 2 | 1.3757 | 68.10 | 2 | 60.0 | 1.0 | 63.1 | 11.4 |
| 3 2 7 | 1.3716 | 68.33 | 2 | 111.9 | 3.3 | 56.4 | 9.1 |
| 1 5 −2 | 1.3713 | 68.35 | 2 | 16.2 | 0.1 | 38.5 | 4.2 |
| 2 5 5 | 1.3705 | 68.40 | 2 | 85.7 | 1.9 | 40.2 | 4.6 |
| 1 4 6 | 1.3669 | 68.60 | 2 | 56.3 | 0.8 | 47.5 | 6.4 |
| 2 3 7 | 1.3657 | 68.67 | 2 | 98.1 | 2.5 | 46.3 | 6.1 |
| 2 3 −5 | 1.3651 | 68.71 | 2 | 94.4 | 2.3 | 76.3 | 16.4 |
| 3 2 −5 | 1.3649 | 68.72 | 2 | 81.0 | 1.7 | 61.6 | 10.7 |
| −2 4 1 | 1.3615 | 68.91 | 2 | 56.6 | 0.8 | 36.7 | 3.8 |
| 3 1 7 | 1.3469 | 69.77 | 2 | 59.1 | 0.9 | 52.6 | 7.7 |
| −4 2 1 | 1.3453 | 69.86 | 2 | 49.7 | 0.6 | 42.2 | 4.9 |

### Ordering F1-1

DFT's static cell, in P1, has a = 7.965, b = 7.985 and c = 9.953 Å, with α = 76.1°, β = 76.9° and γ = 62.5°. The thermal strain comes from the learned potential's phonons in twelve strained cells. To first order it is the elastic compliance times Σ E·γ/V, where E is a mode's energy with its zero-point part, γ its Grüneisen tensor and V the volume. At 300 K that gives 0.33%, 1.10% and 0.58% along a, b and c. The cell then has a = 7.992, b = 8.073 and c = 10.011 Å, with α = 76.0°, β = 76.6° and γ = 62.9°, which is 2.2% larger in volume. The fractional coordinates are left as DFT's.

#### Thermal motion

An atom of mass m has U = Σ E·e·e*/(m·ω²), averaged over the mesh's wave vectors and summed over the branches, where E is a mode's energy with its zero-point part and e the atom's part of its eigenvector. These come from the learned potential's harmonic phonons, on a mesh of 8×8×6. A finite mesh misses a little of the longest waves' motion. At 300 K the distinct sites have the following, in Å², with B = 8π²U for the mean.

| Element and Wyckoff letter | x | y | z | Least U | Middle | Greatest | Mean U | B |
| --- | --- | --- | --- | --- | --- | --- | --- | --- |
| Li a | 0.5468 | 0.6993 | 0.6302 | 0.0163 | 0.0197 | 0.0209 | 0.0190 | 1.50 |
| Li a | 0.2451 | 0.4094 | 0.3855 | 0.0187 | 0.0233 | 0.0275 | 0.0232 | 1.83 |
| Li a | 0.4160 | 0.8477 | 0.1207 | 0.0172 | 0.0197 | 0.0225 | 0.0198 | 1.56 |
| Li a | 0.0043 | 0.1727 | 0.1329 | 0.0149 | 0.0255 | 0.0528 | 0.0311 | 2.45 |
| Li a | 0.1220 | 0.5568 | 0.8825 | 0.0149 | 0.0260 | 0.0327 | 0.0245 | 1.94 |
| Li a | 0.8351 | 0.9850 | 0.8630 | 0.0179 | 0.0275 | 0.0396 | 0.0283 | 2.24 |
| O a | 0.2601 | 0.2756 | 0.7658 | 0.0106 | 0.0168 | 0.0214 | 0.0163 | 1.28 |
| O a | 0.3965 | 0.8942 | 0.7582 | 0.0104 | 0.0224 | 0.0289 | 0.0206 | 1.63 |
| O a | 0.3655 | 0.8538 | 0.4885 | 0.0103 | 0.0221 | 0.0318 | 0.0214 | 1.69 |
| O a | 0.1266 | 0.2231 | 0.4792 | 0.0105 | 0.0153 | 0.0216 | 0.0158 | 1.25 |
| O a | 0.0218 | 0.1130 | 0.7709 | 0.0100 | 0.0152 | 0.0222 | 0.0158 | 1.25 |
| O a | 0.9416 | 0.7637 | 0.7521 | 0.0097 | 0.0200 | 0.0289 | 0.0196 | 1.54 |
| O a | 0.4550 | 0.3297 | 0.5072 | 0.0106 | 0.0183 | 0.0378 | 0.0222 | 1.75 |
| O a | 0.9826 | 0.9705 | 0.4909 | 0.0104 | 0.0168 | 0.0292 | 0.0188 | 1.48 |
| O a | 0.0697 | 0.5869 | 0.5305 | 0.0116 | 0.0209 | 0.0565 | 0.0297 | 2.34 |
| O a | 0.2594 | 0.6792 | 0.1844 | 0.0124 | 0.0188 | 0.0274 | 0.0195 | 1.54 |
| O a | 0.9090 | 0.9460 | 0.2161 | 0.0104 | 0.0215 | 0.0265 | 0.0195 | 1.54 |
| O a | 0.7149 | 0.8464 | 0.5602 | 0.0111 | 0.0163 | 0.0282 | 0.0185 | 1.46 |
| O a | 0.7408 | 0.4986 | 0.4934 | 0.0089 | 0.0133 | 0.0211 | 0.0144 | 1.14 |
| O a | 0.2146 | 0.0420 | 0.2574 | 0.0092 | 0.0177 | 0.0204 | 0.0158 | 1.25 |
| O a | 0.9897 | 0.5588 | 0.2643 | 0.0103 | 0.0173 | 0.0243 | 0.0173 | 1.37 |
| O a | 0.8098 | 0.3322 | 0.2711 | 0.0103 | 0.0179 | 0.0276 | 0.0186 | 1.47 |
| O a | 0.9434 | 0.4347 | 0.9754 | 0.0120 | 0.0195 | 0.0301 | 0.0205 | 1.62 |
| O a | 0.5740 | 0.6583 | 0.9872 | 0.0107 | 0.0224 | 0.0345 | 0.0225 | 1.78 |
| O a | 0.6069 | 0.7047 | 0.2585 | 0.0095 | 0.0221 | 0.0329 | 0.0215 | 1.70 |
| O a | 0.4500 | 0.2392 | 0.2427 | 0.0109 | 0.0174 | 0.0298 | 0.0194 | 1.53 |
| O a | 0.0205 | 0.7690 | 0.9992 | 0.0100 | 0.0171 | 0.0302 | 0.0191 | 1.51 |
| O a | 0.7079 | 0.2694 | 0.0073 | 0.0104 | 0.0210 | 0.0396 | 0.0237 | 1.87 |
| O a | 0.5596 | 0.0208 | 0.0431 | 0.0133 | 0.0292 | 0.0302 | 0.0243 | 1.92 |
| O a | 0.6474 | 0.1842 | 0.7249 | 0.0115 | 0.0253 | 0.0353 | 0.0240 | 1.90 |
| O a | 0.3877 | 0.5436 | 0.6995 | 0.0119 | 0.0241 | 0.0279 | 0.0213 | 1.68 |
| O a | 0.3270 | 0.3864 | 0.9983 | 0.0111 | 0.0226 | 0.0424 | 0.0254 | 2.00 |
| O a | 0.2049 | 0.0229 | 0.9922 | 0.0088 | 0.0163 | 0.0209 | 0.0153 | 1.21 |
| O a | 0.7560 | 0.5021 | 0.7597 | 0.0093 | 0.0141 | 0.0216 | 0.0150 | 1.19 |
| Na a | 0.6875 | 0.1106 | 0.3822 | 0.0133 | 0.0151 | 0.0275 | 0.0186 | 1.47 |
| Cr a | 0.2236 | 0.0672 | 0.8238 | 0.0079 | 0.0099 | 0.0113 | 0.0097 | 0.77 |
| Cr a | 0.1827 | 0.0201 | 0.4257 | 0.0084 | 0.0099 | 0.0103 | 0.0095 | 0.75 |
| Cr a | 0.9287 | 0.7835 | 0.5881 | 0.0090 | 0.0105 | 0.0135 | 0.0110 | 0.87 |
| Cr a | 0.0439 | 0.7449 | 0.1614 | 0.0090 | 0.0100 | 0.0120 | 0.0103 | 0.82 |
| Cr a | 0.7800 | 0.5233 | 0.3216 | 0.0079 | 0.0097 | 0.0118 | 0.0098 | 0.78 |
| Cr a | 0.7432 | 0.4752 | 0.9307 | 0.0080 | 0.0101 | 0.0141 | 0.0107 | 0.85 |
| Cr a | 0.5023 | 0.2293 | 0.0767 | 0.0096 | 0.0126 | 0.0134 | 0.0119 | 0.94 |
| Cr a | 0.4457 | 0.3328 | 0.6708 | 0.0098 | 0.0103 | 0.0131 | 0.0111 | 0.87 |
| Cu a | 0.9148 | 0.3282 | 0.6260 | 0.0099 | 0.0112 | 0.0376 | 0.0195 | 1.54 |

| T (K) | Mean U of Li | Mean U of O | Mean U of Na | Mean U of Cr | Mean U of Cu |
| --- | --- | --- | --- | --- | --- |
| 0 | 0.0096 | 0.0049 | 0.0047 | 0.0019 | 0.0029 |
| 100 | 0.0121 | 0.0082 | 0.0076 | 0.0040 | 0.0070 |
| 200 | 0.0177 | 0.0138 | 0.0129 | 0.0072 | 0.0132 |
| 300 | 0.0243 | 0.0198 | 0.0186 | 0.0105 | 0.0195 |
| 400 | 0.0313 | 0.0260 | 0.0245 | 0.0139 | 0.0259 |
| 600 | 0.0458 | 0.0386 | 0.0364 | 0.0207 | 0.0388 |
| 900 | 0.0679 | 0.0575 | 0.0544 | 0.0309 | 0.0581 |

#### The strongest X-ray line, worked through

For 2 2 0, d = 3.2925 Å, so 2θ = 27.06° and sin θ/λ = 0.1519 per Å. Each element's sum is over its atoms in the calculated cell of 44, and holds their phases and thermal factors.

| Element | f (electrons) | Sum, real part | Imaginary part |
| --- | --- | --- | --- |
| Li | 1.90 | −4.013 | 1.509 |
| O | 6.44 | −6.809 | −0.235 |
| Na | 8.99 | −0.785 | −0.542 |
| Cr | 19.95 | −6.941 | −0.297 |
| Cu | 25.29 | −0.931 | 0.082 |

Adding f times each sum gives |F| = 220.7 electrons. The line's strength is |F|² times the number of equivalent reflections, 2, times the Lorentz and polarisation factor (1 + cos²2θ)/(sin²θ·cos θ) = 33.7. Neutrons have the same form without the factor 1 + cos²2θ.

#### Lines

From 2θ = 3.1° to 70°, 304 distinct reflections reach 1% of the strongest for X-rays or for neutrons. These are the 150 strongest. Reflections that overlap are listed apart.

| h k l | d (Å) | 2θ (°) | Equivalents | X-ray F (electrons) | X-ray strength (strongest = 100) | Neutron F (fm) | Neutron strength (strongest = 100) |
| --- | --- | --- | --- | --- | --- | --- | --- |
| 0 0 1 | 9.6180 | 9.19 | 2 | 25.9 | 12.6 | 10.0 | 11.6 |
| 0 1 0 | 7.0948 | 12.47 | 2 | 43.4 | 19.1 | 14.3 | 13.0 |
| 1 0 0 | 7.0404 | 12.56 | 2 | 44.4 | 19.7 | 13.2 | 10.8 |
| 1 1 0 | 6.5849 | 13.44 | 2 | 24.4 | 5.2 | 9.2 | 4.7 |
| 1 1 1 | 6.3102 | 14.02 | 2 | 24.2 | 4.7 | 9.0 | 4.1 |
| 0 1 1 | 6.1929 | 14.29 | 2 | 32.4 | 8.1 | 10.2 | 5.0 |
| 1 0 1 | 6.1052 | 14.50 | 2 | 31.8 | 7.6 | 11.0 | 5.7 |
| 1 0 −1 | 5.3345 | 16.61 | 2 | 47.6 | 12.8 | 18.3 | 12.1 |
| 0 1 −1 | 5.3241 | 16.64 | 2 | 46.9 | 12.4 | 17.3 | 10.8 |
| 0 0 2 | 4.8090 | 18.43 | 2 | 33.1 | 5.0 | 12.7 | 4.7 |
| 1 1 2 | 4.5275 | 19.59 | 2 | 114.5 | 52.8 | 39.5 | 40.5 |
| 1 −1 0 | 4.1878 | 21.20 | 2 | 145.1 | 72.1 | 46.9 | 48.9 |
| 1 2 1 | 3.9799 | 22.32 | 2 | 36.0 | 4.0 | 14.8 | 4.4 |
| 2 1 1 | 3.9374 | 22.56 | 2 | 39.9 | 4.8 | 18.4 | 6.7 |
| 2 1 0 | 3.8747 | 22.93 | 2 | 35.4 | 3.7 | 11.4 | 2.5 |
| −1 1 1 | 3.8523 | 23.07 | 2 | 54.9 | 8.7 | 19.2 | 7.0 |
| 1 −1 1 | 3.8271 | 23.22 | 2 | 41.7 | 4.9 | 11.8 | 2.6 |
| 0 2 1 | 3.5121 | 25.34 | 2 | 57.0 | 7.7 | 23.1 | 8.4 |
| 1 2 2 | 3.4879 | 25.52 | 2 | 47.5 | 5.3 | 20.2 | 6.4 |
| 2 0 1 | 3.4669 | 25.67 | 2 | 51.4 | 6.1 | 19.4 | 5.8 |
| 1 1 −2 | 3.4540 | 25.77 | 2 | 107.3 | 26.2 | 45.5 | 31.7 |
| 2 1 2 | 3.4500 | 25.80 | 2 | 40.2 | 3.7 | 17.3 | 4.6 |
| 1 2 −1 | 3.3360 | 26.70 | 2 | 71.6 | 10.8 | 28.9 | 11.9 |
| 2 1 −1 | 3.3272 | 26.77 | 2 | 61.8 | 8.0 | 20.2 | 5.8 |
| 2 2 0 | 3.2925 | 27.06 | 2 | 220.7 | 100.0 | 67.5 | 63.4 |
| 0 2 −1 | 3.1705 | 28.12 | 2 | 44.6 | 3.8 | 14.4 | 2.7 |
| 2 0 −1 | 3.1651 | 28.17 | 2 | 55.7 | 5.9 | 18.7 | 4.5 |
| 0 1 3 | 3.1106 | 28.68 | 2 | 159.7 | 46.3 | 46.5 | 27.0 |
| 0 2 2 | 3.0965 | 28.81 | 2 | 170.0 | 51.9 | 44.4 | 24.4 |
| 1 0 3 | 3.0861 | 28.91 | 2 | 157.2 | 44.1 | 44.8 | 24.7 |
| 2 0 2 | 3.0526 | 29.23 | 2 | 168.6 | 49.6 | 42.6 | 21.8 |
| 1 −2 0 | 2.7359 | 32.71 | 2 | 35.8 | 1.8 | 21.1 | 4.3 |
| 2 −1 0 | 2.7265 | 32.82 | 2 | 62.2 | 5.2 | 36.5 | 12.9 |
| 2 0 −2 | 2.6672 | 33.57 | 2 | 100.9 | 13.2 | 8.6 | 0.7 |
| 0 2 −2 | 2.6620 | 33.64 | 2 | 105.2 | 14.2 | 8.1 | 0.6 |
| 2 3 1 | 2.6143 | 34.27 | 2 | 71.7 | 6.4 | 8.7 | 0.7 |
| 1 3 0 | 2.5991 | 34.48 | 2 | 125.3 | 19.2 | 51.1 | 23.0 |
| 3 2 1 | 2.5967 | 34.51 | 2 | 88.4 | 9.5 | 27.8 | 6.8 |
| −2 1 1 | 2.5903 | 34.60 | 2 | 12.3 | 0.2 | 54.5 | 26.1 |
| 1 −2 1 | 2.5867 | 34.65 | 2 | 22.8 | 0.6 | 61.8 | 33.4 |
| 3 1 0 | 2.5777 | 34.78 | 2 | 128.6 | 19.8 | 62.2 | 33.7 |
| 2 3 2 | 2.5268 | 35.50 | 2 | 55.1 | 3.5 | 70.1 | 41.1 |
| 3 2 2 | 2.5074 | 35.78 | 2 | 33.6 | 1.3 | 68.2 | 38.3 |
| 2 −1 2 | 2.4229 | 37.07 | 2 | 63.2 | 4.2 | 12.1 | 1.1 |
| 0 0 4 | 2.4045 | 37.37 | 2 | 28.3 | 0.8 | 114.6 | 100.0 |
| 0 3 1 | 2.3850 | 37.69 | 2 | 13.9 | 0.2 | 68.3 | 35.0 |
| 1 3 −1 | 2.3782 | 37.80 | 2 | 45.1 | 2.0 | 80.2 | 47.9 |
| 3 1 −1 | 2.3677 | 37.97 | 2 | 25.2 | 0.6 | 75.1 | 41.8 |
| 3 0 1 | 2.3576 | 38.14 | 2 | 21.8 | 0.5 | 62.7 | 28.9 |
| 3 0 0 | 2.3468 | 38.32 | 2 | 9.8 | 0.1 | 28.1 | 5.8 |
| −2 1 2 | 2.3238 | 38.72 | 2 | 35.0 | 1.2 | 24.8 | 4.4 |
| 2 1 4 | 2.3069 | 39.01 | 2 | 43.5 | 1.8 | 25.4 | 4.6 |
| 2 3 3 | 2.3029 | 39.08 | 2 | 46.7 | 2.0 | 41.4 | 12.0 |
| 2 3 −1 | 2.2908 | 39.30 | 2 | 49.0 | 2.2 | 66.1 | 30.4 |
| 3 2 3 | 2.2855 | 39.39 | 2 | 53.3 | 2.6 | 38.5 | 10.3 |
| 1 3 3 | 2.2855 | 39.39 | 2 | 46.8 | 2.0 | 43.2 | 12.9 |
| 3 2 −1 | 2.2843 | 39.42 | 2 | 28.6 | 0.7 | 52.9 | 19.3 |
| 0 3 2 | 2.2679 | 39.71 | 2 | 35.7 | 1.1 | 28.7 | 5.6 |
| 2 2 4 | 2.2637 | 39.79 | 2 | 16.2 | 0.2 | 73.0 | 36.3 |
| 3 1 3 | 2.2554 | 39.94 | 2 | 45.7 | 1.8 | 49.1 | 16.3 |
| 2 1 −3 | 2.2214 | 40.58 | 2 | 102.4 | 8.9 | 23.4 | 3.6 |
| 1 2 −3 | 2.2192 | 40.62 | 2 | 93.1 | 7.4 | 2.7 | 0.0 |
| 3 3 0 | 2.1950 | 41.09 | 2 | 48.2 | 1.9 | 44.1 | 12.5 |
| −1 2 3 | 2.1529 | 41.93 | 2 | 51.0 | 2.1 | 89.5 | 49.7 |
| 2 −1 3 | 2.1287 | 42.43 | 2 | 46.7 | 1.7 | 92.3 | 51.7 |
| 2 −2 0 | 2.0939 | 43.17 | 2 | 53.8 | 2.1 | 30.3 | 5.4 |
| −1 1 4 | 2.0934 | 43.18 | 2 | 29.7 | 0.7 | 32.2 | 6.1 |
| 1 1 −4 | 2.0804 | 43.46 | 2 | 59.3 | 2.6 | 42.0 | 10.2 |
| −2 2 1 | 2.0498 | 44.15 | 2 | 73.6 | 3.8 | 17.3 | 1.7 |
| 2 −2 1 | 2.0422 | 44.32 | 2 | 78.2 | 4.3 | 19.2 | 2.1 |
| 2 3 −2 | 2.0199 | 44.84 | 2 | 38.8 | 1.0 | 41.1 | 9.3 |
| 3 2 −2 | 2.0172 | 44.90 | 2 | 43.2 | 1.3 | 45.8 | 11.5 |
| −1 3 1 | 1.9957 | 45.41 | 2 | 54.8 | 2.0 | 31.3 | 5.3 |
| 2 4 2 | 1.9900 | 45.55 | 2 | 121.2 | 9.7 | 44.6 | 10.7 |
| 3 −1 1 | 1.9791 | 45.81 | 2 | 49.3 | 1.6 | 27.0 | 3.9 |
| 4 2 2 | 1.9687 | 46.07 | 2 | 125.0 | 10.0 | 52.0 | 14.2 |
| 1 4 1 | 1.9674 | 46.10 | 2 | 55.8 | 2.0 | 26.2 | 3.6 |
| 4 1 1 | 1.9450 | 46.66 | 2 | 46.9 | 1.4 | 30.5 | 4.8 |
| 1 4 2 | 1.9308 | 47.02 | 2 | 25.2 | 0.4 | 27.6 | 3.9 |
| 1 2 5 | 1.9276 | 47.11 | 2 | 101.7 | 6.3 | 26.8 | 3.6 |
| 2 1 5 | 1.9164 | 47.40 | 2 | 104.1 | 6.5 | 22.7 | 2.6 |
| −1 3 2 | 1.9109 | 47.54 | 2 | 77.4 | 3.6 | 15.8 | 1.2 |
| 2 1 −4 | 1.8530 | 49.13 | 2 | 14.8 | 0.1 | 37.2 | 6.5 |
| 1 2 −4 | 1.8503 | 49.20 | 2 | 39.7 | 0.9 | 52.1 | 12.8 |
| 4 2 −1 | 1.8165 | 50.18 | 2 | 48.9 | 1.3 | 34.0 | 5.2 |
| 0 4 1 | 1.7953 | 50.82 | 2 | 62.8 | 2.0 | 30.3 | 4.1 |
| 1 0 −5 | 1.7926 | 50.90 | 2 | 104.3 | 5.6 | 36.7 | 6.0 |
| 0 1 −5 | 1.7871 | 51.07 | 2 | 120.6 | 7.4 | 53.1 | 12.5 |
| 0 3 −3 | 1.7747 | 51.45 | 2 | 11.0 | 0.1 | 32.4 | 4.6 |
| 0 4 0 | 1.7737 | 51.48 | 2 | 91.3 | 4.1 | 43.9 | 8.4 |
| 4 0 0 | 1.7601 | 51.91 | 2 | 87.6 | 3.7 | 45.0 | 8.7 |
| 3 4 −1 | 1.7216 | 53.16 | 2 | 83.0 | 3.2 | 33.7 | 4.7 |
| 4 3 −1 | 1.7173 | 53.30 | 2 | 81.0 | 3.0 | 37.8 | 5.9 |
| 4 4 2 | 1.7095 | 53.56 | 2 | 35.9 | 0.6 | 29.5 | 3.5 |
| 0 4 −1 | 1.6974 | 53.98 | 2 | 85.5 | 3.3 | 42.7 | 7.4 |
| 4 0 −1 | 1.6898 | 54.24 | 2 | 93.8 | 3.9 | 42.5 | 7.2 |
| 1 4 −2 | 1.6702 | 54.93 | 2 | 31.1 | 0.4 | 38.0 | 5.7 |
| 1 1 6 | 1.6674 | 55.03 | 2 | 97.4 | 4.1 | 71.5 | 20.0 |
| 4 1 −2 | 1.6656 | 55.09 | 2 | 32.3 | 0.4 | 30.2 | 3.6 |
| 4 4 0 | 1.6462 | 55.80 | 2 | 94.7 | 3.7 | 41.6 | 6.6 |
| −3 1 3 | 1.6368 | 56.15 | 2 | 30.8 | 0.4 | 35.6 | 4.8 |
| 1 −3 3 | 1.6305 | 56.38 | 2 | 25.5 | 0.3 | 32.2 | 3.9 |
| −3 2 1 | 1.6287 | 56.45 | 2 | 46.6 | 0.9 | 48.5 | 8.8 |
| 2 −3 1 | 1.6272 | 56.51 | 2 | 44.0 | 0.8 | 45.1 | 7.6 |
| 0 3 5 | 1.6222 | 56.70 | 2 | 145.2 | 8.4 | 69.5 | 18.0 |
| 3 0 5 | 1.6023 | 57.47 | 2 | 146.6 | 8.3 | 71.0 | 18.4 |
| 3 1 −4 | 1.5977 | 57.65 | 2 | 39.9 | 0.6 | 47.4 | 8.2 |
| −2 2 4 | 1.5862 | 58.11 | 2 | 43.3 | 0.7 | 36.1 | 4.7 |
| 2 4 5 | 1.5824 | 58.26 | 2 | 14.5 | 0.1 | 42.1 | 6.3 |
| 2 −2 4 | 1.5721 | 58.68 | 2 | 54.3 | 1.1 | 42.3 | 6.3 |
| 4 2 5 | 1.5665 | 58.91 | 2 | 16.4 | 0.1 | 47.7 | 8.0 |
| 4 −1 0 | 1.5606 | 59.15 | 2 | 72.6 | 1.9 | 39.5 | 5.4 |
| 2 5 3 | 1.5600 | 59.18 | 2 | 73.7 | 2.0 | 41.4 | 6.0 |
| 2 3 6 | 1.5540 | 59.43 | 2 | 33.0 | 0.4 | 32.3 | 3.6 |
| 3 5 3 | 1.5534 | 59.45 | 2 | 37.5 | 0.5 | 45.1 | 7.1 |
| 3 2 6 | 1.5462 | 59.76 | 2 | 33.6 | 0.4 | 35.0 | 4.2 |
| 1 5 2 | 1.5415 | 59.96 | 2 | 99.2 | 3.5 | 68.8 | 16.2 |
| 5 2 3 | 1.5405 | 60.00 | 2 | 67.4 | 1.6 | 42.2 | 6.1 |
| 5 3 3 | 1.5394 | 60.05 | 2 | 31.0 | 0.3 | 41.4 | 5.8 |
| −2 1 5 | 1.5370 | 60.16 | 2 | 112.2 | 4.4 | 36.5 | 4.5 |
| 3 5 0 | 1.5366 | 60.17 | 2 | 67.2 | 1.6 | 42.3 | 6.1 |
| 5 3 0 | 1.5277 | 60.56 | 2 | 58.6 | 1.2 | 39.3 | 5.2 |
| 1 −2 5 | 1.5266 | 60.61 | 2 | 127.7 | 5.6 | 45.6 | 7.0 |
| 5 1 2 | 1.5218 | 60.82 | 2 | 80.0 | 2.2 | 62.1 | 12.9 |
| 1 0 −6 | 1.5175 | 61.01 | 2 | 61.2 | 1.3 | 50.3 | 8.4 |
| 0 1 −6 | 1.5133 | 61.20 | 2 | 34.8 | 0.4 | 33.8 | 3.8 |
| 4 5 1 | 1.4890 | 62.31 | 2 | 109.0 | 3.8 | 51.3 | 8.5 |
| 5 4 1 | 1.4837 | 62.55 | 2 | 110.6 | 3.9 | 62.8 | 12.7 |
| 5 3 4 | 1.4695 | 63.23 | 2 | 16.1 | 0.1 | 34.0 | 3.7 |
| 3 3 −4 | 1.4350 | 64.93 | 2 | 68.0 | 1.4 | 38.6 | 4.5 |
| 0 5 2 | 1.4230 | 65.55 | 2 | 98.0 | 2.8 | 69.7 | 14.6 |
| 4 2 6 | 1.4133 | 66.05 | 2 | 17.7 | 0.1 | 39.3 | 4.6 |
| 5 0 2 | 1.4057 | 66.46 | 2 | 105.6 | 3.1 | 74.9 | 16.5 |
| 3 1 −5 | 1.4057 | 66.46 | 2 | 70.1 | 1.4 | 67.5 | 13.4 |
| 1 3 −5 | 1.4029 | 66.61 | 2 | 55.0 | 0.8 | 69.8 | 14.3 |
| 3 −3 0 | 1.3959 | 66.98 | 2 | 91.4 | 2.3 | 75.1 | 16.5 |
| 2 5 5 | 1.3852 | 67.57 | 2 | 90.0 | 2.2 | 40.4 | 4.7 |
| 1 4 6 | 1.3816 | 67.77 | 2 | 67.5 | 1.2 | 61.6 | 10.9 |
| 5 5 2 | 1.3708 | 68.38 | 2 | 57.5 | 0.9 | 58.8 | 9.8 |
| 2 3 7 | 1.3704 | 68.40 | 2 | 109.5 | 3.2 | 54.9 | 8.5 |
| 5 1 −2 | 1.3693 | 68.47 | 2 | 18.8 | 0.1 | 37.8 | 4.0 |
| 5 2 5 | 1.3680 | 68.54 | 2 | 87.4 | 2.0 | 43.8 | 5.4 |
| −2 4 1 | 1.3670 | 68.59 | 2 | 62.4 | 1.0 | 41.1 | 4.8 |
| 4 1 6 | 1.3652 | 68.70 | 2 | 54.7 | 0.8 | 47.6 | 6.4 |
| 3 2 7 | 1.3644 | 68.74 | 2 | 99.4 | 2.6 | 44.5 | 5.6 |
| 3 2 −5 | 1.3636 | 68.79 | 2 | 88.5 | 2.1 | 70.3 | 13.9 |
| 4 −2 0 | 1.3632 | 68.81 | 2 | 46.7 | 0.6 | 35.7 | 3.6 |
| 2 3 −5 | 1.3628 | 68.84 | 2 | 87.6 | 2.0 | 64.9 | 11.9 |
| 4 5 5 | 1.3460 | 69.82 | 2 | 17.6 | 0.1 | 36.4 | 3.7 |
| 1 3 7 | 1.3460 | 69.82 | 2 | 53.4 | 0.7 | 48.0 | 6.3 |

### Limits

As a test, six supercells were drawn from the harmonic phonons' own distribution of displacements, with zero-point motion. This is the rms force that the harmonic constants miss in them, as a share of the whole, at the first of 100, 300 and 600 K where it passes 40%. The test's supercell is smaller than the phonons', and has harmonic constants of its own. A large share need not shift an element's mean frequency much.

| T (K) | All atoms of ordering F1-25 | Li | Cr | O | Cu | Na |
| --- | --- | --- | --- | --- | --- | --- |
| 100 | 19% | 41% | 17% | 19% | 32% | 31% |
| 600 | 44% | 72% | 32% | 49% | 57% | 58% |

| T (K) | All atoms of ordering F1-40 | Na | Cu | Cr | O | Li |
| --- | --- | --- | --- | --- | --- | --- |
| 100 | 20% | 27% | 44% | 18% | 21% | 49% |
| 600 | 71% | 63% | 81% | 35% | 74% | 96% |

| T (K) | All atoms of ordering F1-8 | Li | O | Na | Cr | Cu |
| --- | --- | --- | --- | --- | --- | --- |
| 300 | 31% | 59% | 33% | 49% | 24% | 71% |
| 600 | 74% | 80% | 75% | 51% | 35% | 99% |

| T (K) | All atoms of ordering F1-1 | Li | O | Na | Cr | Cu |
| --- | --- | --- | --- | --- | --- | --- |
| 100 | 20% | 34% | 21% | 27% | 19% | 44% |
| 600 | 51% | 83% | 54% | 58% | 34% | 84% |

Texture, absorption, anomalous scattering and diffuse scattering are left out. The peaks' angles have no error bar, since the learned potential's relaxed structure is too far from DFT's for their lines to be compared. Each ordering is periodic, so lines that come only from its order would be weaker, broader or absent in a disordered sample. For these phonons DFT's structure of ordering F1-25 was relaxed afresh in the learned potential, which changed it by 2.1% in volume and up to 0.35 Å in an atom's place. Only the thermal motion and expansion come from the result, which can differ from the search's structure too. For these phonons DFT's structure of ordering F1-40 was relaxed afresh in the learned potential, which changed it by 2.5% in volume and up to 0.30 Å in an atom's place. Only the thermal motion and expansion come from the result, which can differ from the search's structure too. With the force constants interpolated between the supercell's own wave vectors, ordering F1-40 has imaginary modes down to 0.15i THz, which are left out of any sum that meets them. At q = (−1/18, −1/6, −1/18) in the conventional cell's reciprocal axes, interpolation gives 0.15i THz, and a supercell that holds that wave vector gives 0.41 THz. So that mode is an artefact of the interpolation. In ordering F1-25 44% of the rms force at 600 K isn't harmonic, so its values at that temperature and above are rough. For Li in ordering F1-25 41% of the rms force isn't harmonic at 100 K, so that element's motion is rough from there. In ordering F1-40 71% of the rms force at 600 K isn't harmonic, so its values at that temperature and above are rough. For Li in ordering F1-40 49% of the rms force isn't harmonic at 100 K, so that element's motion is rough from there. In ordering F1-8 74% of the rms force at 600 K isn't harmonic, so its values at that temperature and above are rough. For Cu in ordering F1-8 71% of the rms force isn't harmonic at 300 K, so that element's motion is rough from there. In ordering F1-1 51% of the rms force at 600 K isn't harmonic, so its values at that temperature and above are rough. For Cu in ordering F1-1 44% of the rms force isn't harmonic at 100 K, so that element's motion is rough from there. No separate long-range electric term is added to the phonons, so the splitting of longitudinal from transverse optical modes is missing at Γ and rough near it.

## Local structure and the atoms' vibrations of polymorph F1

The phonons here are calculated in the learned interatomic potential that was used for the structure search.

Total scattering and X-ray absorption fine structure see distances between atoms, blurred by vibration. Neighbours tend to move together, so the blur is less than their separate motions would give. For two atoms joined by the unit vector d, the mean square relative displacement is σ² = d·U₁·d + d·U₂·d − 2⟨(d·u₁)(d·u₂)⟩, where U is an atom's own mean square displacement and the last term is summed over all the phonons with their phases.

Polymorph F1 is an ensemble of orderings. This covers ordering F1-25 (P1, 44 atoms), ordering F1-40 (P1, 44 atoms), ordering F1-8 (P1, 44 atoms) and ordering F1-1 (P1, 44 atoms), which stand for 66%, 19%, 8% and 7% of its weight at 300 K, each for itself and for any uncalculated orderings that are assigned to it.

### Ordering F1-25

The phonons are the learned potential's, from a supercell of 3476 atoms and a mesh of 8×8×6 wave vectors. Distances are those of its static structure, with no thermal expansion.

#### Near contacts

Each row is a set of contacts that symmetry makes equal, in the first shell of its two elements. Two elements are listed if their shortest distance is within 1.25 times the larger of their nearest-neighbour distances. A shell ends at the widest gap in their distances that begins within 1.35 times the shortest. σ² is in Å². The last column is the share of the two atoms' separate motion at 300 K that their moving together removes.

| Pair | Length (Å) | In the primitive cell | σ² at 20 K | σ² at 100 K | σ² at 200 K | σ² at 300 K | σ² at 450 K | σ² at 600 K | Correlation |
| --- | --- | --- | --- | --- | --- | --- | --- | --- | --- |
| Li–O | 1.985 | 1 | 0.0094 | 0.0097 | 0.0115 | 0.0143 | 0.0194 | 0.0248 | 65% |
| Li–O | 1.993 | 1 | 0.0087 | 0.0091 | 0.0107 | 0.0132 | 0.0177 | 0.0225 | 56% |
| Li–O | 1.997 | 1 | 0.0090 | 0.0095 | 0.0114 | 0.0142 | 0.0192 | 0.0245 | 51% |
| Li–O | 1.998 | 1 | 0.0089 | 0.0093 | 0.0110 | 0.0137 | 0.0184 | 0.0235 | 53% |
| Li–O | 2.011 | 1 | 0.0101 | 0.0105 | 0.0128 | 0.0163 | 0.0224 | 0.0288 | 55% |
| Li–O | 2.025 | 1 | 0.0095 | 0.0099 | 0.0121 | 0.0153 | 0.0209 | 0.0268 | 46% |
| Li–O | 2.031 | 1 | 0.0096 | 0.0100 | 0.0120 | 0.0151 | 0.0205 | 0.0262 | 50% |
| Li–O | 2.044 | 1 | 0.0110 | 0.0115 | 0.0144 | 0.0186 | 0.0258 | 0.0334 | 47% |
| Li–O | 2.046 | 1 | 0.0094 | 0.0102 | 0.0129 | 0.0165 | 0.0227 | 0.0293 | 41% |
| Li–O | 2.049 | 1 | 0.0100 | 0.0106 | 0.0132 | 0.0170 | 0.0234 | 0.0302 | 42% |
| Li–O | 2.049 | 1 | 0.0096 | 0.0102 | 0.0127 | 0.0162 | 0.0223 | 0.0287 | 44% |
| Li–O | 2.051 | 1 | 0.0094 | 0.0101 | 0.0124 | 0.0157 | 0.0214 | 0.0275 | 45% |
| Li–O | 2.053 | 1 | 0.0099 | 0.0105 | 0.0129 | 0.0164 | 0.0224 | 0.0289 | 44% |
| Li–O | 2.066 | 1 | 0.0097 | 0.0106 | 0.0133 | 0.0171 | 0.0236 | 0.0304 | 40% |
| Li–O | 2.068 | 1 | 0.0096 | 0.0103 | 0.0129 | 0.0166 | 0.0229 | 0.0295 | 38% |
| Li–O | 2.078 | 1 | 0.0129 | 0.0140 | 0.0189 | 0.0254 | 0.0359 | 0.0469 | 38% |
| Li–O | 2.089 | 1 | 0.0117 | 0.0126 | 0.0164 | 0.0215 | 0.0301 | 0.0391 | 37% |
| Li–O | 2.098 | 1 | 0.0107 | 0.0118 | 0.0154 | 0.0201 | 0.0280 | 0.0364 | 37% |
| Li–O | 2.105 | 1 | 0.0148 | 0.0164 | 0.0228 | 0.0310 | 0.0443 | 0.0581 | 43% |
| Li–O | 2.107 | 1 | 0.0124 | 0.0138 | 0.0189 | 0.0254 | 0.0361 | 0.0471 | 31% |
| Li–O | 2.118 | 1 | 0.0145 | 0.0163 | 0.0229 | 0.0311 | 0.0445 | 0.0583 | 41% |
| Li–O | 2.138 | 1 | 0.0117 | 0.0132 | 0.0177 | 0.0236 | 0.0333 | 0.0434 | 27% |
| Li–O | 2.159 | 1 | 0.0114 | 0.0129 | 0.0174 | 0.0231 | 0.0325 | 0.0423 | 23% |
| Li–O | 2.160 | 1 | 0.0124 | 0.0138 | 0.0185 | 0.0247 | 0.0349 | 0.0455 | 29% |
| Li–O | 2.166 | 1 | 0.0130 | 0.0153 | 0.0215 | 0.0291 | 0.0414 | 0.0542 | 24% |
| Li–O | 2.168 | 1 | 0.0148 | 0.0170 | 0.0243 | 0.0332 | 0.0477 | 0.0625 | 27% |
| Li–O | 2.173 | 1 | 0.0140 | 0.0164 | 0.0236 | 0.0324 | 0.0464 | 0.0609 | 19% |
| Li–O | 2.179 | 1 | 0.0156 | 0.0186 | 0.0276 | 0.0382 | 0.0551 | 0.0724 | 17% |
| Li–O | 2.197 | 1 | 0.0147 | 0.0169 | 0.0243 | 0.0333 | 0.0478 | 0.0626 | 23% |
| Li–O | 2.205 | 1 | 0.0167 | 0.0203 | 0.0306 | 0.0427 | 0.0618 | 0.0813 | 12% |
| Li–O | 2.242 | 1 | 0.0152 | 0.0186 | 0.0276 | 0.0383 | 0.0552 | 0.0726 | 7% |
| Li–O | 2.267 | 1 | 0.0175 | 0.0239 | 0.0378 | 0.0536 | 0.0781 | 0.1031 | −5% |
| Li–O | 2.516 | 1 | 0.0189 | 0.0253 | 0.0402 | 0.0570 | 0.0833 | 0.1100 | −9% |
| Na–O | 2.235 | 1 | 0.0051 | 0.0054 | 0.0067 | 0.0086 | 0.0118 | 0.0152 | 64% |
| Na–O | 2.286 | 1 | 0.0052 | 0.0058 | 0.0078 | 0.0104 | 0.0146 | 0.0189 | 54% |
| Na–O | 2.363 | 1 | 0.0066 | 0.0076 | 0.0108 | 0.0147 | 0.0210 | 0.0274 | 50% |
| Na–O | 2.373 | 1 | 0.0070 | 0.0081 | 0.0114 | 0.0155 | 0.0221 | 0.0290 | 49% |
| Na–O | 2.438 | 1 | 0.0091 | 0.0120 | 0.0191 | 0.0271 | 0.0395 | 0.0522 | 50% |
| Na–O | 2.574 | 1 | 0.0104 | 0.0144 | 0.0235 | 0.0335 | 0.0492 | 0.0650 | 25% |
| Cr–O | 1.597 | 1 | 0.0014 | 0.0014 | 0.0014 | 0.0014 | 0.0015 | 0.0017 | 93% |
| Cr–O | 1.597 | 1 | 0.0014 | 0.0014 | 0.0014 | 0.0014 | 0.0016 | 0.0017 | 93% |
| Cr–O | 1.600 | 1 | 0.0014 | 0.0014 | 0.0014 | 0.0014 | 0.0015 | 0.0017 | 93% |
| Cr–O | 1.600 | 1 | 0.0014 | 0.0014 | 0.0014 | 0.0014 | 0.0015 | 0.0017 | 93% |
| Cr–O | 1.600 | 1 | 0.0014 | 0.0014 | 0.0014 | 0.0015 | 0.0016 | 0.0018 | 94% |
| Cr–O | 1.603 | 1 | 0.0014 | 0.0014 | 0.0014 | 0.0015 | 0.0016 | 0.0018 | 93% |
| Cr–O | 1.610 | 1 | 0.0014 | 0.0014 | 0.0015 | 0.0015 | 0.0016 | 0.0018 | 93% |
| Cr–O | 1.617 | 1 | 0.0015 | 0.0015 | 0.0015 | 0.0016 | 0.0017 | 0.0019 | 93% |
| Cr–O | 1.621 | 1 | 0.0015 | 0.0015 | 0.0015 | 0.0015 | 0.0017 | 0.0019 | 92% |
| Cr–O | 1.621 | 1 | 0.0014 | 0.0014 | 0.0015 | 0.0015 | 0.0016 | 0.0018 | 91% |
| Cr–O | 1.621 | 1 | 0.0015 | 0.0015 | 0.0015 | 0.0015 | 0.0016 | 0.0018 | 91% |
| Cr–O | 1.623 | 1 | 0.0015 | 0.0015 | 0.0015 | 0.0015 | 0.0017 | 0.0019 | 92% |
| Cr–O | 1.625 | 1 | 0.0015 | 0.0015 | 0.0015 | 0.0015 | 0.0016 | 0.0018 | 93% |
| Cr–O | 1.626 | 1 | 0.0015 | 0.0015 | 0.0015 | 0.0016 | 0.0017 | 0.0019 | 93% |
| Cr–O | 1.628 | 1 | 0.0015 | 0.0015 | 0.0015 | 0.0015 | 0.0017 | 0.0019 | 91% |
| Cr–O | 1.634 | 1 | 0.0015 | 0.0015 | 0.0015 | 0.0016 | 0.0017 | 0.0019 | 92% |
| Cr–O | 1.634 | 1 | 0.0015 | 0.0015 | 0.0015 | 0.0016 | 0.0017 | 0.0019 | 92% |
| Cr–O | 1.634 | 1 | 0.0015 | 0.0015 | 0.0015 | 0.0016 | 0.0018 | 0.0020 | 93% |
| Cr–O | 1.635 | 1 | 0.0015 | 0.0015 | 0.0015 | 0.0016 | 0.0017 | 0.0019 | 92% |
| Cr–O | 1.637 | 1 | 0.0015 | 0.0015 | 0.0015 | 0.0016 | 0.0017 | 0.0019 | 92% |
| Cr–O | 1.638 | 1 | 0.0015 | 0.0015 | 0.0016 | 0.0016 | 0.0018 | 0.0020 | 92% |
| Cr–O | 1.648 | 1 | 0.0016 | 0.0016 | 0.0016 | 0.0017 | 0.0019 | 0.0022 | 91% |
| Cr–O | 1.664 | 1 | 0.0016 | 0.0016 | 0.0016 | 0.0017 | 0.0019 | 0.0021 | 90% |
| Cr–O | 1.690 | 1 | 0.0018 | 0.0018 | 0.0019 | 0.0020 | 0.0023 | 0.0027 | 90% |
| Cr–O | 1.725 | 1 | 0.0018 | 0.0018 | 0.0019 | 0.0021 | 0.0024 | 0.0029 | 92% |
| Cr–O | 1.764 | 1 | 0.0019 | 0.0019 | 0.0020 | 0.0022 | 0.0026 | 0.0031 | 92% |
| Cr–O | 1.768 | 1 | 0.0020 | 0.0020 | 0.0021 | 0.0022 | 0.0027 | 0.0032 | 90% |
| Cr–O | 1.778 | 1 | 0.0020 | 0.0020 | 0.0021 | 0.0022 | 0.0027 | 0.0032 | 88% |
| Cr–O | 1.781 | 1 | 0.0020 | 0.0020 | 0.0021 | 0.0023 | 0.0027 | 0.0032 | 89% |
| Cr–O | 1.786 | 1 | 0.0020 | 0.0021 | 0.0022 | 0.0024 | 0.0029 | 0.0035 | 88% |
| Cr–O | 1.798 | 1 | 0.0020 | 0.0021 | 0.0021 | 0.0023 | 0.0028 | 0.0033 | 90% |
| Cr–O | 1.799 | 1 | 0.0021 | 0.0021 | 0.0022 | 0.0024 | 0.0029 | 0.0035 | 89% |
| Cu–O | 1.890 | 1 | 0.0029 | 0.0030 | 0.0034 | 0.0041 | 0.0053 | 0.0067 | 80% |
| Cu–O | 1.957 | 1 | 0.0029 | 0.0032 | 0.0042 | 0.0054 | 0.0074 | 0.0096 | 68% |
| Cu–O | 1.964 | 1 | 0.0032 | 0.0035 | 0.0043 | 0.0055 | 0.0074 | 0.0095 | 71% |
| Cu–O | 2.034 | 1 | 0.0041 | 0.0050 | 0.0071 | 0.0096 | 0.0136 | 0.0177 | 52% |
| Cu–O | 2.289 | 1 | 0.0072 | 0.0122 | 0.0211 | 0.0306 | 0.0451 | 0.0597 | 24% |

Where a shell is narrow, a measurement sees its thermal σ² and the static variance of its lengths added together. By kind, and split at any gap of over 0.2 Å, these are:

| Pair | Contacts in the primitive cell | Mean length (Å) | Static variance (Å²) | Thermal σ² at 20 K (Å²) | At 300 K | Range of lengths (Å) | Range of σ² at 300 K |
| --- | --- | --- | --- | --- | --- | --- | --- |
| Li–O from 1.99 Å | 32 | 2.097 | 0.0056 | 0.0118 | 0.0238 | 1.985 to 2.267 | 0.0132 to 0.0536 |
| Li–O from 2.52 Å | 1 | 2.516 | 0.0000 | 0.0189 | 0.0570 | 2.516 to 2.516 | 0.0570 to 0.0570 |
| Na–O | 6 | 2.378 | 0.0119 | 0.0072 | 0.0183 | 2.235 to 2.574 | 0.0086 to 0.0335 |
| Cr–O | 32 | 1.663 | 0.0047 | 0.0016 | 0.0017 | 1.597 to 1.799 | 0.0014 to 0.0024 |
| Cu–O from 1.89 Å | 4 | 1.961 | 0.0026 | 0.0033 | 0.0061 | 1.890 to 2.034 | 0.0041 to 0.0096 |
| Cu–O from 2.29 Å | 1 | 2.289 | 0.0000 | 0.0072 | 0.0306 | 2.289 to 2.289 | 0.0306 to 0.0306 |

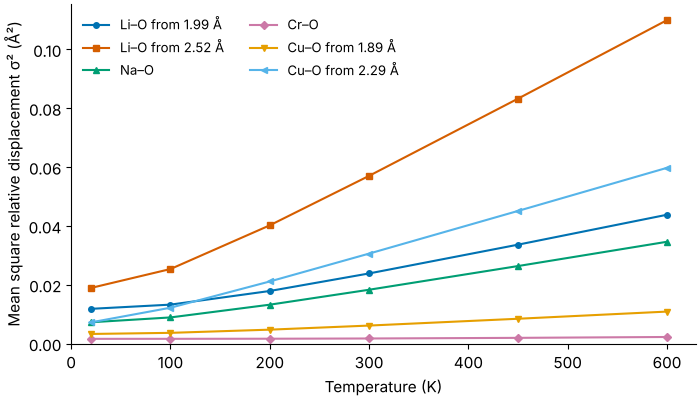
The mean σ² of each kind of near contact in ordering F1-25. A stiff bond has a small value that rises slowly.

#### Pair distribution

Every pair within 13.5 Å adds a Gaussian of variance σ² at its distance. With ρᵢⱼ(r) the pairs of two elements per Å and per atom, each counted from both of its atoms, ρ the atoms per Å³ and w an element's weight, G(r) = Σ wᵢ·wⱼ·ρᵢⱼ(r)/(⟨w⟩²·r) − 4πr·ρ. Here ρ = 1/12.505. For X-rays w is taken as the atomic number, and for neutrons it is the natural element's scattering length in pymatgen's table. That length is negative for Li, whose pairs with the other elements give negative peaks. At 300 K, in 1/Å²:

| r (Å) | X-rays | neutrons |
| --- | --- | --- |
| 1.20 | −1.21 | −1.21 |
| 1.30 | −1.31 | −1.31 |
| 1.40 | −1.41 | −1.41 |
| 1.50 | −1.35 | −1.40 |
| 1.60 | 7.39 | 4.44 |
| 1.70 | 1.49 | 0.39 |
| 1.80 | 0.76 | −0.25 |
| 1.90 | −0.81 | −1.51 |
| 2.00 | −0.97 | −2.14 |
| 2.10 | −1.44 | −2.68 |
| 2.20 | −1.68 | −2.50 |
| 2.30 | −1.85 | −2.23 |
| 2.40 | −2.07 | −2.18 |
| 2.50 | −2.11 | −1.72 |
| 2.60 | −1.19 | 1.67 |
| 2.70 | −0.22 | 5.05 |
| 2.80 | −0.68 | 3.66 |
| 2.90 | −1.17 | 1.80 |
| 3.00 | −0.96 | 1.16 |
| 3.10 | −0.18 | 0.81 |
| 3.20 | 0.80 | 0.23 |
| 3.30 | 1.11 | −0.38 |
| 3.40 | 0.57 | −0.84 |
| 3.50 | 0.15 | −1.00 |
| 3.60 | 0.18 | −0.88 |
| 3.70 | 0.18 | −0.63 |
| 3.80 | 0.58 | −0.26 |
| 3.90 | 0.87 | −0.06 |
| 4.00 | 0.93 | −0.13 |
| 4.10 | 1.14 | −0.26 |
| 4.20 | 1.55 | −0.25 |
| 4.30 | 1.70 | −0.17 |
| 4.40 | 1.20 | −0.39 |
| 4.50 | 0.23 | −0.99 |
| 4.60 | −0.39 | −1.35 |
| 4.70 | −0.62 | −1.16 |
| 4.80 | −0.82 | −0.57 |
| 4.90 | −0.85 | 0.14 |
| 5.00 | −0.49 | 0.92 |
| 5.10 | 0.04 | 1.78 |
| 5.20 | 0.15 | 2.36 |
| 5.30 | −0.23 | 2.32 |
| 5.40 | −0.62 | 1.71 |
| 5.50 | −0.87 | 0.83 |
| 5.60 | −0.97 | 0.04 |
| 5.70 | −0.81 | −0.42 |
| 5.80 | −0.55 | −0.67 |
| 5.90 | −0.36 | −0.92 |
| 6.00 | −0.41 | −1.14 |
| 6.10 | −0.35 | −1.15 |
| 6.20 | 0.22 | −0.87 |
| 6.30 | 0.56 | −0.56 |
| 6.40 | 0.34 | −0.41 |
| 6.50 | 0.15 | −0.32 |
| 6.60 | 0.33 | −0.18 |
| 6.70 | 0.72 | −0.07 |
| 6.80 | 0.85 | −0.13 |
| 6.90 | 0.64 | −0.28 |
| 7.00 | 0.40 | −0.42 |
| 7.10 | 0.19 | −0.43 |
| 7.20 | 0.02 | −0.23 |
| 7.30 | −0.11 | 0.14 |
| 7.40 | −0.17 | 0.53 |
| 7.50 | 0.00 | 0.87 |
| 7.60 | 0.40 | 1.20 |
| 7.70 | 0.77 | 1.45 |
| 7.80 | 0.73 | 1.38 |
| 7.90 | 0.14 | 0.91 |
| 8.00 | −0.41 | 0.37 |

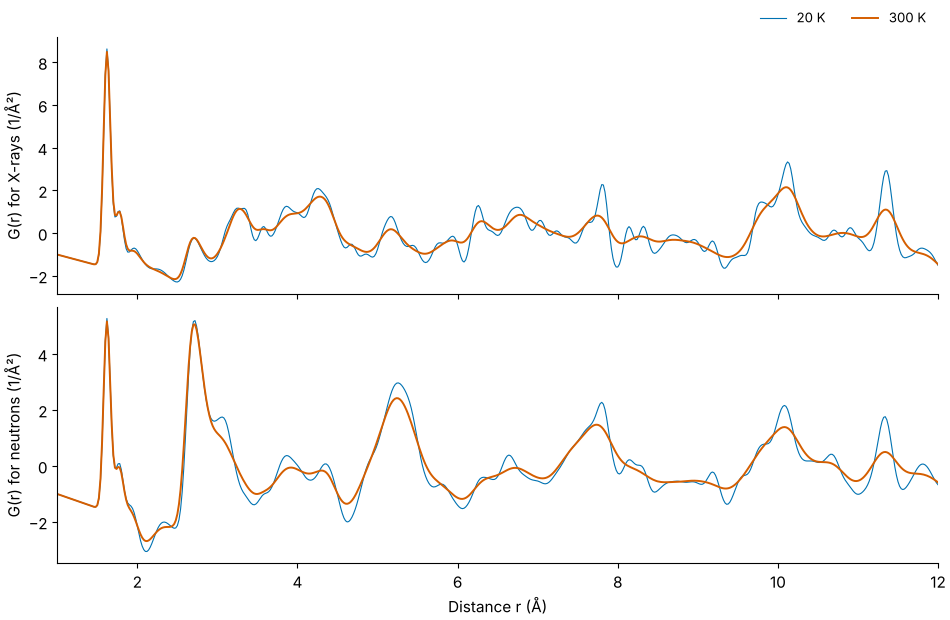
The reduced pair distribution function of ordering F1-25 at 20 and 300 K, weighted for X-rays and for neutrons. The peaks' widths come from harmonic vibration alone, with no instrument's blur.

#### Kinetic energies and isotopes

An atom's kinetic energy K is half of its share of every mode's energy, and its mean force constant is its mass times its mean square angular frequency. K exceeds the classical 3kT/2 by an amount that, when hot, goes as the force constant over the mass, so among one element's sites the stiffest draws the heavy isotopes most. Modes too soft to count elsewhere are given their classical energy here. For a nominal isotope one unit heavier than the element's mean mass m, whether or not it has one, ln β = (K/kT − 3/2)/(m + 1), to first order in the mass. For the first site below at 300 K that is (44.856/25.852 − 1.5)/(6.94 + 1) = 29.61×10⁻³. Between two phases at equilibrium the difference of their 1000 ln β is the vibrational part of the fractionation, per thousand. In the heaviest elements the nucleus's size matters more.

| Element | Atoms | Nearest neighbour (Å) | K at 20 K (meV) | K at 300 K | K at 600 K | Force constant (N/m) | 1000 ln β at 300 K | At 600 K |
| --- | --- | --- | --- | --- | --- | --- | --- | --- |
| Li | 1 | 1.993 | 25.466 | 44.856 | 80.714 | 35 | 29.61 | 7.69 |
| Li | 1 | 2.049 | 26.587 | 45.045 | 80.796 | 36 | 30.53 | 7.89 |
| Li | 1 | 2.011 | 26.632 | 45.056 | 80.800 | 36 | 30.58 | 7.90 |
| Li | 1 | 2.025 | 28.186 | 45.667 | 81.120 | 40 | 33.56 | 8.68 |
| Li | 1 | 1.997 | 26.794 | 45.312 | 80.947 | 38 | 31.83 | 8.26 |
| Li | 1 | 1.985 | 28.912 | 46.219 | 81.421 | 43 | 36.25 | 9.41 |
| O | 1 | 1.778 | 42.333 | 56.080 | 87.216 | 256 | 39.37 | 10.99 |
| O | 1 | 1.600 | 39.088 | 56.119 | 87.773 | 279 | 39.46 | 11.63 |
| O | 1 | 1.600 | 39.014 | 56.167 | 87.817 | 280 | 39.57 | 11.68 |
| O | 1 | 1.617 | 38.754 | 55.418 | 87.241 | 263 | 37.86 | 11.02 |
| O | 1 | 1.625 | 38.947 | 55.496 | 87.291 | 264 | 38.04 | 11.08 |
| O | 1 | 1.621 | 39.318 | 55.508 | 87.266 | 263 | 38.07 | 11.05 |
| O | 1 | 1.648 | 39.276 | 54.907 | 86.770 | 247 | 36.70 | 10.48 |
| O | 1 | 1.768 | 42.117 | 56.029 | 87.194 | 256 | 39.26 | 10.97 |
| O | 1 | 1.621 | 38.999 | 55.875 | 87.571 | 272 | 38.91 | 11.40 |
| O | 1 | 1.690 | 41.130 | 54.635 | 86.308 | 231 | 36.08 | 9.96 |
| O | 1 | 1.638 | 37.445 | 54.340 | 86.547 | 243 | 35.41 | 10.23 |
| O | 1 | 1.626 | 38.404 | 54.996 | 86.948 | 254 | 36.91 | 10.69 |
| O | 1 | 1.637 | 40.337 | 55.802 | 87.363 | 264 | 38.74 | 11.16 |
| O | 1 | 1.634 | 39.298 | 55.372 | 87.145 | 259 | 37.76 | 10.91 |
| O | 1 | 1.725 | 38.988 | 55.001 | 86.770 | 246 | 36.92 | 10.48 |
| O | 1 | 1.635 | 39.872 | 55.778 | 87.385 | 266 | 38.68 | 11.18 |
| O | 1 | 1.634 | 39.031 | 55.385 | 87.170 | 260 | 37.79 | 10.94 |
| O | 1 | 1.597 | 39.214 | 56.360 | 87.946 | 284 | 40.01 | 11.82 |
| O | 1 | 1.603 | 38.983 | 56.160 | 87.782 | 279 | 39.55 | 11.63 |
| O | 1 | 1.664 | 40.688 | 55.490 | 87.051 | 254 | 38.03 | 10.80 |
| O | 1 | 1.634 | 39.705 | 55.482 | 87.192 | 260 | 38.01 | 10.96 |
| O | 1 | 1.764 | 42.299 | 56.476 | 87.523 | 265 | 40.27 | 11.34 |
| O | 1 | 1.610 | 39.237 | 55.704 | 87.449 | 269 | 38.52 | 11.26 |
| O | 1 | 1.621 | 39.659 | 55.861 | 87.513 | 270 | 38.87 | 11.33 |
| O | 1 | 1.600 | 39.215 | 55.897 | 87.596 | 273 | 38.95 | 11.42 |
| O | 1 | 1.597 | 38.881 | 56.091 | 87.763 | 279 | 39.40 | 11.61 |
| O | 1 | 1.628 | 39.672 | 55.517 | 87.243 | 262 | 38.09 | 11.02 |
| O | 1 | 1.623 | 39.267 | 55.478 | 87.254 | 263 | 38.00 | 11.03 |
| Na | 1 | 2.235 | 17.210 | 41.760 | 79.079 | 56 | 4.81 | 1.23 |
| Cr | 1 | 1.600 | 39.034 | 56.456 | 87.926 | 917 | 12.90 | 3.78 |
| Cr | 1 | 1.600 | 38.883 | 56.403 | 87.898 | 914 | 12.86 | 3.77 |
| Cr | 1 | 1.621 | 39.458 | 56.565 | 87.953 | 917 | 12.98 | 3.79 |
| Cr | 1 | 1.634 | 36.919 | 54.328 | 86.495 | 782 | 11.35 | 3.26 |
| Cr | 1 | 1.603 | 40.237 | 57.014 | 88.207 | 939 | 13.31 | 3.89 |
| Cr | 1 | 1.597 | 39.278 | 56.653 | 88.044 | 927 | 13.05 | 3.83 |
| Cr | 1 | 1.597 | 39.263 | 56.449 | 87.892 | 912 | 12.90 | 3.77 |
| Cr | 1 | 1.600 | 39.190 | 56.367 | 87.832 | 906 | 12.84 | 3.75 |
| Cu | 1 | 1.890 | 15.452 | 41.648 | 79.037 | 151 | 1.72 | 0.44 |

### Ordering F1-40

The phonons are the learned potential's, from a supercell of 3080 atoms and a mesh of 8×8×6 wave vectors. Distances are those of its static structure, with no thermal expansion.

#### Near contacts

Each row is a set of contacts that symmetry makes equal, in the first shell of its two elements. Two elements are listed if their shortest distance is within 1.25 times the larger of their nearest-neighbour distances. A shell ends at the widest gap in their distances that begins within 1.35 times the shortest. σ² is in Å². The last column is the share of the two atoms' separate motion at 300 K that their moving together removes.

| Pair | Length (Å) | In the primitive cell | σ² at 20 K | σ² at 100 K | σ² at 200 K | σ² at 300 K | σ² at 450 K | σ² at 600 K | Correlation |
| --- | --- | --- | --- | --- | --- | --- | --- | --- | --- |
| Li–O | 1.951 | 1 | 0.0084 | 0.0086 | 0.0099 | 0.0121 | 0.0161 | 0.0204 | 69% |
| Li–O | 1.968 | 1 | 0.0077 | 0.0081 | 0.0094 | 0.0116 | 0.0153 | 0.0195 | 54% |
| Li–O | 1.979 | 1 | 0.0087 | 0.0094 | 0.0115 | 0.0145 | 0.0196 | 0.0251 | 62% |
| Li–O | 1.996 | 1 | 0.0086 | 0.0089 | 0.0105 | 0.0130 | 0.0175 | 0.0223 | 59% |
| Li–O | 2.000 | 1 | 0.0091 | 0.0094 | 0.0111 | 0.0138 | 0.0186 | 0.0237 | 56% |
| Li–O | 2.015 | 1 | 0.0088 | 0.0093 | 0.0112 | 0.0141 | 0.0190 | 0.0243 | 53% |
| Li–O | 2.022 | 1 | 0.0094 | 0.0102 | 0.0126 | 0.0161 | 0.0221 | 0.0285 | 52% |
| Li–O | 2.022 | 1 | 0.0089 | 0.0095 | 0.0118 | 0.0149 | 0.0203 | 0.0261 | 46% |
| Li–O | 2.026 | 1 | 0.0093 | 0.0100 | 0.0124 | 0.0158 | 0.0216 | 0.0278 | 46% |
| Li–O | 2.033 | 1 | 0.0107 | 0.0112 | 0.0138 | 0.0178 | 0.0245 | 0.0316 | 56% |
| Li–O | 2.037 | 1 | 0.0091 | 0.0096 | 0.0118 | 0.0150 | 0.0205 | 0.0263 | 45% |
| Li–O | 2.042 | 1 | 0.0095 | 0.0101 | 0.0123 | 0.0156 | 0.0214 | 0.0275 | 46% |
| Li–O | 2.048 | 1 | 0.0098 | 0.0104 | 0.0127 | 0.0162 | 0.0222 | 0.0286 | 48% |
| Li–O | 2.053 | 1 | 0.0117 | 0.0129 | 0.0169 | 0.0224 | 0.0314 | 0.0408 | 59% |
| Li–O | 2.058 | 1 | 0.0122 | 0.0134 | 0.0178 | 0.0237 | 0.0334 | 0.0435 | 57% |
| Li–O | 2.060 | 1 | 0.0097 | 0.0105 | 0.0131 | 0.0168 | 0.0231 | 0.0298 | 48% |
| Li–O | 2.066 | 1 | 0.0105 | 0.0116 | 0.0150 | 0.0196 | 0.0273 | 0.0353 | 44% |
| Li–O | 2.072 | 1 | 0.0132 | 0.0150 | 0.0210 | 0.0284 | 0.0405 | 0.0529 | 48% |
| Li–O | 2.080 | 1 | 0.0107 | 0.0121 | 0.0161 | 0.0213 | 0.0299 | 0.0388 | 40% |
| Li–O | 2.084 | 1 | 0.0136 | 0.0155 | 0.0216 | 0.0294 | 0.0419 | 0.0548 | 46% |
| Li–O | 2.089 | 1 | 0.0108 | 0.0119 | 0.0153 | 0.0201 | 0.0280 | 0.0363 | 40% |
| Li–O | 2.096 | 1 | 0.0133 | 0.0148 | 0.0205 | 0.0277 | 0.0394 | 0.0515 | 41% |
| Li–O | 2.096 | 1 | 0.0113 | 0.0126 | 0.0166 | 0.0219 | 0.0308 | 0.0400 | 36% |
| Li–O | 2.131 | 1 | 0.0139 | 0.0163 | 0.0231 | 0.0316 | 0.0452 | 0.0593 | 27% |
| Li–O | 2.138 | 1 | 0.0133 | 0.0150 | 0.0208 | 0.0282 | 0.0401 | 0.0524 | 31% |
| Li–O | 2.138 | 1 | 0.0155 | 0.0179 | 0.0260 | 0.0359 | 0.0516 | 0.0677 | 34% |
| Li–O | 2.152 | 1 | 0.0181 | 0.0230 | 0.0360 | 0.0507 | 0.0739 | 0.0975 | 26% |
| Li–O | 2.265 | 1 | 0.0176 | 0.0237 | 0.0375 | 0.0531 | 0.0774 | 0.1022 | 3% |
| Li–O | 2.301 | 1 | 0.0196 | 0.0271 | 0.0437 | 0.0623 | 0.0913 | 0.1206 | −4% |
| Li–O | 2.334 | 1 | 0.0231 | 0.0437 | 0.0772 | 0.1126 | 0.1666 | 0.2211 | −24% |
| Li–O | 2.343 | 1 | 0.0254 | 0.0401 | 0.0694 | 0.1007 | 0.1488 | 0.1974 | −21% |
| Li–O | 2.430 | 1 | 0.0255 | 0.0527 | 0.0950 | 0.1393 | 0.2067 | 0.2745 | −36% |
| Na–O | 2.308 | 1 | 0.0061 | 0.0067 | 0.0090 | 0.0120 | 0.0170 | 0.0221 | 62% |
| Na–O | 2.323 | 1 | 0.0066 | 0.0073 | 0.0099 | 0.0133 | 0.0189 | 0.0246 | 62% |
| Na–O | 2.366 | 1 | 0.0066 | 0.0076 | 0.0107 | 0.0145 | 0.0207 | 0.0271 | 52% |
| Na–O | 2.409 | 1 | 0.0079 | 0.0094 | 0.0138 | 0.0190 | 0.0274 | 0.0360 | 57% |
| Na–O | 2.514 | 1 | 0.0089 | 0.0122 | 0.0194 | 0.0275 | 0.0401 | 0.0530 | 26% |
| Na–O | 2.522 | 1 | 0.0111 | 0.0158 | 0.0261 | 0.0375 | 0.0551 | 0.0729 | 51% |
| Cr–O | 1.600 | 1 | 0.0014 | 0.0014 | 0.0014 | 0.0014 | 0.0016 | 0.0017 | 93% |
| Cr–O | 1.609 | 1 | 0.0014 | 0.0014 | 0.0014 | 0.0015 | 0.0016 | 0.0018 | 95% |
| Cr–O | 1.610 | 1 | 0.0014 | 0.0014 | 0.0015 | 0.0015 | 0.0016 | 0.0018 | 94% |
| Cr–O | 1.611 | 1 | 0.0014 | 0.0015 | 0.0015 | 0.0016 | 0.0017 | 0.0020 | 96% |
| Cr–O | 1.611 | 1 | 0.0014 | 0.0014 | 0.0014 | 0.0015 | 0.0016 | 0.0018 | 94% |
| Cr–O | 1.615 | 1 | 0.0015 | 0.0015 | 0.0015 | 0.0015 | 0.0017 | 0.0019 | 93% |
| Cr–O | 1.615 | 1 | 0.0015 | 0.0015 | 0.0015 | 0.0016 | 0.0018 | 0.0020 | 96% |
| Cr–O | 1.615 | 1 | 0.0015 | 0.0015 | 0.0015 | 0.0016 | 0.0018 | 0.0020 | 95% |
| Cr–O | 1.616 | 1 | 0.0014 | 0.0014 | 0.0015 | 0.0015 | 0.0016 | 0.0018 | 94% |
| Cr–O | 1.619 | 1 | 0.0015 | 0.0015 | 0.0015 | 0.0015 | 0.0017 | 0.0019 | 94% |
| Cr–O | 1.622 | 1 | 0.0015 | 0.0015 | 0.0015 | 0.0015 | 0.0017 | 0.0019 | 94% |
| Cr–O | 1.624 | 1 | 0.0015 | 0.0015 | 0.0016 | 0.0016 | 0.0018 | 0.0020 | 95% |
| Cr–O | 1.625 | 1 | 0.0015 | 0.0015 | 0.0015 | 0.0015 | 0.0017 | 0.0019 | 92% |
| Cr–O | 1.625 | 1 | 0.0015 | 0.0015 | 0.0015 | 0.0015 | 0.0017 | 0.0019 | 94% |
| Cr–O | 1.626 | 1 | 0.0015 | 0.0015 | 0.0015 | 0.0016 | 0.0017 | 0.0019 | 93% |
| Cr–O | 1.627 | 1 | 0.0015 | 0.0015 | 0.0015 | 0.0016 | 0.0018 | 0.0020 | 93% |
| Cr–O | 1.630 | 1 | 0.0015 | 0.0015 | 0.0015 | 0.0016 | 0.0017 | 0.0019 | 93% |
| Cr–O | 1.631 | 1 | 0.0015 | 0.0015 | 0.0015 | 0.0016 | 0.0017 | 0.0019 | 93% |
| Cr–O | 1.632 | 1 | 0.0015 | 0.0015 | 0.0016 | 0.0016 | 0.0018 | 0.0020 | 91% |
| Cr–O | 1.633 | 1 | 0.0015 | 0.0015 | 0.0015 | 0.0016 | 0.0017 | 0.0019 | 91% |
| Cr–O | 1.634 | 1 | 0.0015 | 0.0015 | 0.0015 | 0.0016 | 0.0017 | 0.0019 | 92% |
| Cr–O | 1.636 | 1 | 0.0015 | 0.0015 | 0.0016 | 0.0016 | 0.0018 | 0.0020 | 92% |
| Cr–O | 1.637 | 1 | 0.0016 | 0.0016 | 0.0017 | 0.0018 | 0.0020 | 0.0023 | 94% |
| Cr–O | 1.640 | 1 | 0.0015 | 0.0015 | 0.0015 | 0.0016 | 0.0018 | 0.0020 | 93% |
| Cr–O | 1.735 | 1 | 0.0018 | 0.0018 | 0.0020 | 0.0022 | 0.0026 | 0.0031 | 93% |
| Cr–O | 1.744 | 1 | 0.0018 | 0.0019 | 0.0020 | 0.0022 | 0.0026 | 0.0031 | 93% |
| Cr–O | 1.750 | 1 | 0.0020 | 0.0020 | 0.0021 | 0.0023 | 0.0027 | 0.0033 | 94% |
| Cr–O | 1.773 | 1 | 0.0020 | 0.0021 | 0.0022 | 0.0024 | 0.0029 | 0.0035 | 93% |
| Cr–O | 1.773 | 1 | 0.0020 | 0.0020 | 0.0021 | 0.0022 | 0.0027 | 0.0032 | 91% |
| Cr–O | 1.791 | 1 | 0.0021 | 0.0021 | 0.0022 | 0.0024 | 0.0028 | 0.0034 | 91% |
| Cr–O | 1.796 | 1 | 0.0020 | 0.0021 | 0.0022 | 0.0024 | 0.0028 | 0.0034 | 90% |
| Cr–O | 1.813 | 1 | 0.0021 | 0.0022 | 0.0023 | 0.0025 | 0.0031 | 0.0037 | 89% |
| Cu–O | 1.951 | 1 | 0.0039 | 0.0044 | 0.0059 | 0.0078 | 0.0109 | 0.0142 | 77% |
| Cu–O | 1.986 | 1 | 0.0037 | 0.0045 | 0.0064 | 0.0087 | 0.0123 | 0.0160 | 65% |
| Cu–O | 2.074 | 1 | 0.0048 | 0.0062 | 0.0094 | 0.0130 | 0.0187 | 0.0245 | 53% |
| Cu–O | 2.099 | 1 | 0.0050 | 0.0067 | 0.0104 | 0.0146 | 0.0211 | 0.0277 | 44% |
| Cu–O | 2.145 | 1 | 0.0073 | 0.0148 | 0.0266 | 0.0388 | 0.0574 | 0.0762 | 46% |

Where a shell is narrow, a measurement sees its thermal σ² and the static variance of its lengths added together. By kind, and split at any gap of over 0.2 Å, these are:

| Pair | Contacts in the primitive cell | Mean length (Å) | Static variance (Å²) | Thermal σ² at 20 K (Å²) | At 300 K | Range of lengths (Å) | Range of σ² at 300 K |
| --- | --- | --- | --- | --- | --- | --- | --- |
| Li–O | 32 | 2.098 | 0.0131 | 0.0127 | 0.0324 | 1.951 to 2.430 | 0.0116 to 0.1393 |
| Na–O | 6 | 2.407 | 0.0072 | 0.0078 | 0.0206 | 2.308 to 2.522 | 0.0120 to 0.0375 |
| Cr–O | 32 | 1.660 | 0.0044 | 0.0016 | 0.0017 | 1.600 to 1.813 | 0.0014 to 0.0025 |
| Cu–O | 5 | 2.051 | 0.0052 | 0.0049 | 0.0166 | 1.951 to 2.145 | 0.0078 to 0.0388 |

#### Pair distribution

Every pair within 13.5 Å adds a Gaussian of variance σ² at its distance. With ρᵢⱼ(r) the pairs of two elements per Å and per atom, each counted from both of its atoms, ρ the atoms per Å³ and w an element's weight, G(r) = Σ wᵢ·wⱼ·ρᵢⱼ(r)/(⟨w⟩²·r) − 4πr·ρ. Here ρ = 1/12.479. For X-rays w is taken as the atomic number, and for neutrons it is the natural element's scattering length in pymatgen's table. That length is negative for Li, whose pairs with the other elements give negative peaks. At 300 K, in 1/Å²:

| r (Å) | X-rays | neutrons |
| --- | --- | --- |
| 1.20 | −1.21 | −1.21 |
| 1.30 | −1.31 | −1.31 |
| 1.40 | −1.41 | −1.41 |
| 1.50 | −1.39 | −1.43 |
| 1.60 | 7.90 | 4.77 |
| 1.70 | 1.18 | 0.16 |
| 1.80 | 0.51 | −0.51 |
| 1.90 | −1.06 | −1.94 |
| 2.00 | −0.97 | −2.19 |
| 2.10 | −1.24 | −2.35 |
| 2.20 | −1.62 | −2.26 |
| 2.30 | −1.87 | −2.12 |
| 2.40 | −2.06 | −2.11 |
| 2.50 | −2.08 | −1.65 |
| 2.60 | −1.11 | 1.87 |
| 2.70 | −0.21 | 5.06 |
| 2.80 | −0.76 | 3.45 |
| 2.90 | −1.23 | 1.77 |
| 3.00 | −1.12 | 1.11 |
| 3.10 | −0.31 | 0.81 |
| 3.20 | 0.62 | 0.41 |
| 3.30 | 0.85 | −0.09 |
| 3.40 | 1.07 | −0.51 |
| 3.50 | 1.10 | −0.81 |
| 3.60 | 0.29 | −1.03 |
| 3.70 | −0.06 | −1.02 |
| 3.80 | 0.05 | −0.85 |
| 3.90 | 0.46 | −0.63 |
| 4.00 | 0.86 | −0.43 |
| 4.10 | 1.17 | −0.25 |
| 4.20 | 1.46 | −0.11 |
| 4.30 | 1.57 | −0.12 |
| 4.40 | 1.33 | −0.41 |
| 4.50 | 0.75 | −0.77 |
| 4.60 | 0.14 | −0.74 |
| 4.70 | −0.41 | −0.36 |
| 4.80 | −0.78 | 0.08 |
| 4.90 | −0.79 | 0.42 |
| 5.00 | −0.69 | 0.70 |
| 5.10 | −0.75 | 1.00 |
| 5.20 | −0.83 | 1.32 |
| 5.30 | −0.78 | 1.53 |
| 5.40 | −0.71 | 1.46 |
| 5.50 | −0.68 | 1.08 |
| 5.60 | −0.57 | 0.55 |
| 5.70 | −0.21 | 0.15 |
| 5.80 | 0.29 | −0.09 |
| 5.90 | 0.38 | −0.37 |
| 6.00 | 0.05 | −0.73 |
| 6.10 | −0.18 | −0.99 |
| 6.20 | −0.17 | −1.05 |
| 6.30 | 0.04 | −0.88 |
| 6.40 | 0.34 | −0.61 |
| 6.50 | 0.56 | −0.44 |
| 6.60 | 0.64 | −0.46 |
| 6.70 | 0.70 | −0.52 |
| 6.80 | 0.69 | −0.49 |
| 6.90 | 0.42 | −0.39 |
| 7.00 | −0.03 | −0.29 |
| 7.10 | −0.35 | −0.19 |
| 7.20 | −0.26 | −0.01 |
| 7.30 | 0.03 | 0.28 |
| 7.40 | 0.12 | 0.57 |
| 7.50 | 0.02 | 0.82 |
| 7.60 | 0.06 | 1.03 |
| 7.70 | 0.22 | 1.12 |
| 7.80 | 0.23 | 0.98 |
| 7.90 | 0.04 | 0.70 |
| 8.00 | −0.11 | 0.45 |

#### Kinetic energies and isotopes

An atom's kinetic energy K is half of its share of every mode's energy, and its mean force constant is its mass times its mean square angular frequency. K exceeds the classical 3kT/2 by an amount that, when hot, goes as the force constant over the mass, so among one element's sites the stiffest draws the heavy isotopes most. Modes too soft to count elsewhere are given their classical energy here. For a nominal isotope one unit heavier than the element's mean mass m, whether or not it has one, ln β = (K/kT − 3/2)/(m + 1), to first order in the mass. For the first site below at 300 K that is (45.716/25.852 − 1.5)/(6.94 + 1) = 33.80×10⁻³. Between two phases at equilibrium the difference of their 1000 ln β is the vibrational part of the fractionation, per thousand. In the heaviest elements the nucleus's size matters more.

| Element | Atoms | Nearest neighbour (Å) | K at 20 K (meV) | K at 300 K | K at 600 K | Force constant (N/m) | 1000 ln β at 300 K | At 600 K |
| --- | --- | --- | --- | --- | --- | --- | --- | --- |
| Li | 1 | 1.979 | 27.366 | 45.716 | 81.171 | 40 | 33.80 | 8.81 |
| Li | 1 | 2.022 | 27.338 | 45.490 | 81.037 | 39 | 32.70 | 8.48 |
| Li | 1 | 2.037 | 27.947 | 45.739 | 81.164 | 40 | 33.91 | 8.79 |
| Li | 1 | 2.000 | 27.190 | 45.328 | 80.946 | 38 | 31.91 | 8.26 |
| Li | 1 | 2.022 | 26.347 | 45.119 | 80.842 | 37 | 30.89 | 8.01 |
| Li | 1 | 1.951 | 28.627 | 46.598 | 81.650 | 46 | 38.10 | 9.97 |
| O | 1 | 1.791 | 41.599 | 55.393 | 86.767 | 243 | 37.81 | 10.48 |
| O | 1 | 1.615 | 37.542 | 54.949 | 86.969 | 255 | 36.80 | 10.71 |
| O | 1 | 1.637 | 37.620 | 53.786 | 86.054 | 227 | 34.15 | 9.67 |
| O | 1 | 1.625 | 39.536 | 55.487 | 87.230 | 262 | 38.02 | 11.01 |
| O | 1 | 1.622 | 40.417 | 56.096 | 87.596 | 272 | 39.41 | 11.42 |
| O | 1 | 1.627 | 38.823 | 55.348 | 87.170 | 260 | 37.71 | 10.94 |
| O | 1 | 1.631 | 39.575 | 55.465 | 87.195 | 260 | 37.97 | 10.97 |
| O | 1 | 1.750 | 40.091 | 55.224 | 86.787 | 245 | 37.42 | 10.50 |
| O | 1 | 1.616 | 38.788 | 55.842 | 87.542 | 271 | 38.83 | 11.36 |
| O | 1 | 1.611 | 39.069 | 55.882 | 87.568 | 272 | 38.92 | 11.39 |
| O | 1 | 1.619 | 39.155 | 55.727 | 87.434 | 268 | 38.57 | 11.24 |
| O | 1 | 1.624 | 38.334 | 55.234 | 87.105 | 258 | 37.45 | 10.86 |
| O | 1 | 1.636 | 39.546 | 55.277 | 87.018 | 255 | 37.55 | 10.77 |
| O | 1 | 1.633 | 39.470 | 55.419 | 87.168 | 260 | 37.87 | 10.94 |
| O | 1 | 1.735 | 37.118 | 55.025 | 86.975 | 255 | 36.97 | 10.72 |
| O | 1 | 1.626 | 39.274 | 55.480 | 87.234 | 262 | 38.00 | 11.01 |
| O | 1 | 1.640 | 39.186 | 55.106 | 86.944 | 253 | 37.15 | 10.68 |
| O | 1 | 1.600 | 38.879 | 56.016 | 87.715 | 277 | 39.23 | 11.56 |
| O | 1 | 1.615 | 38.854 | 55.417 | 87.232 | 262 | 37.86 | 11.01 |
| O | 1 | 1.634 | 39.873 | 55.616 | 87.277 | 262 | 38.31 | 11.06 |
| O | 1 | 1.630 | 39.651 | 55.672 | 87.336 | 264 | 38.44 | 11.13 |
| O | 1 | 1.773 | 42.712 | 56.250 | 87.297 | 258 | 39.76 | 11.08 |
| O | 1 | 1.610 | 39.103 | 55.783 | 87.502 | 270 | 38.70 | 11.32 |
| O | 1 | 1.609 | 38.788 | 55.938 | 87.645 | 275 | 39.05 | 11.48 |
| O | 1 | 1.615 | 38.122 | 55.043 | 87.002 | 256 | 37.01 | 10.75 |
| O | 1 | 1.611 | 38.403 | 55.651 | 87.468 | 270 | 38.40 | 11.28 |
| O | 1 | 1.625 | 39.544 | 55.548 | 87.284 | 263 | 38.16 | 11.07 |
| O | 1 | 1.632 | 39.913 | 55.327 | 87.057 | 256 | 37.66 | 10.81 |
| Na | 1 | 2.308 | 16.452 | 41.404 | 78.892 | 49 | 4.23 | 1.08 |
| Cr | 1 | 1.615 | 39.257 | 56.388 | 87.848 | 908 | 12.85 | 3.76 |
| Cr | 1 | 1.625 | 38.580 | 55.775 | 87.424 | 868 | 12.41 | 3.60 |
| Cr | 1 | 1.616 | 39.434 | 56.732 | 88.046 | 925 | 13.10 | 3.83 |
| Cr | 1 | 1.611 | 39.889 | 56.850 | 88.123 | 933 | 13.19 | 3.86 |
| Cr | 1 | 1.615 | 39.803 | 56.631 | 87.955 | 916 | 13.03 | 3.79 |
| Cr | 1 | 1.600 | 39.201 | 56.468 | 87.893 | 912 | 12.91 | 3.77 |
| Cr | 1 | 1.610 | 38.835 | 56.405 | 87.896 | 914 | 12.87 | 3.77 |
| Cr | 1 | 1.609 | 38.623 | 56.207 | 87.761 | 901 | 12.72 | 3.72 |
| Cu | 1 | 1.951 | 11.302 | 40.231 | 78.295 | 75 | 0.87 | 0.22 |

### Ordering F1-8

The phonons are the learned potential's, from a supercell of 3476 atoms and a mesh of 8×8×6 wave vectors. Distances are those of its static structure, with no thermal expansion.

#### Near contacts

Each row is a set of contacts that symmetry makes equal, in the first shell of its two elements. Two elements are listed if their shortest distance is within 1.25 times the larger of their nearest-neighbour distances. A shell ends at the widest gap in their distances that begins within 1.35 times the shortest. σ² is in Å². The last column is the share of the two atoms' separate motion at 300 K that their moving together removes.

| Pair | Length (Å) | In the primitive cell | σ² at 20 K | σ² at 100 K | σ² at 200 K | σ² at 300 K | σ² at 450 K | σ² at 600 K | Correlation |
| --- | --- | --- | --- | --- | --- | --- | --- | --- | --- |
| Li–O | 1.979 | 1 | 0.0080 | 0.0084 | 0.0099 | 0.0122 | 0.0163 | 0.0208 | 52% |
| Li–O | 2.011 | 1 | 0.0090 | 0.0095 | 0.0115 | 0.0144 | 0.0194 | 0.0249 | 50% |
| Li–O | 2.016 | 1 | 0.0104 | 0.0108 | 0.0133 | 0.0170 | 0.0233 | 0.0301 | 60% |
| Li–O | 2.024 | 1 | 0.0105 | 0.0110 | 0.0135 | 0.0173 | 0.0238 | 0.0307 | 58% |
| Li–O | 2.024 | 1 | 0.0095 | 0.0099 | 0.0122 | 0.0154 | 0.0211 | 0.0271 | 48% |
| Li–O | 2.028 | 1 | 0.0108 | 0.0113 | 0.0140 | 0.0181 | 0.0250 | 0.0323 | 55% |
| Li–O | 2.029 | 1 | 0.0089 | 0.0093 | 0.0113 | 0.0141 | 0.0192 | 0.0245 | 44% |
| Li–O | 2.031 | 1 | 0.0094 | 0.0100 | 0.0123 | 0.0156 | 0.0213 | 0.0274 | 46% |
| Li–O | 2.035 | 1 | 0.0091 | 0.0098 | 0.0120 | 0.0153 | 0.0208 | 0.0267 | 46% |
| Li–O | 2.036 | 1 | 0.0099 | 0.0104 | 0.0129 | 0.0166 | 0.0228 | 0.0293 | 47% |
| Li–O | 2.037 | 1 | 0.0114 | 0.0125 | 0.0163 | 0.0215 | 0.0301 | 0.0391 | 50% |
| Li–O | 2.046 | 1 | 0.0099 | 0.0106 | 0.0132 | 0.0168 | 0.0232 | 0.0299 | 50% |
| Li–O | 2.056 | 1 | 0.0096 | 0.0101 | 0.0124 | 0.0157 | 0.0214 | 0.0275 | 43% |
| Li–O | 2.062 | 1 | 0.0125 | 0.0135 | 0.0179 | 0.0238 | 0.0335 | 0.0436 | 50% |
| Li–O | 2.062 | 1 | 0.0108 | 0.0116 | 0.0147 | 0.0192 | 0.0266 | 0.0345 | 47% |
| Li–O | 2.065 | 1 | 0.0101 | 0.0110 | 0.0138 | 0.0178 | 0.0246 | 0.0317 | 46% |
| Li–O | 2.070 | 1 | 0.0105 | 0.0115 | 0.0151 | 0.0197 | 0.0275 | 0.0357 | 40% |
| Li–O | 2.086 | 1 | 0.0112 | 0.0121 | 0.0158 | 0.0208 | 0.0290 | 0.0377 | 37% |
| Li–O | 2.097 | 1 | 0.0120 | 0.0131 | 0.0173 | 0.0230 | 0.0323 | 0.0420 | 42% |
| Li–O | 2.103 | 1 | 0.0117 | 0.0130 | 0.0172 | 0.0228 | 0.0321 | 0.0417 | 37% |
| Li–O | 2.132 | 1 | 0.0121 | 0.0134 | 0.0179 | 0.0238 | 0.0335 | 0.0436 | 33% |
| Li–O | 2.132 | 1 | 0.0109 | 0.0119 | 0.0155 | 0.0202 | 0.0282 | 0.0366 | 32% |
| Li–O | 2.135 | 1 | 0.0137 | 0.0156 | 0.0219 | 0.0298 | 0.0426 | 0.0557 | 30% |
| Li–O | 2.142 | 1 | 0.0113 | 0.0125 | 0.0165 | 0.0218 | 0.0305 | 0.0397 | 30% |
| Li–O | 2.143 | 1 | 0.0121 | 0.0144 | 0.0203 | 0.0276 | 0.0393 | 0.0514 | 24% |
| Li–O | 2.153 | 1 | 0.0126 | 0.0141 | 0.0191 | 0.0256 | 0.0363 | 0.0473 | 26% |
| Li–O | 2.157 | 1 | 0.0138 | 0.0160 | 0.0224 | 0.0305 | 0.0436 | 0.0570 | 27% |
| Li–O | 2.162 | 1 | 0.0168 | 0.0198 | 0.0295 | 0.0411 | 0.0595 | 0.0782 | 29% |
| Li–O | 2.175 | 1 | 0.0163 | 0.0212 | 0.0326 | 0.0456 | 0.0662 | 0.0873 | 13% |
| Li–O | 2.270 | 1 | 0.0255 | 0.0380 | 0.0651 | 0.0943 | 0.1391 | 0.1844 | 3% |
| Li–O | 2.322 | 1 | 0.0211 | 0.0301 | 0.0496 | 0.0712 | 0.1045 | 0.1383 | −10% |
| Li–O | 2.342 | 1 | 0.0180 | 0.0253 | 0.0405 | 0.0576 | 0.0842 | 0.1112 | −10% |
| Na–O | 2.265 | 1 | 0.0054 | 0.0059 | 0.0076 | 0.0099 | 0.0139 | 0.0179 | 67% |
| Na–O | 2.274 | 1 | 0.0053 | 0.0061 | 0.0085 | 0.0114 | 0.0160 | 0.0208 | 63% |
| Na–O | 2.326 | 1 | 0.0065 | 0.0073 | 0.0102 | 0.0138 | 0.0196 | 0.0256 | 66% |
| Na–O | 2.327 | 1 | 0.0064 | 0.0071 | 0.0098 | 0.0131 | 0.0186 | 0.0243 | 58% |
| Na–O | 2.438 | 1 | 0.0079 | 0.0094 | 0.0138 | 0.0190 | 0.0274 | 0.0360 | 43% |
| Na–O | 2.458 | 1 | 0.0078 | 0.0098 | 0.0148 | 0.0206 | 0.0298 | 0.0392 | 36% |
| Cr–O | 1.593 | 1 | 0.0014 | 0.0014 | 0.0014 | 0.0014 | 0.0015 | 0.0017 | 92% |
| Cr–O | 1.593 | 1 | 0.0014 | 0.0014 | 0.0014 | 0.0014 | 0.0015 | 0.0017 | 93% |
| Cr–O | 1.595 | 1 | 0.0014 | 0.0014 | 0.0014 | 0.0014 | 0.0015 | 0.0017 | 93% |
| Cr–O | 1.597 | 1 | 0.0014 | 0.0014 | 0.0014 | 0.0014 | 0.0015 | 0.0017 | 93% |
| Cr–O | 1.609 | 1 | 0.0014 | 0.0014 | 0.0014 | 0.0015 | 0.0016 | 0.0018 | 93% |
| Cr–O | 1.610 | 1 | 0.0014 | 0.0014 | 0.0015 | 0.0015 | 0.0016 | 0.0018 | 94% |
| Cr–O | 1.611 | 1 | 0.0014 | 0.0015 | 0.0015 | 0.0015 | 0.0016 | 0.0019 | 94% |
| Cr–O | 1.611 | 1 | 0.0014 | 0.0015 | 0.0015 | 0.0015 | 0.0017 | 0.0019 | 93% |
| Cr–O | 1.612 | 1 | 0.0014 | 0.0014 | 0.0015 | 0.0015 | 0.0016 | 0.0018 | 94% |
| Cr–O | 1.613 | 1 | 0.0014 | 0.0014 | 0.0014 | 0.0015 | 0.0016 | 0.0018 | 94% |
| Cr–O | 1.616 | 1 | 0.0015 | 0.0015 | 0.0015 | 0.0015 | 0.0017 | 0.0019 | 93% |
| Cr–O | 1.616 | 1 | 0.0015 | 0.0015 | 0.0015 | 0.0015 | 0.0016 | 0.0018 | 93% |
| Cr–O | 1.628 | 1 | 0.0015 | 0.0015 | 0.0015 | 0.0015 | 0.0017 | 0.0019 | 93% |
| Cr–O | 1.628 | 1 | 0.0015 | 0.0015 | 0.0015 | 0.0016 | 0.0017 | 0.0019 | 92% |
| Cr–O | 1.630 | 1 | 0.0015 | 0.0015 | 0.0015 | 0.0016 | 0.0017 | 0.0020 | 91% |
| Cr–O | 1.631 | 1 | 0.0015 | 0.0015 | 0.0015 | 0.0016 | 0.0017 | 0.0019 | 91% |
| Cr–O | 1.632 | 1 | 0.0015 | 0.0015 | 0.0015 | 0.0016 | 0.0018 | 0.0020 | 93% |
| Cr–O | 1.633 | 1 | 0.0015 | 0.0015 | 0.0015 | 0.0015 | 0.0017 | 0.0019 | 93% |
| Cr–O | 1.634 | 1 | 0.0015 | 0.0015 | 0.0015 | 0.0016 | 0.0017 | 0.0019 | 92% |
| Cr–O | 1.635 | 1 | 0.0015 | 0.0015 | 0.0015 | 0.0016 | 0.0017 | 0.0020 | 92% |
| Cr–O | 1.643 | 1 | 0.0016 | 0.0016 | 0.0016 | 0.0017 | 0.0018 | 0.0021 | 90% |
| Cr–O | 1.648 | 1 | 0.0016 | 0.0016 | 0.0016 | 0.0017 | 0.0018 | 0.0021 | 90% |
| Cr–O | 1.652 | 1 | 0.0016 | 0.0016 | 0.0017 | 0.0017 | 0.0019 | 0.0022 | 92% |
| Cr–O | 1.654 | 1 | 0.0016 | 0.0016 | 0.0017 | 0.0017 | 0.0019 | 0.0022 | 92% |
| Cr–O | 1.770 | 1 | 0.0020 | 0.0020 | 0.0021 | 0.0023 | 0.0027 | 0.0033 | 90% |
| Cr–O | 1.775 | 1 | 0.0020 | 0.0020 | 0.0021 | 0.0023 | 0.0027 | 0.0032 | 89% |
| Cr–O | 1.775 | 1 | 0.0020 | 0.0021 | 0.0022 | 0.0024 | 0.0028 | 0.0034 | 90% |
| Cr–O | 1.780 | 1 | 0.0021 | 0.0021 | 0.0023 | 0.0025 | 0.0030 | 0.0037 | 90% |
| Cr–O | 1.780 | 1 | 0.0020 | 0.0021 | 0.0022 | 0.0024 | 0.0028 | 0.0034 | 90% |
| Cr–O | 1.787 | 1 | 0.0021 | 0.0021 | 0.0022 | 0.0024 | 0.0029 | 0.0036 | 89% |
| Cr–O | 1.792 | 1 | 0.0021 | 0.0021 | 0.0023 | 0.0025 | 0.0030 | 0.0037 | 90% |
| Cr–O | 1.800 | 1 | 0.0021 | 0.0021 | 0.0022 | 0.0024 | 0.0029 | 0.0035 | 90% |
| Cu–O | 1.948 | 1 | 0.0038 | 0.0041 | 0.0054 | 0.0070 | 0.0097 | 0.0125 | 72% |
| Cu–O | 1.979 | 1 | 0.0037 | 0.0042 | 0.0055 | 0.0072 | 0.0101 | 0.0130 | 67% |
| Cu–O | 1.988 | 1 | 0.0045 | 0.0053 | 0.0074 | 0.0100 | 0.0141 | 0.0184 | 64% |
| Cu–O | 1.994 | 1 | 0.0041 | 0.0049 | 0.0068 | 0.0091 | 0.0129 | 0.0169 | 59% |

Where a shell is narrow, a measurement sees its thermal σ² and the static variance of its lengths added together. By kind, and split at any gap of over 0.2 Å, these are:

| Pair | Contacts in the primitive cell | Mean length (Å) | Static variance (Å²) | Thermal σ² at 20 K (Å²) | At 300 K | Range of lengths (Å) | Range of σ² at 300 K |
| --- | --- | --- | --- | --- | --- | --- | --- |
| Li–O | 32 | 2.099 | 0.0074 | 0.0122 | 0.0264 | 1.979 to 2.342 | 0.0122 to 0.0943 |
| Na–O | 6 | 2.348 | 0.0056 | 0.0065 | 0.0146 | 2.265 to 2.458 | 0.0099 to 0.0206 |
| Cr–O | 32 | 1.662 | 0.0051 | 0.0016 | 0.0018 | 1.593 to 1.800 | 0.0014 to 0.0025 |
| Cu–O | 4 | 1.977 | 0.0003 | 0.0040 | 0.0083 | 1.948 to 1.994 | 0.0070 to 0.0100 |

#### Pair distribution

Every pair within 13.5 Å adds a Gaussian of variance σ² at its distance. With ρᵢⱼ(r) the pairs of two elements per Å and per atom, each counted from both of its atoms, ρ the atoms per Å³ and w an element's weight, G(r) = Σ wᵢ·wⱼ·ρᵢⱼ(r)/(⟨w⟩²·r) − 4πr·ρ. Here ρ = 1/12.571. For X-rays w is taken as the atomic number, and for neutrons it is the natural element's scattering length in pymatgen's table. That length is negative for Li, whose pairs with the other elements give negative peaks. At 300 K, in 1/Å²:

| r (Å) | X-rays | neutrons |
| --- | --- | --- |
| 1.20 | −1.20 | −1.20 |
| 1.30 | −1.30 | −1.30 |
| 1.40 | −1.40 | −1.40 |
| 1.50 | −1.32 | −1.38 |
| 1.60 | 7.72 | 4.66 |
| 1.70 | 0.97 | 0.04 |
| 1.80 | 0.93 | −0.16 |
| 1.90 | −0.93 | −1.68 |
| 2.00 | −0.88 | −2.05 |
| 2.10 | −1.38 | −2.61 |
| 2.20 | −1.72 | −2.52 |
| 2.30 | −1.88 | −2.22 |
| 2.40 | −2.07 | −2.18 |
| 2.50 | −2.08 | −1.68 |
| 2.60 | −1.11 | 1.80 |
| 2.70 | −0.31 | 4.64 |
| 2.80 | −0.73 | 3.37 |
| 2.90 | −1.12 | 1.85 |
| 3.00 | −0.94 | 1.18 |
| 3.10 | −0.03 | 0.95 |
| 3.20 | 1.41 | 0.63 |
| 3.30 | 1.61 | 0.08 |
| 3.40 | 0.62 | −0.48 |
| 3.50 | 0.35 | −0.66 |
| 3.60 | 0.38 | −0.64 |
| 3.70 | 0.44 | −0.50 |
| 3.80 | 0.64 | −0.28 |
| 3.90 | 0.59 | −0.24 |
| 4.00 | 0.29 | −0.44 |
| 4.10 | 0.32 | −0.68 |
| 4.20 | 0.90 | −0.73 |
| 4.30 | 1.59 | −0.61 |
| 4.40 | 1.52 | −0.68 |
| 4.50 | 0.55 | −1.02 |
| 4.60 | −0.27 | −1.14 |
| 4.70 | −0.75 | −0.97 |
| 4.80 | −1.10 | −0.52 |
| 4.90 | −1.15 | 0.18 |
| 5.00 | −0.70 | 1.05 |
| 5.10 | 0.00 | 1.89 |
| 5.20 | 0.37 | 2.35 |
| 5.30 | 0.15 | 2.17 |
| 5.40 | −0.37 | 1.48 |
| 5.50 | −0.80 | 0.70 |
| 5.60 | −1.01 | 0.20 |
| 5.70 | −0.99 | −0.11 |
| 5.80 | −0.74 | −0.45 |
| 5.90 | −0.46 | −0.84 |
| 6.00 | −0.46 | −1.19 |
| 6.10 | −0.46 | −1.32 |
| 6.20 | 0.04 | −1.13 |
| 6.30 | 0.69 | −0.71 |
| 6.40 | 0.94 | −0.31 |
| 6.50 | 0.81 | −0.07 |
| 6.60 | 0.62 | 0.03 |
| 6.70 | 0.52 | 0.05 |
| 6.80 | 0.40 | −0.11 |
| 6.90 | 0.08 | −0.41 |
| 7.00 | −0.25 | −0.63 |
| 7.10 | −0.31 | −0.59 |
| 7.20 | −0.15 | −0.32 |
| 7.30 | 0.05 | −0.01 |
| 7.40 | 0.27 | 0.19 |
| 7.50 | 0.43 | 0.35 |
| 7.60 | 0.38 | 0.63 |
| 7.70 | 0.21 | 1.06 |
| 7.80 | 0.17 | 1.47 |
| 7.90 | 0.35 | 1.63 |
| 8.00 | 0.50 | 1.36 |

#### Kinetic energies and isotopes

An atom's kinetic energy K is half of its share of every mode's energy, and its mean force constant is its mass times its mean square angular frequency. K exceeds the classical 3kT/2 by an amount that, when hot, goes as the force constant over the mass, so among one element's sites the stiffest draws the heavy isotopes most. Modes too soft to count elsewhere are given their classical energy here. For a nominal isotope one unit heavier than the element's mean mass m, whether or not it has one, ln β = (K/kT − 3/2)/(m + 1), to first order in the mass. For the first site below at 300 K that is (44.996/25.852 − 1.5)/(6.94 + 1) = 30.29×10⁻³. Between two phases at equilibrium the difference of their 1000 ln β is the vibrational part of the fractionation, per thousand. In the heaviest elements the nucleus's size matters more.

| Element | Atoms | Nearest neighbour (Å) | K at 20 K (meV) | K at 300 K | K at 600 K | Force constant (N/m) | 1000 ln β at 300 K | At 600 K |
| --- | --- | --- | --- | --- | --- | --- | --- | --- |
| Li | 1 | 2.011 | 25.311 | 44.996 | 80.787 | 36 | 30.29 | 7.87 |
| Li | 1 | 2.029 | 27.821 | 45.553 | 81.061 | 39 | 33.01 | 8.54 |
| Li | 1 | 1.979 | 27.997 | 45.867 | 81.241 | 41 | 34.54 | 8.98 |
| Li | 1 | 2.016 | 23.967 | 44.048 | 80.276 | 30 | 25.68 | 6.62 |
| Li | 1 | 2.024 | 29.511 | 46.245 | 81.419 | 43 | 36.38 | 9.41 |
| Li | 1 | 2.028 | 25.428 | 44.499 | 80.506 | 33 | 27.87 | 7.19 |
| O | 1 | 1.770 | 40.769 | 55.465 | 86.933 | 249 | 37.97 | 10.67 |
| O | 1 | 1.593 | 39.461 | 56.359 | 87.938 | 284 | 40.01 | 11.81 |
| O | 1 | 1.595 | 39.114 | 56.078 | 87.756 | 278 | 39.37 | 11.61 |
| O | 1 | 1.632 | 39.126 | 55.272 | 87.077 | 257 | 37.53 | 10.83 |
| O | 1 | 1.634 | 39.388 | 55.380 | 87.143 | 259 | 37.78 | 10.91 |
| O | 1 | 1.628 | 39.205 | 55.610 | 87.321 | 264 | 38.30 | 11.11 |
| O | 1 | 1.628 | 38.946 | 55.407 | 87.208 | 261 | 37.84 | 10.98 |
| O | 1 | 1.775 | 41.312 | 55.537 | 86.902 | 248 | 38.14 | 10.63 |
| O | 1 | 1.613 | 38.167 | 55.528 | 87.372 | 267 | 38.12 | 11.17 |
| O | 1 | 1.610 | 39.149 | 55.894 | 87.573 | 272 | 38.95 | 11.40 |
| O | 1 | 1.609 | 38.788 | 56.054 | 87.729 | 277 | 39.31 | 11.58 |
| O | 1 | 1.612 | 38.762 | 55.604 | 87.393 | 267 | 38.29 | 11.19 |
| O | 1 | 1.631 | 39.900 | 55.560 | 87.253 | 262 | 38.19 | 11.03 |
| O | 1 | 1.648 | 40.197 | 55.231 | 86.923 | 251 | 37.44 | 10.66 |
| O | 1 | 1.780 | 40.441 | 55.054 | 86.636 | 241 | 37.04 | 10.33 |
| O | 1 | 1.654 | 39.274 | 54.528 | 86.459 | 238 | 35.84 | 10.13 |
| O | 1 | 1.652 | 39.357 | 54.575 | 86.469 | 238 | 35.95 | 10.14 |
| O | 1 | 1.597 | 38.682 | 55.968 | 87.705 | 277 | 39.12 | 11.55 |
| O | 1 | 1.593 | 39.095 | 56.244 | 87.889 | 283 | 39.74 | 11.76 |
| O | 1 | 1.635 | 38.483 | 55.088 | 86.989 | 255 | 37.11 | 10.73 |
| O | 1 | 1.633 | 38.915 | 55.316 | 87.121 | 258 | 37.63 | 10.88 |
| O | 1 | 1.780 | 40.765 | 55.202 | 86.717 | 243 | 37.37 | 10.42 |
| O | 1 | 1.611 | 39.279 | 55.877 | 87.550 | 272 | 38.91 | 11.37 |
| O | 1 | 1.616 | 38.860 | 55.720 | 87.459 | 269 | 38.55 | 11.27 |
| O | 1 | 1.616 | 39.955 | 55.903 | 87.518 | 270 | 38.97 | 11.33 |
| O | 1 | 1.611 | 38.247 | 55.751 | 87.526 | 272 | 38.62 | 11.34 |
| O | 1 | 1.643 | 39.987 | 55.092 | 86.845 | 249 | 37.12 | 10.57 |
| O | 1 | 1.630 | 38.990 | 55.074 | 86.972 | 254 | 37.08 | 10.71 |
| Na | 1 | 2.265 | 18.237 | 41.968 | 79.183 | 60 | 5.14 | 1.31 |
| Cr | 1 | 1.593 | 39.272 | 56.318 | 87.794 | 903 | 12.80 | 3.74 |
| Cr | 1 | 1.595 | 39.067 | 56.301 | 87.788 | 902 | 12.79 | 3.73 |
| Cr | 1 | 1.612 | 38.645 | 56.384 | 87.885 | 913 | 12.85 | 3.77 |
| Cr | 1 | 1.609 | 39.018 | 56.496 | 87.943 | 918 | 12.93 | 3.79 |
| Cr | 1 | 1.593 | 38.646 | 55.986 | 87.603 | 886 | 12.56 | 3.67 |
| Cr | 1 | 1.597 | 38.444 | 55.815 | 87.489 | 875 | 12.43 | 3.63 |
| Cr | 1 | 1.611 | 39.039 | 56.467 | 87.915 | 915 | 12.91 | 3.78 |
| Cr | 1 | 1.616 | 39.401 | 56.656 | 88.025 | 925 | 13.05 | 3.82 |
| Cu | 1 | 1.948 | 12.825 | 40.783 | 78.584 | 104 | 1.20 | 0.31 |

### Ordering F1-1

The phonons are the learned potential's, from a supercell of 3476 atoms and a mesh of 8×8×6 wave vectors. Distances are those of its static structure, with no thermal expansion.

#### Near contacts

Each row is a set of contacts that symmetry makes equal, in the first shell of its two elements. Two elements are listed if their shortest distance is within 1.25 times the larger of their nearest-neighbour distances. A shell ends at the widest gap in their distances that begins within 1.35 times the shortest. σ² is in Å². The last column is the share of the two atoms' separate motion at 300 K that their moving together removes.

| Pair | Length (Å) | In the primitive cell | σ² at 20 K | σ² at 100 K | σ² at 200 K | σ² at 300 K | σ² at 450 K | σ² at 600 K | Correlation |
| --- | --- | --- | --- | --- | --- | --- | --- | --- | --- |
| Li–O | 1.978 | 1 | 0.0079 | 0.0083 | 0.0098 | 0.0121 | 0.0161 | 0.0205 | 55% |
| Li–O | 1.991 | 1 | 0.0097 | 0.0100 | 0.0120 | 0.0150 | 0.0205 | 0.0262 | 66% |
| Li–O | 2.001 | 1 | 0.0097 | 0.0100 | 0.0120 | 0.0151 | 0.0205 | 0.0263 | 60% |
| Li–O | 2.003 | 1 | 0.0088 | 0.0094 | 0.0113 | 0.0141 | 0.0191 | 0.0245 | 51% |
| Li–O | 2.015 | 1 | 0.0088 | 0.0093 | 0.0113 | 0.0141 | 0.0191 | 0.0244 | 52% |
| Li–O | 2.019 | 1 | 0.0093 | 0.0098 | 0.0120 | 0.0152 | 0.0207 | 0.0266 | 47% |
| Li–O | 2.021 | 1 | 0.0091 | 0.0097 | 0.0118 | 0.0148 | 0.0202 | 0.0259 | 51% |
| Li–O | 2.038 | 1 | 0.0111 | 0.0117 | 0.0147 | 0.0190 | 0.0264 | 0.0342 | 55% |
| Li–O | 2.049 | 1 | 0.0099 | 0.0109 | 0.0139 | 0.0181 | 0.0251 | 0.0324 | 42% |
| Li–O | 2.055 | 1 | 0.0097 | 0.0104 | 0.0129 | 0.0166 | 0.0228 | 0.0293 | 42% |
| Li–O | 2.056 | 1 | 0.0101 | 0.0113 | 0.0147 | 0.0192 | 0.0268 | 0.0347 | 43% |
| Li–O | 2.058 | 1 | 0.0105 | 0.0112 | 0.0142 | 0.0184 | 0.0256 | 0.0331 | 41% |
| Li–O | 2.061 | 1 | 0.0107 | 0.0116 | 0.0147 | 0.0191 | 0.0266 | 0.0344 | 53% |
| Li–O | 2.064 | 1 | 0.0130 | 0.0147 | 0.0203 | 0.0273 | 0.0388 | 0.0507 | 45% |
| Li–O | 2.065 | 1 | 0.0130 | 0.0144 | 0.0195 | 0.0262 | 0.0371 | 0.0484 | 55% |
| Li–O | 2.066 | 1 | 0.0104 | 0.0112 | 0.0143 | 0.0187 | 0.0259 | 0.0335 | 41% |
| Li–O | 2.078 | 1 | 0.0106 | 0.0114 | 0.0144 | 0.0186 | 0.0258 | 0.0334 | 42% |
| Li–O | 2.078 | 1 | 0.0105 | 0.0116 | 0.0151 | 0.0197 | 0.0274 | 0.0355 | 42% |
| Li–O | 2.082 | 1 | 0.0109 | 0.0118 | 0.0151 | 0.0197 | 0.0274 | 0.0355 | 42% |
| Li–O | 2.083 | 1 | 0.0108 | 0.0118 | 0.0153 | 0.0199 | 0.0278 | 0.0360 | 38% |
| Li–O | 2.094 | 1 | 0.0106 | 0.0114 | 0.0145 | 0.0187 | 0.0259 | 0.0336 | 38% |
| Li–O | 2.108 | 1 | 0.0105 | 0.0114 | 0.0147 | 0.0190 | 0.0264 | 0.0342 | 36% |
| Li–O | 2.120 | 1 | 0.0115 | 0.0129 | 0.0171 | 0.0227 | 0.0319 | 0.0415 | 38% |
| Li–O | 2.122 | 1 | 0.0116 | 0.0127 | 0.0167 | 0.0221 | 0.0310 | 0.0403 | 32% |
| Li–O | 2.124 | 1 | 0.0143 | 0.0160 | 0.0224 | 0.0305 | 0.0436 | 0.0571 | 35% |
| Li–O | 2.133 | 1 | 0.0141 | 0.0161 | 0.0227 | 0.0310 | 0.0444 | 0.0581 | 30% |
| Li–O | 2.156 | 1 | 0.0117 | 0.0129 | 0.0172 | 0.0228 | 0.0320 | 0.0416 | 29% |
| Li–O | 2.158 | 1 | 0.0170 | 0.0199 | 0.0296 | 0.0411 | 0.0595 | 0.0782 | 40% |
| Li–O | 2.197 | 1 | 0.0150 | 0.0177 | 0.0257 | 0.0354 | 0.0509 | 0.0668 | 20% |
| Li–O | 2.237 | 1 | 0.0170 | 0.0227 | 0.0353 | 0.0497 | 0.0723 | 0.0954 | 5% |
| Li–O | 2.240 | 1 | 0.0166 | 0.0210 | 0.0320 | 0.0448 | 0.0650 | 0.0855 | 9% |
| Na–O | 2.249 | 1 | 0.0052 | 0.0056 | 0.0072 | 0.0093 | 0.0129 | 0.0167 | 68% |
| Na–O | 2.284 | 1 | 0.0053 | 0.0060 | 0.0082 | 0.0109 | 0.0153 | 0.0199 | 60% |
| Na–O | 2.331 | 1 | 0.0064 | 0.0072 | 0.0098 | 0.0132 | 0.0187 | 0.0244 | 58% |
| Na–O | 2.373 | 1 | 0.0074 | 0.0087 | 0.0128 | 0.0177 | 0.0255 | 0.0335 | 57% |
| Na–O | 2.426 | 1 | 0.0078 | 0.0092 | 0.0135 | 0.0185 | 0.0267 | 0.0350 | 46% |
| Na–O | 2.433 | 1 | 0.0075 | 0.0093 | 0.0139 | 0.0193 | 0.0279 | 0.0366 | 41% |
| Cr–O | 1.594 | 1 | 0.0014 | 0.0014 | 0.0014 | 0.0014 | 0.0015 | 0.0017 | 93% |
| Cr–O | 1.595 | 1 | 0.0014 | 0.0014 | 0.0014 | 0.0014 | 0.0015 | 0.0017 | 94% |
| Cr–O | 1.595 | 1 | 0.0014 | 0.0014 | 0.0014 | 0.0014 | 0.0015 | 0.0017 | 93% |
| Cr–O | 1.596 | 1 | 0.0014 | 0.0014 | 0.0014 | 0.0014 | 0.0015 | 0.0017 | 93% |
| Cr–O | 1.604 | 1 | 0.0014 | 0.0014 | 0.0014 | 0.0014 | 0.0015 | 0.0017 | 94% |
| Cr–O | 1.607 | 1 | 0.0014 | 0.0014 | 0.0015 | 0.0015 | 0.0016 | 0.0018 | 94% |
| Cr–O | 1.609 | 1 | 0.0014 | 0.0014 | 0.0014 | 0.0015 | 0.0016 | 0.0018 | 93% |
| Cr–O | 1.611 | 1 | 0.0014 | 0.0014 | 0.0015 | 0.0015 | 0.0016 | 0.0018 | 94% |
| Cr–O | 1.612 | 1 | 0.0014 | 0.0014 | 0.0015 | 0.0015 | 0.0016 | 0.0018 | 94% |
| Cr–O | 1.618 | 1 | 0.0015 | 0.0015 | 0.0015 | 0.0015 | 0.0016 | 0.0018 | 94% |
| Cr–O | 1.619 | 1 | 0.0014 | 0.0015 | 0.0015 | 0.0015 | 0.0016 | 0.0018 | 93% |
| Cr–O | 1.619 | 1 | 0.0015 | 0.0015 | 0.0015 | 0.0015 | 0.0016 | 0.0018 | 93% |
| Cr–O | 1.624 | 1 | 0.0015 | 0.0015 | 0.0015 | 0.0015 | 0.0016 | 0.0019 | 93% |
| Cr–O | 1.626 | 1 | 0.0015 | 0.0015 | 0.0015 | 0.0015 | 0.0017 | 0.0019 | 91% |
| Cr–O | 1.627 | 1 | 0.0015 | 0.0015 | 0.0015 | 0.0015 | 0.0017 | 0.0019 | 93% |
| Cr–O | 1.627 | 1 | 0.0015 | 0.0015 | 0.0015 | 0.0016 | 0.0018 | 0.0020 | 93% |
| Cr–O | 1.628 | 1 | 0.0015 | 0.0015 | 0.0015 | 0.0016 | 0.0017 | 0.0020 | 91% |
| Cr–O | 1.630 | 1 | 0.0015 | 0.0015 | 0.0015 | 0.0016 | 0.0017 | 0.0019 | 92% |
| Cr–O | 1.632 | 1 | 0.0015 | 0.0015 | 0.0015 | 0.0015 | 0.0017 | 0.0019 | 93% |
| Cr–O | 1.634 | 1 | 0.0015 | 0.0015 | 0.0015 | 0.0016 | 0.0017 | 0.0019 | 92% |
| Cr–O | 1.650 | 1 | 0.0016 | 0.0016 | 0.0016 | 0.0017 | 0.0019 | 0.0021 | 91% |
| Cr–O | 1.651 | 1 | 0.0016 | 0.0016 | 0.0016 | 0.0017 | 0.0019 | 0.0021 | 90% |
| Cr–O | 1.660 | 1 | 0.0016 | 0.0016 | 0.0017 | 0.0017 | 0.0019 | 0.0022 | 92% |
| Cr–O | 1.664 | 1 | 0.0018 | 0.0018 | 0.0019 | 0.0021 | 0.0024 | 0.0028 | 90% |
| Cr–O | 1.760 | 1 | 0.0020 | 0.0020 | 0.0021 | 0.0023 | 0.0028 | 0.0033 | 91% |
| Cr–O | 1.772 | 1 | 0.0020 | 0.0021 | 0.0022 | 0.0024 | 0.0029 | 0.0035 | 91% |
| Cr–O | 1.779 | 1 | 0.0021 | 0.0021 | 0.0023 | 0.0025 | 0.0031 | 0.0037 | 89% |
| Cr–O | 1.783 | 1 | 0.0020 | 0.0021 | 0.0021 | 0.0024 | 0.0028 | 0.0034 | 91% |
| Cr–O | 1.784 | 1 | 0.0020 | 0.0020 | 0.0021 | 0.0023 | 0.0028 | 0.0034 | 89% |
| Cr–O | 1.786 | 1 | 0.0021 | 0.0021 | 0.0022 | 0.0024 | 0.0029 | 0.0035 | 89% |
| Cr–O | 1.791 | 1 | 0.0022 | 0.0022 | 0.0024 | 0.0027 | 0.0033 | 0.0040 | 87% |
| Cr–O | 1.798 | 1 | 0.0021 | 0.0021 | 0.0022 | 0.0024 | 0.0029 | 0.0035 | 91% |
| Cu–O | 1.961 | 1 | 0.0037 | 0.0041 | 0.0054 | 0.0070 | 0.0097 | 0.0125 | 67% |
| Cu–O | 1.965 | 1 | 0.0041 | 0.0046 | 0.0062 | 0.0082 | 0.0115 | 0.0149 | 67% |
| Cu–O | 1.976 | 1 | 0.0050 | 0.0061 | 0.0089 | 0.0121 | 0.0174 | 0.0228 | 56% |
| Cu–O | 2.013 | 1 | 0.0041 | 0.0048 | 0.0067 | 0.0089 | 0.0126 | 0.0165 | 62% |

Where a shell is narrow, a measurement sees its thermal σ² and the static variance of its lengths added together. By kind, and split at any gap of over 0.2 Å, these are:

| Pair | Contacts in the primitive cell | Mean length (Å) | Static variance (Å²) | Thermal σ² at 20 K (Å²) | At 300 K | Range of lengths (Å) | Range of σ² at 300 K |
| --- | --- | --- | --- | --- | --- | --- | --- |
| Li–O | 31 | 2.082 | 0.0043 | 0.0114 | 0.0225 | 1.978 to 2.240 | 0.0121 to 0.0497 |
| Na–O | 6 | 2.349 | 0.0047 | 0.0066 | 0.0148 | 2.249 to 2.433 | 0.0093 to 0.0193 |
| Cr–O | 32 | 1.662 | 0.0051 | 0.0016 | 0.0018 | 1.594 to 1.798 | 0.0014 to 0.0027 |
| Cu–O | 4 | 1.979 | 0.0004 | 0.0042 | 0.0091 | 1.961 to 2.013 | 0.0070 to 0.0121 |

#### Pair distribution

Every pair within 13.5 Å adds a Gaussian of variance σ² at its distance. With ρᵢⱼ(r) the pairs of two elements per Å and per atom, each counted from both of its atoms, ρ the atoms per Å³ and w an element's weight, G(r) = Σ wᵢ·wⱼ·ρᵢⱼ(r)/(⟨w⟩²·r) − 4πr·ρ. Here ρ = 1/12.578. For X-rays w is taken as the atomic number, and for neutrons it is the natural element's scattering length in pymatgen's table. That length is negative for Li, whose pairs with the other elements give negative peaks. At 300 K, in 1/Å²:

| r (Å) | X-rays | neutrons |
| --- | --- | --- |
| 1.20 | −1.20 | −1.20 |
| 1.30 | −1.30 | −1.30 |
| 1.40 | −1.40 | −1.40 |
| 1.50 | −1.32 | −1.38 |
| 1.60 | 7.71 | 4.66 |
| 1.70 | 1.08 | 0.12 |
| 1.80 | 0.90 | −0.18 |
| 1.90 | −0.94 | −1.72 |
| 2.00 | −0.91 | −2.11 |
| 2.10 | −1.38 | −2.62 |
| 2.20 | −1.73 | −2.53 |
| 2.30 | −1.90 | −2.23 |
| 2.40 | −2.09 | −2.17 |
| 2.50 | −2.09 | −1.69 |
| 2.60 | −1.12 | 1.76 |
| 2.70 | −0.28 | 4.70 |
| 2.80 | −0.70 | 3.42 |
| 2.90 | −1.07 | 1.87 |
| 3.00 | −0.81 | 1.20 |
| 3.10 | 0.11 | 0.95 |
| 3.20 | 1.35 | 0.59 |
| 3.30 | 1.33 | 0.00 |
| 3.40 | 0.47 | −0.52 |
| 3.50 | 0.23 | −0.72 |
| 3.60 | 0.27 | −0.70 |
| 3.70 | 0.43 | −0.51 |
| 3.80 | 0.69 | −0.26 |
| 3.90 | 0.67 | −0.22 |
| 4.00 | 0.40 | −0.44 |
| 4.10 | 0.46 | −0.65 |
| 4.20 | 1.03 | −0.65 |
| 4.30 | 1.68 | −0.50 |
| 4.40 | 1.57 | −0.63 |
| 4.50 | 0.52 | −1.07 |
| 4.60 | −0.38 | −1.25 |
| 4.70 | −0.90 | −1.10 |
| 4.80 | −1.23 | −0.63 |
| 4.90 | −1.24 | 0.15 |
| 5.00 | −0.72 | 1.12 |
| 5.10 | 0.06 | 2.03 |
| 5.20 | 0.48 | 2.51 |
| 5.30 | 0.28 | 2.31 |
| 5.40 | −0.24 | 1.57 |
| 5.50 | −0.74 | 0.74 |
| 5.60 | −1.03 | 0.21 |
| 5.70 | −1.01 | −0.08 |
| 5.80 | −0.74 | −0.41 |
| 5.90 | −0.42 | −0.82 |
| 6.00 | −0.38 | −1.18 |
| 6.10 | −0.42 | −1.34 |
| 6.20 | −0.10 | −1.19 |
| 6.30 | 0.46 | −0.81 |
| 6.40 | 0.83 | −0.42 |
| 6.50 | 0.77 | −0.17 |
| 6.60 | 0.59 | −0.05 |
| 6.70 | 0.57 | 0.00 |
| 6.80 | 0.50 | −0.11 |
| 6.90 | 0.17 | −0.38 |
| 7.00 | −0.15 | −0.56 |
| 7.10 | −0.20 | −0.49 |
| 7.20 | −0.07 | −0.20 |
| 7.30 | 0.10 | 0.07 |
| 7.40 | 0.24 | 0.19 |
| 7.50 | 0.29 | 0.31 |
| 7.60 | 0.21 | 0.61 |
| 7.70 | 0.14 | 1.09 |
| 7.80 | 0.24 | 1.54 |
| 7.90 | 0.47 | 1.68 |
| 8.00 | 0.55 | 1.35 |

#### Kinetic energies and isotopes

An atom's kinetic energy K is half of its share of every mode's energy, and its mean force constant is its mass times its mean square angular frequency. K exceeds the classical 3kT/2 by an amount that, when hot, goes as the force constant over the mass, so among one element's sites the stiffest draws the heavy isotopes most. Modes too soft to count elsewhere are given their classical energy here. For a nominal isotope one unit heavier than the element's mean mass m, whether or not it has one, ln β = (K/kT − 3/2)/(m + 1), to first order in the mass. For the first site below at 300 K that is (45.876/25.852 − 1.5)/(6.94 + 1) = 34.58×10⁻³. Between two phases at equilibrium the difference of their 1000 ln β is the vibrational part of the fractionation, per thousand. In the heaviest elements the nucleus's size matters more.

| Element | Atoms | Nearest neighbour (Å) | K at 20 K (meV) | K at 300 K | K at 600 K | Force constant (N/m) | 1000 ln β at 300 K | At 600 K |
| --- | --- | --- | --- | --- | --- | --- | --- | --- |
| Li | 1 | 2.019 | 28.713 | 45.876 | 81.225 | 41 | 34.58 | 8.94 |
| Li | 1 | 2.001 | 26.464 | 45.011 | 80.778 | 36 | 30.37 | 7.85 |
| Li | 1 | 2.055 | 28.216 | 45.655 | 81.109 | 40 | 33.50 | 8.66 |
| Li | 1 | 2.003 | 25.780 | 45.036 | 80.808 | 36 | 30.49 | 7.92 |
| Li | 1 | 1.978 | 28.444 | 46.156 | 81.399 | 43 | 35.94 | 9.36 |
| Li | 1 | 2.038 | 25.252 | 44.522 | 80.520 | 33 | 27.98 | 7.22 |
| O | 1 | 1.779 | 41.139 | 55.286 | 86.745 | 243 | 37.56 | 10.45 |
| O | 1 | 1.594 | 38.892 | 56.054 | 87.761 | 279 | 39.31 | 11.61 |
| O | 1 | 1.596 | 38.648 | 55.971 | 87.718 | 278 | 39.12 | 11.56 |
| O | 1 | 1.664 | 37.841 | 53.447 | 85.768 | 218 | 33.38 | 9.34 |
| O | 1 | 1.660 | 39.473 | 54.625 | 86.506 | 239 | 36.06 | 10.18 |
| O | 1 | 1.634 | 39.132 | 55.424 | 87.188 | 260 | 37.88 | 10.96 |
| O | 1 | 1.627 | 39.247 | 55.677 | 87.361 | 265 | 38.46 | 11.16 |
| O | 1 | 1.760 | 40.517 | 55.237 | 86.781 | 245 | 37.45 | 10.50 |
| O | 1 | 1.609 | 38.425 | 55.839 | 87.582 | 273 | 38.82 | 11.41 |
| O | 1 | 1.607 | 39.423 | 55.929 | 87.591 | 273 | 39.03 | 11.42 |
| O | 1 | 1.619 | 39.452 | 55.973 | 87.606 | 273 | 39.13 | 11.43 |
| O | 1 | 1.618 | 40.013 | 55.961 | 87.548 | 271 | 39.10 | 11.37 |
| O | 1 | 1.651 | 40.075 | 55.079 | 86.812 | 248 | 37.09 | 10.53 |
| O | 1 | 1.628 | 38.924 | 55.064 | 86.978 | 255 | 37.06 | 10.72 |
| O | 1 | 1.783 | 41.124 | 55.450 | 86.873 | 247 | 37.94 | 10.60 |
| O | 1 | 1.624 | 39.388 | 55.647 | 87.355 | 265 | 38.39 | 11.15 |
| O | 1 | 1.627 | 39.508 | 55.623 | 87.310 | 264 | 38.33 | 11.10 |
| O | 1 | 1.595 | 39.203 | 56.212 | 87.843 | 281 | 39.67 | 11.70 |
| O | 1 | 1.595 | 39.154 | 56.151 | 87.801 | 280 | 39.53 | 11.66 |
| O | 1 | 1.632 | 39.047 | 55.372 | 87.158 | 259 | 37.76 | 10.92 |
| O | 1 | 1.630 | 38.627 | 55.206 | 87.078 | 258 | 37.38 | 10.83 |
| O | 1 | 1.772 | 40.756 | 55.462 | 86.890 | 248 | 37.97 | 10.62 |
| O | 1 | 1.612 | 38.731 | 55.664 | 87.432 | 268 | 38.42 | 11.24 |
| O | 1 | 1.619 | 37.644 | 55.174 | 87.141 | 260 | 37.31 | 10.91 |
| O | 1 | 1.611 | 39.156 | 55.779 | 87.496 | 270 | 38.69 | 11.31 |
| O | 1 | 1.604 | 39.284 | 56.371 | 87.936 | 283 | 40.03 | 11.81 |
| O | 1 | 1.626 | 39.954 | 55.662 | 87.334 | 264 | 38.42 | 11.13 |
| O | 1 | 1.650 | 39.583 | 54.919 | 86.745 | 246 | 36.73 | 10.45 |
| Na | 1 | 2.249 | 18.059 | 41.948 | 79.174 | 59 | 5.11 | 1.30 |
| Cr | 1 | 1.594 | 38.572 | 55.970 | 87.595 | 885 | 12.55 | 3.66 |
| Cr | 1 | 1.596 | 38.056 | 55.488 | 87.288 | 857 | 12.20 | 3.55 |
| Cr | 1 | 1.609 | 39.448 | 56.708 | 88.057 | 928 | 13.09 | 3.83 |
| Cr | 1 | 1.607 | 39.165 | 56.524 | 87.953 | 918 | 12.95 | 3.79 |
| Cr | 1 | 1.595 | 39.024 | 56.232 | 87.748 | 899 | 12.74 | 3.72 |
| Cr | 1 | 1.595 | 39.163 | 56.404 | 87.855 | 909 | 12.87 | 3.76 |
| Cr | 1 | 1.604 | 38.914 | 56.521 | 87.970 | 921 | 12.95 | 3.80 |
| Cr | 1 | 1.611 | 38.786 | 56.397 | 87.881 | 912 | 12.86 | 3.77 |
| Cu | 1 | 1.961 | 12.890 | 40.807 | 78.597 | 106 | 1.22 | 0.31 |

### Limits

As a test, six supercells were drawn from the harmonic phonons' own distribution of displacements, with zero-point motion. This is the rms force that the harmonic constants miss in them, as a share of the whole, at the first of 100, 300 and 600 K where it passes 40%. The test's supercell is smaller than the phonons', and has harmonic constants of its own. A large share need not shift an element's mean frequency much.

| T (K) | All atoms of ordering F1-25 | Li | Cr | O | Cu | Na |
| --- | --- | --- | --- | --- | --- | --- |
| 100 | 19% | 41% | 17% | 19% | 32% | 31% |
| 600 | 44% | 72% | 32% | 49% | 57% | 58% |

| T (K) | All atoms of ordering F1-40 | Na | Cu | Cr | O | Li |
| --- | --- | --- | --- | --- | --- | --- |
| 100 | 20% | 27% | 44% | 18% | 21% | 49% |
| 600 | 71% | 63% | 81% | 35% | 74% | 96% |

| T (K) | All atoms of ordering F1-8 | Li | O | Na | Cr | Cu |
| --- | --- | --- | --- | --- | --- | --- |
| 300 | 31% | 59% | 33% | 49% | 24% | 71% |
| 600 | 74% | 80% | 75% | 51% | 35% | 99% |

| T (K) | All atoms of ordering F1-1 | Li | O | Na | Cr | Cu |
| --- | --- | --- | --- | --- | --- | --- |
| 100 | 20% | 34% | 21% | 27% | 19% | 44% |
| 600 | 51% | 83% | 54% | 58% | 34% | 84% |

The motion is harmonic, so the peaks are symmetric. These values have no error bar of their own. For these phonons DFT's structure of ordering F1-25 was relaxed afresh in the learned potential, which changed it by 2.1% in volume and up to 0.35 Å in an atom's place. The phonons are those of the result, which can differ from the search's structure too. For these phonons DFT's structure of ordering F1-40 was relaxed afresh in the learned potential, which changed it by 2.5% in volume and up to 0.30 Å in an atom's place. The phonons are those of the result, which can differ from the search's structure too. With the force constants interpolated between the supercell's own wave vectors, ordering F1-40 has imaginary modes down to 0.15i THz, which are left out of any sum that meets them. At q = (−1/18, −1/6, −1/18) in the conventional cell's reciprocal axes, interpolation gives 0.15i THz, and a supercell that holds that wave vector gives 0.41 THz. So that mode is an artefact of the interpolation. In ordering F1-25 44% of the rms force at 600 K isn't harmonic, so its values at that temperature and above are rough. For Li in ordering F1-25 41% of the rms force isn't harmonic at 100 K, so that element's motion is rough from there. In ordering F1-40 71% of the rms force at 600 K isn't harmonic, so its values at that temperature and above are rough. For Li in ordering F1-40 49% of the rms force isn't harmonic at 100 K, so that element's motion is rough from there. In ordering F1-8 74% of the rms force at 600 K isn't harmonic, so its values at that temperature and above are rough. For Cu in ordering F1-8 71% of the rms force isn't harmonic at 300 K, so that element's motion is rough from there. In ordering F1-1 51% of the rms force at 600 K isn't harmonic, so its values at that temperature and above are rough. For Cu in ordering F1-1 44% of the rms force isn't harmonic at 100 K, so that element's motion is rough from there. No separate long-range electric term is added to the phonons, so the splitting of longitudinal from transverse optical modes is missing at Γ and rough near it.

## Carrier masses

The bands are VASP's, in r²SCAN, with a Hubbard U where the polymorph has one.

### Carrier masses of NaLi6Cr8CuO28 (F1)

The values are means over the orderings F1-1 (7%), F1-25 (66%) and F1-40 (19%), by the shares that they stand for at 300 K. The other 8% of the polymorph is left out, and may differ. Each is treated as a perfect crystal, so the scattering by disorder among them is left out.

### Ordering F1-1

#### The bands

The cell, in Å, is the one relaxed in r²SCAN+rVV10, with 44 atoms. Tensors below are in its Cartesian frame, directions in square brackets are the nearest short multiples of its vectors, within 8°, and k-points are fractions of its reciprocal vectors.

```
    7.9851    -0.0242     0.0585
    3.6950     7.0554     0.0802
    2.3167     1.2154     9.6034
```

The density was found in r²SCAN without spin–orbit coupling, in VASP, with plane waves to 500 eV on a 4×4×3 mesh. rVV10, which serves the forces, is left out. The last run stopped on the change in energy, with the density's residual still at 0.059.

VASP printed these iterations, with the energy, its change and the residuals:

```
       N       E                     dE             d eps       ncg     rms          rms(c)
DAV:   1    -0.560571868278E+03   -0.56057E+03   -0.13799E+02 14720   0.180E+02    0.853E+01
DAV:   2    -0.645418427388E+03   -0.84847E+02   -0.35529E+02 18928   0.289E+02    0.420E+02
DAV:   3    -0.617274748615E+03    0.28144E+02   -0.24176E+02 18648   0.737E+01    0.301E+02
DAV:   4    -0.490543724342E+03    0.12673E+03   -0.16055E+02 19200   0.845E+01    0.114E+02
DAV:   5    -0.442835205456E+03    0.47709E+02   -0.93217E+01 18768   0.110E+02    0.310E+01
DAV:   6    -0.434492977625E+03    0.83422E+01   -0.17184E+01 18800   0.578E+01    0.288E+01
DAV:   7    -0.433176701247E+03    0.13163E+01   -0.27857E+00 19752   0.145E+01    0.237E+01
DAV:   8    -0.431815508477E+03    0.13612E+01   -0.61659E-01 19168   0.112E+01    0.224E+01
DAV:   9    -0.429988848588E+03    0.18267E+01   -0.75394E-01 19376   0.775E+00    0.198E+01
DAV:  10    -0.427585604185E+03    0.24032E+01   -0.17326E+00 17520   0.182E+01    0.147E+01
DAV:  11    -0.427282401129E+03    0.30320E+00   -0.14016E+00 19432   0.739E+00    0.137E+01
DAV:  12    -0.427205696829E+03    0.76704E-01   -0.30400E-01 18592   0.412E+00    0.113E+01
DAV:  13    -0.426531543190E+03    0.67415E+00   -0.10300E+00 16896   0.173E+01    0.803E+00
DAV:  14    -0.426593849591E+03   -0.62306E-01   -0.60742E-01 19008   0.216E+00    0.813E+00
DAV:  15    -0.426581310459E+03    0.12539E-01   -0.60794E-02 17192   0.180E+00    0.801E+00
DAV:  16    -0.426570811469E+03    0.10499E-01   -0.18736E-02 19072   0.137E+00    0.745E+00
DAV:  17    -0.426586822317E+03   -0.16011E-01   -0.29226E-01 17336   0.430E+00    0.516E+00
DAV:  18    -0.426520597667E+03    0.66225E-01   -0.72945E-02 19240   0.363E+00    0.255E+00
DAV:  19    -0.426517097960E+03    0.34997E-02   -0.23833E-02 19120   0.104E+00    0.227E+00
DAV:  20    -0.426520448948E+03   -0.33510E-02   -0.56374E-03 16664   0.646E-01    0.212E+00
DAV:  21    -0.426523485433E+03   -0.30365E-02   -0.55829E-03 18136   0.684E-01    0.175E+00
DAV:  22    -0.426535868053E+03   -0.12383E-01   -0.87988E-03 17320   0.898E-01    0.175E+00
DAV:  23    -0.426547746527E+03   -0.11878E-01   -0.47380E-03 16112   0.493E-01    0.193E+00
DAV:  24    -0.426550670665E+03   -0.29241E-02   -0.19756E-03 15112   0.374E-01    0.194E+00
DAV:  25    -0.426550263400E+03    0.40727E-03   -0.66839E-04 11496   0.234E-01    0.189E+00
DAV:  26    -0.426547515867E+03    0.27475E-02   -0.69712E-04 12008   0.201E-01    0.182E+00
DAV:  27    -0.426537667182E+03    0.98487E-02   -0.21480E-03 11536   0.416E-01    0.159E+00
DAV:  28    -0.426524909551E+03    0.12758E-01   -0.79372E-03 15336   0.692E-01    0.118E+00
DAV:  29    -0.426521322604E+03    0.35869E-02   -0.46698E-03 17544   0.384E-01    0.979E-01
DAV:  30    -0.426521355826E+03   -0.33222E-04   -0.58496E-04 12184   0.194E-01    0.983E-01
DAV:  31    -0.426521344914E+03    0.10913E-04   -0.34275E-05  5824   0.757E-02    0.983E-01
DAV:  32    -0.426521311447E+03    0.33467E-04   -0.21440E-05  5824   0.502E-02    0.981E-01
DAV:  33    -0.426520986841E+03    0.32461E-03   -0.21860E-05  5824   0.584E-02    0.969E-01
DAV:  34    -0.426520554284E+03    0.43256E-03   -0.56158E-05  6312   0.666E-02    0.954E-01
DAV:  35    -0.426520172063E+03    0.38222E-03   -0.34203E-05  5896   0.796E-02    0.942E-01
DAV:  36    -0.426516599240E+03    0.35728E-02   -0.35796E-03 15616   0.505E-01    0.797E-01
DAV:  37    -0.426515531950E+03    0.10673E-02   -0.86243E-04 10272   0.202E-01    0.730E-01
DAV:  38    -0.426514892751E+03    0.63920E-03   -0.15517E-04  6448   0.134E-01    0.674E-01
DAV:  39    -0.426514697650E+03    0.19510E-03   -0.12760E-04  6072   0.112E-01    0.630E-01
DAV:  40    -0.426514465828E+03    0.23182E-03   -0.13900E-04  6064   0.132E-01    0.593E-01
DAV:  41    -0.426514448282E+03    0.17546E-04   -0.10497E-04  5800   0.112E-01    0.592E-01
DAV:  42    -0.426514456303E+03   -0.80208E-05   -0.77660E-05  5776   0.932E-02
   1 F= -.42651446E+03 E0= -.42651446E+03  d E =-.550243E-39
```

Transport needs the bands' slopes within a few kT of each edge, which a uniform mesh smooths over where a valley is narrow. So the levels were found on a 6×6×4 mesh. No band bends sharply enough near an edge to need a finer spacing there. The mesh has 76 distinct k-points. 5 valence and 16 conduction bands come within 1.2 eV of the edges, and BoltzTraP2 fitted each by a Fourier series that reaches 78 Å in real space. The density, the levels and the fit took 7210 s on 16 CPUs (AMD EPYC).

These are the levels in eV that VASP returned at those k-points, beginning with the nearest to either edge. V1 is the highest valence level and C1 the lowest conduction level.

| k | V3 | V2 | V1 | C1 | C2 | C3 |
| --- | --- | --- | --- | --- | --- | --- |
| (0, 0.5, 0) | 0.8454 | 0.8822 | 1.9035 | 2.8170 | 2.9387 | 3.0004 |
| (0.5, 0, 0) | 0.8484 | 0.8805 | 1.9033 | 2.7994 | 2.9497 | 2.9847 |
| (0.333, −0.333, 0) | 0.8505 | 0.8822 | 1.8846 | 2.8008 | 2.9590 | 2.9940 |
| (0.167, −0.333, 0) | 0.8457 | 0.8799 | 1.9010 | 2.8189 | 2.9410 | 2.9953 |
| (0.333, −0.167, 0) | 0.8472 | 0.8791 | 1.9009 | 2.8099 | 2.9471 | 2.9859 |
| (0.5, 0.167, 0) | 0.8485 | 0.8809 | 1.8853 | 2.8025 | 2.9549 | 2.9983 |
| (0.5, 0.333, 0) | 0.8512 | 0.8825 | 1.8509 | 2.8094 | 2.9736 | 3.0215 |
| (0.333, 0.5, 0) | 0.8509 | 0.8832 | 1.8510 | 2.8130 | 2.9805 | 3.0178 |
| (0.5, 0.5, 0) | 0.8535 | 0.8844 | 1.8343 | 2.8134 | 2.9882 | 3.0325 |
| (0.167, 0.5, 0) | 0.8467 | 0.8823 | 1.8856 | 2.8151 | 2.9511 | 3.0079 |
| (0, 0.333, 0) | 0.8428 | 0.8788 | 1.8827 | 2.8439 | 2.9498 | 3.0088 |
| (0.333, 0, 0) | 0.8441 | 0.8783 | 1.8825 | 2.8295 | 2.9548 | 2.9974 |
| (0.5, 0, 0.25) | 0.8413 | 0.8932 | 1.8783 | 2.8207 | 2.9297 | 3.0305 |
| (0.5, 0.167, −0.25) | 0.8402 | 0.8923 | 1.8601 | 2.8210 | 2.9440 | 3.0439 |
| (0.333, −0.333, −0.25) | 0.8420 | 0.8940 | 1.8658 | 2.8218 | 2.9631 | 3.0081 |
| (0.167, −0.167, 0) | 0.8400 | 0.8770 | 1.8792 | 2.8558 | 2.9538 | 3.0010 |
| (0.167, 0.5, −0.25) | 0.8405 | 0.8921 | 1.8588 | 2.8249 | 2.9508 | 3.0411 |
| (0, 0.5, 0.25) | 0.8412 | 0.8925 | 1.8769 | 2.8312 | 2.9289 | 3.0355 |
| (0.333, −0.167, 0.25) | 0.8379 | 0.8931 | 1.8765 | 2.8371 | 2.9197 | 3.0405 |
| (0.167, −0.333, 0.25) | 0.8405 | 0.8913 | 1.8762 | 2.8421 | 2.9278 | 3.0390 |
| (0.333, −0.167, −0.25) | 0.8393 | 0.8924 | 1.8754 | 2.8269 | 2.9518 | 3.0073 |
| (0.167, −0.333, −0.25) | 0.8369 | 0.8933 | 1.8742 | 2.8334 | 2.9359 | 3.0226 |
| (0.333, −0.333, 0.25) | 0.8430 | 0.8933 | 1.8670 | 2.8297 | 2.9382 | 3.0423 |
| (0.5, 0.167, 0.25) | 0.8422 | 0.8934 | 1.8693 | 2.8301 | 2.9424 | 3.0229 |
| (0.333, 0.5, −0.25) | 0.8427 | 0.8925 | 1.8333 | 2.8310 | 2.9894 | 3.0334 |
| (0.5, 0.333, −0.25) | 0.8425 | 0.8921 | 1.8340 | 2.8319 | 2.9728 | 3.0581 |
| (0.167, 0.5, 0.25) | 0.8427 | 0.8926 | 1.8686 | 2.8419 | 2.9381 | 3.0311 |
| (0.333, 0.333, 0) | 0.8465 | 0.8780 | 1.8331 | 2.8385 | 2.9890 | 3.0245 |
| (0.333, 0, −0.25) | 0.8358 | 0.8910 | 1.8518 | 2.8393 | 2.9629 | 3.0275 |
| (0.333, 0, 0.25) | 0.8351 | 0.8935 | 1.8615 | 2.8593 | 2.9262 | 3.0403 |
| (0.5, 0.333, 0.25) | 0.8435 | 0.8942 | 1.8427 | 2.8415 | 2.9674 | 3.0364 |
| (0, 0.333, 0.25) | 0.8344 | 0.8930 | 1.8593 | 2.8619 | 2.9391 | 3.0286 |
| (0.5, 0.5, 0.25) | 0.8454 | 0.8943 | 1.8255 | 2.8431 | 2.9834 | 3.0625 |
| (0.333, 0.167, 0) | 0.8427 | 0.8770 | 1.8484 | 2.8456 | 2.9684 | 3.0217 |
| (0.333, 0.5, 0.25) | 0.8446 | 0.8938 | 1.8427 | 2.8472 | 2.9622 | 3.0499 |
| (0.5, 0, 0.5) | 0.8350 | 0.9055 | 1.8537 | 2.8489 | 2.9094 | 3.0868 |
| (0.333, 0.333, −0.25) | 0.8380 | 0.8869 | 1.8105 | 2.8492 | 3.0041 | 3.0532 |
| (0, 0.333, −0.25) | 0.8371 | 0.8898 | 1.8520 | 2.8527 | 2.9480 | 3.0569 |
| (0.167, −0.167, 0.25) | 0.8306 | 0.8920 | 1.8514 | 2.8802 | 2.9371 | 3.0504 |
| (0.333, −0.167, 0.5) | 0.8310 | 0.9055 | 1.8513 | 2.8599 | 2.9182 | 3.0745 |
| (0.333, 0.167, −0.25) | 0.8337 | 0.8877 | 1.8194 | 2.8516 | 2.9875 | 3.0450 |
| (0, 0.5, 0.5) | 0.8365 | 0.9035 | 1.8506 | 2.8519 | 2.9135 | 3.0864 |
| (0.167, −0.333, 0.5) | 0.8322 | 0.9044 | 1.8498 | 2.8628 | 2.9177 | 3.0758 |
| (0.167, −0.167, −0.25) | 0.8294 | 0.8924 | 1.8494 | 2.8681 | 2.9563 | 3.0264 |
| (0.167, 0.333, 0) | 0.8426 | 0.8773 | 1.8487 | 2.8551 | 2.9686 | 3.0338 |
| (0.333, −0.333, 0.5) | 0.8344 | 0.9049 | 1.8482 | 2.8575 | 2.9348 | 3.0626 |
| (0.5, 0.167, 0.5) | 0.8341 | 0.9046 | 1.8442 | 2.8550 | 2.9260 | 3.0825 |
| (0.167, 0.5, 0.5) | 0.8359 | 0.9032 | 1.8419 | 2.8565 | 2.9326 | 3.0773 |
| (0.167, 0.333, −0.25) | 0.8351 | 0.8872 | 1.8194 | 2.8571 | 2.9829 | 3.0685 |
| (0, 0.167, 0) | 0.8347 | 0.8760 | 1.8429 | 2.9023 | 2.9668 | 3.0365 |
| (0.167, 0, 0) | 0.8348 | 0.8762 | 1.8428 | 2.8960 | 2.9699 | 3.0236 |
| (0.333, 0.167, 0.25) | 0.8343 | 0.8921 | 1.8368 | 2.8800 | 2.9480 | 3.0434 |
| (0.167, 0.333, 0.25) | 0.8347 | 0.8915 | 1.8357 | 2.8847 | 2.9561 | 3.0399 |
| (0.5, 0.333, 0.5) | 0.8337 | 0.9040 | 1.8255 | 2.8695 | 2.9621 | 3.0717 |
| (0.333, 0.5, 0.5) | 0.8355 | 0.9037 | 1.8247 | 2.8697 | 2.9678 | 3.0673 |
| (0.333, 0, 0.5) | 0.8276 | 0.9053 | 1.8312 | 2.8708 | 2.9328 | 3.0849 |
| (0, 0.333, 0.5) | 0.8288 | 0.9037 | 1.8289 | 2.8750 | 2.9329 | 3.0894 |
| (0.167, 0.167, 0) | 0.8356 | 0.8749 | 1.8277 | 2.9012 | 2.9793 | 3.0331 |
| (0.333, 0.333, 0.25) | 0.8384 | 0.8916 | 1.8275 | 2.8766 | 2.9653 | 3.0437 |
| (0.5, 0.5, 0.5) | 0.8357 | 0.9047 | 1.8163 | 2.8776 | 2.9826 | 3.0674 |
| (0, 0, 0) | 0.8302 | 0.8759 | 1.8237 | 2.9359 | 2.9752 | 3.0524 |
| (0.167, −0.167, 0.5) | 0.8212 | 0.9059 | 1.8223 | 2.8971 | 2.9351 | 3.0868 |
| (0.167, 0, 0.25) | 0.8239 | 0.8927 | 1.8196 | 2.9245 | 2.9536 | 3.0607 |
| (0, 0.167, 0.25) | 0.8234 | 0.8924 | 1.8181 | 2.9186 | 2.9672 | 3.0495 |
| (0.333, 0.167, 0.5) | 0.8255 | 0.9024 | 1.8079 | 2.8861 | 2.9621 | 3.0907 |
| (0.167, 0.333, 0.5) | 0.8268 | 0.9013 | 1.8064 | 2.8876 | 2.9673 | 3.0856 |
| (0.333, 0.333, 0.5) | 0.8289 | 0.9008 | 1.8046 | 2.8881 | 2.9803 | 3.0814 |
| (0.167, 0.167, 0.25) | 0.8254 | 0.8914 | 1.8116 | 2.9314 | 2.9625 | 3.0553 |
| (0, 0.167, −0.25) | 0.8242 | 0.8900 | 1.8114 | 2.9105 | 2.9734 | 3.0810 |
| (0.167, 0, −0.25) | 0.8234 | 0.8905 | 1.8105 | 2.9006 | 2.9865 | 3.0468 |
| (0.167, 0.167, −0.25) | 0.8248 | 0.8871 | 1.7957 | 2.8989 | 3.0008 | 3.0666 |
| (0, 0, 0.25) | 0.8181 | 0.8915 | 1.7950 | 2.9481 | 2.9832 | 3.0792 |
| (0.167, 0, 0.5) | 0.8135 | 0.9054 | 1.7879 | 2.9271 | 2.9691 | 3.0999 |
| (0, 0.167, 0.5) | 0.8137 | 0.9049 | 1.7872 | 2.9300 | 2.9672 | 3.1077 |
| (0.167, 0.167, 0.5) | 0.8151 | 0.9024 | 1.7799 | 2.9258 | 2.9858 | 3.1054 |
| (0, 0, 0.5) | 0.8067 | 0.9055 | 1.7671 | 2.9649 | 2.9820 | 3.1230 |

BoltzTraP2 returned 1.9035 eV for the valence band's top and 2.7989 eV for the conduction band's bottom. Their difference is a gap of 0.895 eV, against 0.842 eV in the run that relaxed the cell, which had rVV10 and other settings. A semilocal gap is too narrow, and a hybrid functional widens it by mixing in exact exchange. In separate runs in our DFT code, the dielectric-dependent hybrid of r²SCAN made this state's gap 1.281 eV wider than r²SCAN did, so for transport the two sides were moved that much further apart. That matters only for carriers that heat excites across it, and leaves the masses as they are.

A series can swing between its points, so 32 further k-points beside the edges were calculated and kept out of the fit:

| k | V1 calculated | V1 fitted | C1 calculated | C1 fitted |
| --- | --- | --- | --- | --- |
| (−0.012, 0.493, 0.007) | 1.9034 | 1.9034 | 2.8170 | 2.8170 |
| (−0.009, −0.481, −0.039) | 1.9023 | 1.9023 | 2.8181 | 2.8181 |
| (0.032, 0.453, −0.024) | 1.8982 | 1.8981 | 2.8202 | 2.8199 |
| (0.059, −0.462, −0.102) | 1.8971 | 1.8970 | 2.8176 | 2.8175 |
| (0.155, 0.493, 0.007) | 1.8867 | 1.8867 | 2.8165 | 2.8165 |
| (0.158, −0.481, −0.039) | 1.8888 | 1.8888 | 2.8121 | 2.8121 |
| (0.199, 0.453, −0.024) | 1.8677 | 1.8677 | 2.8212 | 2.8212 |
| (0.226, −0.462, −0.102) | 1.8747 | 1.8747 | 2.8091 | 2.8088 |
| (0.155, −0.341, 0.007) | 1.9011 | 1.9011 | 2.8198 | 2.8198 |
| (0.158, −0.315, −0.039) | 1.8990 | 1.8990 | 2.8229 | 2.8229 |
| (0.199, −0.38, −0.024) | 1.8973 | 1.8972 | 2.8094 | 2.8094 |
| (0.226, −0.295, −0.102) | 1.8948 | 1.8946 | 2.8158 | 2.8153 |
| (0.322, −0.341, 0.007) | 1.8855 | 1.8855 | 2.8015 | 2.8016 |
| (0.325, −0.315, −0.039) | 1.8887 | 1.8886 | 2.8013 | 2.8011 |
| (0.365, −0.38, −0.024) | 1.8684 | 1.8684 | 2.8017 | 2.8016 |
| (0.392, −0.295, −0.102) | 1.8781 | 1.8781 | 2.8036 | 2.8033 |
| (0.322, −0.174, 0.007) | 1.9007 | 1.9007 | 2.8118 | 2.8117 |
| (0.325, −0.148, −0.039) | 1.8990 | 1.8990 | 2.8133 | 2.8129 |
| (0.365, −0.214, −0.024) | 1.8974 | 1.8973 | 2.8018 | 2.8016 |
| (0.392, −0.129, −0.102) | 1.8970 | 1.8969 | 2.8060 | 2.8054 |
| (0.488, −0.007, 0.007) | 1.9032 | 1.9032 | 2.7995 | 2.7995 |
| (0.491, 0.019, −0.039) | 1.9017 | 1.9017 | 2.8000 | 2.7999 |
| (−0.468, −0.047, −0.024) | 1.8989 | 1.8989 | 2.8026 | 2.8027 |
| (−0.441, 0.038, −0.102) | 1.8980 | 1.8979 | 2.8070 | 2.8071 |
| (0.488, 0.159, 0.007) | 1.8846 | 1.8846 | 2.8039 | 2.8040 |
| (0.491, 0.185, −0.039) | 1.8779 | 1.8779 | 2.8038 | 2.8038 |
| (−0.468, 0.12, −0.024) | 1.8971 | 1.8970 | 2.7993 | 2.7993 |
| (−0.441, 0.205, −0.102) | 1.8830 | 1.8830 | 2.8028 | 2.8027 |
| (0.488, 0.326, 0.007) | 1.8502 | 1.8502 | 2.8111 | 2.8111 |
| (0.491, 0.352, −0.039) | 1.8447 | 1.8448 | 2.8111 | 2.8110 |
| (−0.468, 0.286, −0.024) | 1.8661 | 1.8662 | 2.8031 | 2.8031 |
| (−0.441, 0.371, −0.102) | 1.8515 | 1.8515 | 2.8098 | 2.8097 |

Over all the bands, weighted by how near each level is to its edge, the root mean square miss is 0.8 meV. The series overshoots the calculated edges by 1 meV at most.

#### Valleys and band edges

A valley is a minimum of a band's distance from the gap. Minima with a barrier of under 15 meV between them count as one valley, which is placed at a point of symmetry if it holds one, and its depth is that of its lowest point. These lie within 0.3 eV of their edge. Copies are those that symmetry makes, less any that are joined in that way, and more copies or bands hold more carriers at the same energy.

| Carriers | k | Depth (eV) | Copies | Bands |
| --- | --- | --- | --- | --- |
| holes | (0, 0.5, 0) | 0.000 | 1 | 1 |
| electrons | (0.5, 0, 0) | 0.000 | 1 | 1 |
| electrons | (0.5, 0, 0.5) | 0.111 | 1 | 1 |
| electrons | (0.5, 0, 0) | 0.183 | 1 | 1 |
| electrons | (0.5, 0.5, 0) | 0.281 | 1 | 1 |

The highest valence band is 0.14 eV wide among the calculated points, and the lowest conduction band 0.17 eV.

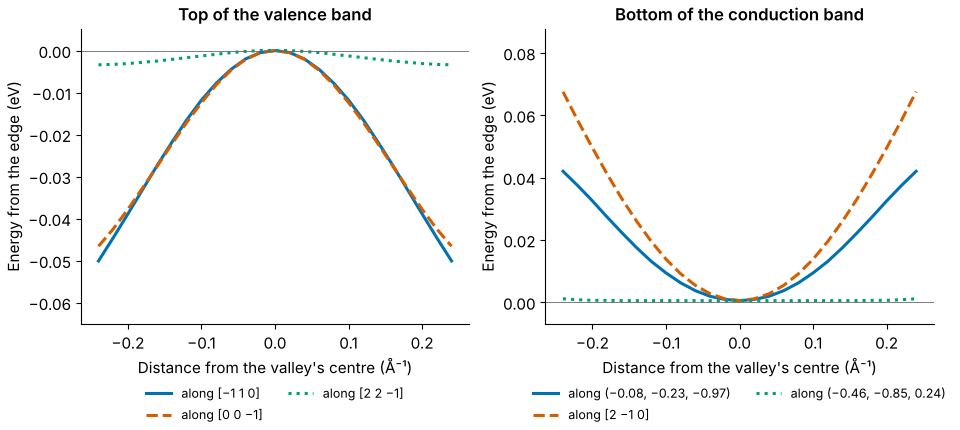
The interpolated bands of ordering F1-1 of NaLi6Cr8CuO28 (F1) near each edge, in r²SCAN, along the three principal axes of that side's conductivity. Thick lines are the band at the edge, and thin ones any of the next three that come into view. The two panels have their own scales.

The band at the holes' edge, in eV from that edge, through k = (0, 0.5, 0):

| Distance (Å⁻¹) | Along [−1 1 0] | Along [0 0 −1] | Along [2 2 −1] |
| --- | --- | --- | --- |
| −0.24 | −0.0501 | −0.0466 | −0.0034 |
| −0.22 | −0.0446 | −0.0425 | −0.0033 |
| −0.20 | −0.0389 | −0.0378 | −0.0031 |
| −0.18 | −0.0331 | −0.0327 | −0.0028 |
| −0.16 | −0.0273 | −0.0275 | −0.0025 |
| −0.14 | −0.0218 | −0.0222 | −0.0021 |
| −0.12 | −0.0165 | −0.0171 | −0.0017 |
| −0.10 | −0.0118 | −0.0124 | −0.0013 |
| −0.08 | −0.0078 | −0.0082 | −0.0009 |
| −0.06 | −0.0045 | −0.0047 | −0.0005 |
| −0.04 | −0.0020 | −0.0021 | −0.0002 |
| −0.02 | −0.0005 | −0.0005 | 0.0000 |
| 0.00 | 0.0000 | 0.0000 | 0.0000 |
| 0.02 | −0.0005 | −0.0005 | 0.0000 |
| 0.04 | −0.0020 | −0.0021 | −0.0002 |
| 0.06 | −0.0045 | −0.0047 | −0.0005 |
| 0.08 | −0.0078 | −0.0082 | −0.0009 |
| 0.10 | −0.0118 | −0.0124 | −0.0013 |
| 0.12 | −0.0165 | −0.0171 | −0.0017 |
| 0.14 | −0.0218 | −0.0222 | −0.0021 |
| 0.16 | −0.0273 | −0.0275 | −0.0025 |
| 0.18 | −0.0331 | −0.0327 | −0.0028 |
| 0.20 | −0.0389 | −0.0378 | −0.0031 |
| 0.22 | −0.0446 | −0.0425 | −0.0033 |
| 0.24 | −0.0501 | −0.0466 | −0.0034 |

Its rise is its mean move away from the gap at ±0.04 Å⁻¹, and a parabola has m/mₑ = 3.81 eV Å² × k² over that rise. These masses are the fitted series' at this one point, and the next section's average over all the warm carriers.

| Along | Rise (meV) | Mass (mₑ) |
| --- | --- | --- |
| [−1 1 0] | 2.00 | 3.0 |
| [0 0 −1] | 2.10 | 2.9 |
| [2 2 −1] | 0.20 | flat |

The band at the electrons' edge, in eV from that edge, through k = (0.5, 0, 0):

| Distance (Å⁻¹) | Along (−0.08, −0.23, −0.97) | Along [2 −1 0] | Along (−0.46, −0.85, 0.24) |
| --- | --- | --- | --- |
| −0.24 | 0.0420 | 0.0675 | 0.0011 |
| −0.22 | 0.0374 | 0.0583 | 0.0008 |
| −0.20 | 0.0325 | 0.0495 | 0.0006 |
| −0.18 | 0.0273 | 0.0411 | 0.0006 |
| −0.16 | 0.0223 | 0.0332 | 0.0005 |
| −0.14 | 0.0175 | 0.0260 | 0.0005 |
| −0.12 | 0.0131 | 0.0195 | 0.0005 |
| −0.10 | 0.0094 | 0.0138 | 0.0005 |
| −0.08 | 0.0062 | 0.0091 | 0.0005 |
| −0.06 | 0.0037 | 0.0054 | 0.0005 |
| −0.04 | 0.0019 | 0.0027 | 0.0005 |
| −0.02 | 0.0009 | 0.0011 | 0.0005 |
| 0.00 | 0.0005 | 0.0005 | 0.0005 |
| 0.02 | 0.0009 | 0.0011 | 0.0005 |
| 0.04 | 0.0019 | 0.0027 | 0.0005 |
| 0.06 | 0.0037 | 0.0054 | 0.0005 |
| 0.08 | 0.0062 | 0.0091 | 0.0005 |
| 0.10 | 0.0094 | 0.0138 | 0.0005 |
| 0.12 | 0.0131 | 0.0195 | 0.0005 |
| 0.14 | 0.0175 | 0.0260 | 0.0005 |
| 0.16 | 0.0223 | 0.0332 | 0.0005 |
| 0.18 | 0.0273 | 0.0411 | 0.0006 |
| 0.20 | 0.0325 | 0.0495 | 0.0006 |
| 0.22 | 0.0374 | 0.0583 | 0.0008 |
| 0.24 | 0.0420 | 0.0675 | 0.0011 |

Its rises and masses are found in the same way.

| Along | Rise (meV) | Mass (mₑ) |
| --- | --- | --- |
| (−0.08, −0.23, −0.97) | 1.40 | 4.4 |
| [2 −1 0] | 2.20 | 2.8 |
| (−0.46, −0.85, 0.24) | 0.00 | flat |

#### Effective masses

The mass that counts for conduction averages over every valley and band that the carriers occupy. With one time τ between collisions, σ = ne²τ/m, so the calculated σ/τ and n give the tensor 1/m without any knowledge of τ.

For holes at 300 K, BoltzTraP2 returned these densities and conductivities, with σ/τ in 10¹⁶ S/(m s):

| Fermi level into the band (eV) | Holes per cm³ | xx | xy | xz | yy | yz | zz |
| --- | --- | --- | --- | --- | --- | --- | --- |
| −0.280 | 1.29×10¹⁶ | 0.0021 | −0.0025 | 0.0010 | 0.0046 | 0.0005 | 0.0044 |
| −0.260 | 2.80×10¹⁶ | 0.0045 | −0.0054 | 0.0022 | 0.0099 | 0.0011 | 0.0095 |
| −0.240 | 6.07×10¹⁶ | 0.0098 | −0.0118 | 0.0047 | 0.0215 | 0.0025 | 0.0206 |
| −0.220 | 1.32×10¹⁷ | 0.0212 | −0.0255 | 0.0102 | 0.0467 | 0.0054 | 0.0446 |
| −0.200 | 2.85×10¹⁷ | 0.0460 | −0.0553 | 0.0220 | 0.1012 | 0.0117 | 0.0966 |
| −0.180 | 6.18×10¹⁷ | 0.0997 | −0.1198 | 0.0477 | 0.2193 | 0.0253 | 0.2094 |
| −0.160 | 1.34×10¹⁸ | 0.2160 | −0.2595 | 0.1033 | 0.4751 | 0.0549 | 0.4535 |
| −0.140 | 2.90×10¹⁸ | 0.4675 | −0.5617 | 0.2234 | 1.0283 | 0.1188 | 0.9814 |
| −0.120 | 6.27×10¹⁸ | 1.0104 | −1.2138 | 0.4826 | 2.2221 | 0.2566 | 2.1200 |
| −0.100 | 1.35×10¹⁹ | 2.1758 | −2.6135 | 1.0378 | 4.7848 | 0.5519 | 4.5610 |
| −0.080 | 2.91×10¹⁹ | 4.6507 | −5.5846 | 2.2120 | 10.2257 | 1.1767 | 9.7293 |
| −0.060 | 6.18×10¹⁹ | 9.7874 | −11.7452 | 4.6266 | 21.5118 | 2.4631 | 20.3871 |

Between those rows, the 1.0×10¹⁷ holes per cm³ of a net doping of 10¹⁷ have this σ/τ, in the same unit:

```
    0.016132    -0.019382     0.007714
   -0.019382     0.035481     0.004101
    0.007714     0.004101     0.033876
```

Dividing by ne²/mₑ = 0.2818, also in that unit, gives 1/m in 1/mₑ:

```
    0.05725    -0.06878     0.02737
   -0.06878     0.12591     0.01455
    0.02737     0.01455     0.12022
```

Its principal masses are 5.9 along [−1 1 0], 7.8 along [0 0 1] and over 30 along [2 2 −1]. The conductivity mass of grains side by side is their harmonic mean, 9.89 mₑ. The Fermi level lies 0.227 eV from the edge, inside the gap, where one parabolic band of free electrons would hold 3.84×10¹⁵ per cm³. The density-of-states mass is therefore (1.00×10¹⁷/3.84×10¹⁵)^(2/3) = 8.78 mₑ.

With four different tenths of the k-points left out of the fit, though never the two at the edges, the conductivity mass is 9.898, 9.946, 9.896 and 9.896. Its largest change, 0.057 mₑ, is taken as the error from the sampling.

For electrons at 300 K, BoltzTraP2 returned these densities and conductivities, with σ/τ in 10¹⁶ S/(m s):

| Fermi level into the band (eV) | Electrons per cm³ | xx | xy | xz | yy | yz | zz |
| --- | --- | --- | --- | --- | --- | --- | --- |
| −0.286 | 1.12×10¹⁶ | 0.0036 | −0.0007 | 0.0002 | 0.0027 | 0.0004 | 0.0041 |
| −0.266 | 2.44×10¹⁶ | 0.0077 | −0.0015 | 0.0005 | 0.0058 | 0.0009 | 0.0089 |
| −0.246 | 5.29×10¹⁶ | 0.0168 | −0.0033 | 0.0010 | 0.0125 | 0.0020 | 0.0192 |
| −0.226 | 1.15×10¹⁷ | 0.0364 | −0.0071 | 0.0022 | 0.0270 | 0.0044 | 0.0416 |
| −0.206 | 2.48×10¹⁷ | 0.0788 | −0.0154 | 0.0048 | 0.0586 | 0.0095 | 0.0902 |
| −0.186 | 5.38×10¹⁷ | 0.1708 | −0.0333 | 0.0105 | 0.1270 | 0.0205 | 0.1954 |
| −0.166 | 1.17×10¹⁸ | 0.3699 | −0.0722 | 0.0227 | 0.2751 | 0.0445 | 0.4233 |
| −0.146 | 2.53×10¹⁸ | 0.8011 | −0.1563 | 0.0491 | 0.5959 | 0.0963 | 0.9164 |
| −0.126 | 5.47×10¹⁸ | 1.7324 | −0.3377 | 0.1063 | 1.2893 | 0.2082 | 1.9811 |
| −0.106 | 1.18×10¹⁹ | 3.7367 | −0.7275 | 0.2298 | 2.7835 | 0.4486 | 4.2700 |
| −0.086 | 2.54×10¹⁹ | 8.0143 | −1.5557 | 0.4952 | 5.9815 | 0.9593 | 9.1436 |
| −0.066 | 5.41×10¹⁹ | 16.9857 | −3.2772 | 1.0596 | 12.7294 | 2.0211 | 19.3127 |

Between those rows, the 1.0×10¹⁷ electrons per cm³ of a net doping of 10¹⁷ have this σ/τ, in the same unit:

```
    0.031730    -0.006193     0.001944
   -0.006193     0.023596     0.003818
    0.001944     0.003818     0.036308
```

Dividing by ne²/mₑ = 0.2818, also in that unit, gives 1/m in 1/mₑ:

```
    0.11260    -0.02198     0.00690
   -0.02198     0.08373     0.01355
    0.00690     0.01355     0.12885
```

Its principal masses are 7.5 along (0.08, 0.23, 0.97), 8.0 along [2 −1 0] and 15 along (0.46, 0.85, −0.24). The conductivity mass of grains side by side is their harmonic mean, 9.23 mₑ. The Fermi level lies 0.230 eV from the edge, inside the gap, where one parabolic band of free electrons would hold 3.44×10¹⁵ per cm³. The density-of-states mass is therefore (1.00×10¹⁷/3.44×10¹⁵)^(2/3) = 9.45 mₑ.

With four different tenths of the k-points left out of the fit, though never the two at the edges, the conductivity mass is 9.231, 9.201, 9.247 and 9.221. Its largest change, 0.025 mₑ, is taken as the error from the sampling. BoltzTraP2's four fits and sums, for both carriers, took 17 s on 4 CPUs (AMD EPYC).

Hotter carriers reach further from the edge, where a band is no longer a parabola and other valleys begin:

| Carriers | T (K) | Lightest | Middle | Heaviest | Conductivity mass | Density-of-states mass |
| --- | --- | --- | --- | --- | --- | --- |
| holes | 300 | 5.93 | 7.78 | over 30 | 9.89 | 8.78 |
| holes | 600 | 10.7 | 15.1 | over 30 | 18.1 | 7.14 |
| holes | 900 | 15.7 | 22.6 | over 30 | 26.7 | 5.82 |
| electrons | 300 | 7.54 | 8.04 | 14.7 | 9.23 | 9.45 |
| electrons | 600 | 12.9 | 14.3 | 21.8 | 15.5 | 8.09 |
| electrons | 900 | 19.1 | 21.3 | over 30 | 23.0 | 7.42 |

#### The undoped crystal

A band holds carriers as N = 2(m kT/2πħ²)^(3/2) levels at its edge would, with m the density-of-states mass above. Heat then excites nᵢ = √(N_c N_v) exp(−E_g/2kT) of each kind. The gap is 0.895 + 1.281 = 2.176 eV, with the correction from the dielectric-dependent hybrid of r²SCAN, and is kept at its value for atoms at rest. Hybrids differ in how much exact exchange they mix in, and so in the gap. In the calculation of this polymorph's optics, HSE06 widens it by 1.549 − 0.853 = 0.696 eV. That would multiply nᵢ at 300 K by exp((1.281 − 0.696) eV/2kT), which is about 82000, and shows how uncertain nᵢ is.

| T (K) | N_c (per cm³) | N_v (per cm³) | E_g/2kT | nᵢ (per cm³) | Fermi level above the valence top (eV) |
| --- | --- | --- | --- | --- | --- |
| 300 | 7.29×10²⁰ | 6.53×10²⁰ | 42.09 | 361 | 1.087 |
| 600 | 1.63×10²¹ | 1.35×10²¹ | 21.05 | 1.08×10¹² | 1.083 |
| 900 | 2.64×10²¹ | 1.83×10²¹ | 14.03 | 1.77×10¹⁵ | 1.074 |

### Ordering F1-25

#### The bands

The cell, in Å, is the one relaxed in r²SCAN+rVV10, with 44 atoms. Tensors below are in its Cartesian frame, directions in square brackets are the nearest short multiples of its vectors, within 8°, and k-points are fractions of its reciprocal vectors.

```
    7.7612    -0.0043    -0.0003
    3.6543     7.1893     0.0005
    2.4668     1.5712     9.6526
```

The density was found in r²SCAN without spin–orbit coupling, in VASP, with plane waves to 500 eV on a 4×4×3 mesh. rVV10, which serves the forces, is left out.

VASP printed these iterations, with the energy, its change and the residuals:

```
       N       E                     dE             d eps       ncg     rms          rms(c)
DAV:   1    -0.427152345543E+03   -0.42715E+03   -0.73054E+00 19496   0.291E+01    0.783E+00
DAV:   2    -0.429870829987E+03   -0.27185E+01   -0.40984E+00 18024   0.510E+01    0.226E+01
DAV:   3    -0.427073296847E+03    0.27975E+01   -0.15366E+01 16984   0.398E+01    0.903E+00
DAV:   4    -0.426670130534E+03    0.40317E+00   -0.54849E-01 18320   0.120E+01    0.461E+00
DAV:   5    -0.426542101731E+03    0.12803E+00   -0.34398E-01 19032   0.690E+00    0.205E+00
DAV:   6    -0.426513682484E+03    0.28419E-01   -0.15124E-01 19168   0.515E+00    0.883E-01
DAV:   7    -0.426516599778E+03   -0.29173E-02   -0.26673E-02 19712   0.195E+00    0.748E-01
DAV:   8    -0.426515911556E+03    0.68822E-03   -0.11049E-02 19000   0.213E+00    0.442E-01
DAV:   9    -0.426515053602E+03    0.85795E-03   -0.55578E-03 17720   0.103E+00    0.254E-01
DAV:  10    -0.426515289820E+03   -0.23622E-03   -0.10705E-03 14392   0.498E-01    0.141E-01
DAV:  11    -0.426515235264E+03    0.54556E-04   -0.36854E-04 10880   0.518E-01    0.747E-02
DAV:  12    -0.426515206864E+03    0.28400E-04   -0.11698E-04  7400   0.216E-01    0.313E-02
DAV:  13    -0.426515209812E+03   -0.29478E-05   -0.11773E-04  6336   0.150E-01    0.171E-02
DAV:  14    -0.426515218721E+03   -0.89087E-05   -0.85101E-05  5872   0.128E-01    0.101E-02
DAV:  15    -0.426515229594E+03   -0.10873E-04   -0.64016E-05  5824   0.956E-02    0.611E-03
DAV:  16    -0.426515235878E+03   -0.62844E-05   -0.51599E-05  5824   0.844E-02
   1 F= -.42651524E+03 E0= -.42651524E+03  d E =-.186391E-15
```

Transport needs the bands' slopes within a few kT of each edge, which a uniform mesh smooths over where a valley is narrow. So the levels were found on a 6×6×4 mesh. No band bends sharply enough near an edge to need a finer spacing there. The mesh has 76 distinct k-points. 5 valence and 17 conduction bands come within 1.2 eV of the edges, and BoltzTraP2 fitted each by a Fourier series that reaches 79 Å in real space. The density, the levels and the fit took 3911 s on 16 CPUs (AMD EPYC).

These are the levels in eV that VASP returned at those k-points, beginning with the nearest to either edge. V1 is the highest valence level and C1 the lowest conduction level.

| k | V3 | V2 | V1 | C1 | C2 | C3 |
| --- | --- | --- | --- | --- | --- | --- |
| (0, 0.5, 0.5) | 1.1323 | 1.5068 | 2.0291 | 2.9238 | 3.0002 | 3.0889 |
| (0.5, 0, 0) | 1.1109 | 1.5099 | 2.0660 | 2.9431 | 3.0105 | 3.0333 |
| (0.5, 0, 0.25) | 1.1100 | 1.5109 | 2.0645 | 2.9373 | 2.9865 | 3.0763 |
| (0.5, 0, 0.5) | 1.1091 | 1.5119 | 2.0630 | 2.9349 | 2.9706 | 3.1383 |
| (0.5, 0.167, −0.25) | 1.1134 | 1.5116 | 2.0567 | 2.9280 | 2.9964 | 3.0819 |
| (0.333, −0.333, 0) | 1.1288 | 1.5135 | 2.0525 | 2.9283 | 2.9976 | 3.0479 |
| (0.167, 0.5, −0.25) | 1.1315 | 1.5083 | 2.0342 | 2.9291 | 2.9851 | 3.0903 |
| (0.333, −0.167, 0) | 1.1199 | 1.5101 | 2.0600 | 2.9411 | 3.0092 | 3.0473 |
| (0.333, −0.167, 0.25) | 1.1190 | 1.5122 | 2.0600 | 2.9386 | 2.9899 | 3.0729 |
| (0.167, 0.5, 0) | 1.1333 | 1.5092 | 2.0480 | 2.9306 | 2.9830 | 3.0600 |
| (0.5, 0.333, 0) | 1.1226 | 1.5148 | 2.0386 | 2.9310 | 3.0140 | 3.0567 |
| (0.333, 0.5, 0) | 1.1289 | 1.5149 | 2.0350 | 2.9315 | 2.9897 | 3.0650 |
| (0.5, 0.167, 0) | 1.1145 | 1.5107 | 2.0573 | 2.9364 | 3.0105 | 3.0512 |
| (0, 0.5, 0.25) | 1.1341 | 1.5067 | 2.0417 | 2.9326 | 2.9861 | 3.0706 |
| (0, 0.5, 0) | 1.1360 | 1.5067 | 2.0545 | 2.9330 | 2.9824 | 3.0543 |
| (0.5, 0.167, 0.25) | 1.1138 | 1.5125 | 2.0556 | 2.9544 | 3.0073 | 3.0464 |
| (0.5, 0.5, 0) | 1.1272 | 1.5182 | 2.0284 | 2.9345 | 2.9963 | 3.0666 |
| (0.5, 0.167, 0.5) | 1.1126 | 1.5135 | 2.0550 | 2.9471 | 2.9828 | 3.1020 |
| (0.167, 0.5, 0.5) | 1.1300 | 1.5107 | 2.0294 | 2.9357 | 3.0082 | 3.0763 |
| (0.167, −0.333, 0) | 1.1322 | 1.5085 | 2.0541 | 2.9364 | 3.0043 | 3.0433 |
| (0.333, −0.333, 0.25) | 1.1278 | 1.5165 | 2.0531 | 2.9396 | 3.0018 | 3.0430 |
| (0.333, 0.333, 0) | 1.1205 | 1.5102 | 2.0267 | 2.9370 | 3.0318 | 3.0686 |
| (0.167, −0.333, −0.25) | 1.1302 | 1.5083 | 2.0397 | 2.9383 | 3.0035 | 3.0781 |
| (0.333, −0.167, −0.25) | 1.1178 | 1.5111 | 2.0511 | 2.9523 | 3.0036 | 3.0614 |
| (0.333, −0.167, 0.5) | 1.1169 | 1.5133 | 2.0510 | 2.9556 | 2.9786 | 3.0959 |
| (0.5, 0.333, −0.25) | 1.1216 | 1.5163 | 2.0389 | 2.9390 | 3.0244 | 3.0436 |
| (0.333, 0, 0.25) | 1.1082 | 1.5107 | 2.0495 | 2.9577 | 2.9951 | 3.0804 |
| (0.333, 0, 0) | 1.1090 | 1.5090 | 2.0493 | 2.9573 | 3.0258 | 3.0496 |
| (0, 0.333, 0.5) | 1.1244 | 1.5026 | 2.0187 | 2.9412 | 3.0064 | 3.1034 |
| (0.167, −0.333, 0.25) | 1.1305 | 1.5112 | 2.0485 | 2.9496 | 2.9855 | 3.0558 |
| (0.167, 0.333, −0.25) | 1.1208 | 1.5016 | 2.0172 | 2.9424 | 3.0004 | 3.0960 |
| (0.167, 0.333, 0) | 1.1233 | 1.5028 | 2.0296 | 2.9427 | 3.0178 | 3.0807 |
| (0.333, 0.5, −0.25) | 1.1275 | 1.5153 | 2.0278 | 2.9434 | 2.9958 | 3.0918 |
| (0.333, 0.333, −0.25) | 1.1185 | 1.5098 | 2.0207 | 2.9444 | 3.0173 | 3.0674 |
| (0.333, −0.333, −0.25) | 1.1273 | 1.5147 | 2.0439 | 2.9444 | 3.0046 | 3.0634 |
| (0, 0.333, 0) | 1.1288 | 1.5025 | 2.0431 | 2.9451 | 3.0083 | 3.0623 |
| (0, 0.333, −0.25) | 1.1266 | 1.5029 | 2.0306 | 2.9452 | 2.9870 | 3.0917 |
| (0.333, −0.333, 0.5) | 1.1263 | 1.5177 | 2.0445 | 2.9617 | 3.0020 | 3.0534 |
| (0.167, 0.5, 0.25) | 1.1317 | 1.5115 | 2.0432 | 2.9454 | 3.0004 | 3.0454 |
| (0.333, 0.167, −0.25) | 1.1065 | 1.5076 | 2.0269 | 2.9457 | 3.0186 | 3.0925 |
| (0.167, −0.333, 0.5) | 1.1285 | 1.5110 | 2.0341 | 2.9466 | 2.9974 | 3.0796 |
| (0.333, 0, 0.5) | 1.1054 | 1.5110 | 2.0416 | 2.9561 | 2.9797 | 3.1343 |
| (0, 0.333, 0.25) | 1.1266 | 1.5023 | 2.0310 | 2.9485 | 3.0195 | 3.0720 |
| (0.333, 0, −0.25) | 1.1063 | 1.5093 | 2.0413 | 2.9518 | 3.0014 | 3.0927 |
| (0.167, −0.167, 0) | 1.1187 | 1.5054 | 2.0397 | 2.9620 | 3.0416 | 3.0520 |
| (0.333, 0.167, 0) | 1.1093 | 1.5080 | 2.0333 | 2.9512 | 3.0425 | 3.0737 |
| (0.5, 0.333, 0.5) | 1.1208 | 1.5189 | 2.0377 | 2.9734 | 3.0139 | 3.0583 |
| (0.5, 0.333, 0.25) | 1.1220 | 1.5173 | 2.0376 | 2.9598 | 3.0223 | 3.0622 |
| (0.167, 0.333, 0.5) | 1.1189 | 1.5032 | 2.0132 | 2.9532 | 3.0169 | 3.0934 |
| (0.333, 0.5, 0.25) | 1.1280 | 1.5182 | 2.0364 | 2.9539 | 3.0176 | 3.0428 |
| (0.167, −0.167, 0.25) | 1.1166 | 1.5075 | 2.0341 | 2.9661 | 3.0007 | 3.0839 |
| (0.333, 0.167, 0.25) | 1.1085 | 1.5101 | 2.0341 | 2.9711 | 3.0259 | 3.0717 |
| (0.5, 0.5, 0.25) | 1.1265 | 1.5206 | 2.0284 | 2.9569 | 3.0118 | 3.0686 |
| (0.167, 0.333, 0.25) | 1.1215 | 1.5044 | 2.0256 | 2.9601 | 3.0432 | 3.0610 |
| (0.333, 0.5, 0.5) | 1.1266 | 1.5187 | 2.0290 | 2.9636 | 3.0272 | 3.0592 |
| (0.5, 0.5, 0.5) | 1.1257 | 1.5230 | 2.0283 | 2.9832 | 3.0308 | 3.0637 |
| (0.333, 0.333, 0.25) | 1.1197 | 1.5131 | 2.0279 | 2.9641 | 3.0426 | 3.0738 |
| (0.333, 0.167, 0.5) | 1.1057 | 1.5098 | 2.0277 | 2.9676 | 2.9977 | 3.1052 |
| (0.167, −0.167, −0.25) | 1.1156 | 1.5055 | 2.0258 | 2.9678 | 3.0187 | 3.1014 |
| (0.167, 0.167, −0.25) | 1.1063 | 1.5002 | 2.0027 | 2.9671 | 3.0304 | 3.1067 |
| (0.333, 0.333, 0.5) | 1.1176 | 1.5128 | 2.0218 | 2.9726 | 3.0156 | 3.0791 |
| (0.167, −0.167, 0.5) | 1.1135 | 1.5076 | 2.0202 | 2.9726 | 2.9974 | 3.1059 |
| (0.167, 0.167, 0) | 1.1101 | 1.5009 | 2.0146 | 2.9710 | 3.0594 | 3.1103 |
| (0.167, 0, 0) | 1.1067 | 1.5040 | 2.0187 | 2.9851 | 3.0544 | 3.0941 |
| (0, 0.167, 0) | 1.1140 | 1.4989 | 2.0182 | 2.9773 | 3.0527 | 3.0881 |
| (0, 0.167, −0.25) | 1.1107 | 1.4994 | 2.0065 | 2.9742 | 3.0199 | 3.1158 |
| (0.167, 0, 0.25) | 1.1043 | 1.5055 | 2.0141 | 2.9862 | 3.0259 | 3.1117 |
| (0, 0.167, 0.5) | 1.1075 | 1.4993 | 1.9955 | 2.9780 | 3.0221 | 3.1204 |
| (0.167, 0.167, 0.25) | 1.1079 | 1.5022 | 2.0108 | 2.9848 | 3.0484 | 3.0917 |
| (0.167, 0.167, 0.5) | 1.1041 | 1.5014 | 1.9989 | 2.9804 | 3.0209 | 3.1084 |
| (0, 0.167, 0.25) | 1.1109 | 1.4989 | 2.0070 | 2.9850 | 3.0397 | 3.1034 |
| (0.167, 0, −0.25) | 1.1026 | 1.5039 | 2.0059 | 2.9847 | 3.0265 | 3.1207 |
| (0, 0, 0) | 1.1063 | 1.4996 | 2.0047 | 3.0001 | 3.0652 | 3.1148 |
| (0.167, 0, 0.5) | 1.1002 | 1.5054 | 2.0014 | 2.9877 | 3.0103 | 3.1358 |
| (0, 0, 0.25) | 1.1025 | 1.5000 | 1.9935 | 3.0002 | 3.0409 | 3.1261 |
| (0, 0, 0.5) | 1.0985 | 1.5004 | 1.9826 | 2.9984 | 3.0308 | 3.1415 |

BoltzTraP2 returned 2.0660 eV for the valence band's top and 2.9239 eV for the conduction band's bottom. Their difference is a gap of 0.858 eV, against 0.865 eV in the run that relaxed the cell, which had rVV10 and other settings. A semilocal gap is too narrow, and a hybrid functional widens it by mixing in exact exchange. In separate runs in our DFT code, the dielectric-dependent hybrid of r²SCAN made this state's gap 1.358 eV wider than r²SCAN did, so for transport the two sides were moved that much further apart. That matters only for carriers that heat excites across it, and leaves the masses as they are.

A series can swing between its points, so 40 further k-points beside the edges were calculated and kept out of the fit:

| k | V1 calculated | V1 fitted | C1 calculated | C1 fitted |
| --- | --- | --- | --- | --- |
| (−0.012, 0.493, −0.493) | 2.0292 | 2.0292 | 2.9240 | 2.9239 |
| (−0.009, −0.481, 0.461) | 2.0292 | 2.0292 | 2.9243 | 2.9243 |
| (0.032, 0.453, 0.476) | 2.0278 | 2.0278 | 2.9264 | 2.9263 |
| (0.059, −0.462, 0.398) | 2.0333 | 2.0333 | 2.9303 | 2.9309 |
| (0.155, 0.493, 0.007) | 2.0484 | 2.0484 | 2.9312 | 2.9313 |
| (0.158, −0.481, −0.039) | 2.0488 | 2.0487 | 2.9296 | 2.9292 |
| (0.199, 0.453, −0.024) | 2.0400 | 2.0400 | 2.9310 | 2.9312 |
| (0.226, −0.462, −0.102) | 2.0427 | 2.0428 | 2.9290 | 2.9281 |
| (0.155, 0.493, −0.243) | 2.0347 | 2.0346 | 2.9289 | 2.9288 |
| (0.158, −0.481, −0.289) | 2.0338 | 2.0338 | 2.9284 | 2.9287 |
| (0.199, 0.453, −0.274) | 2.0272 | 2.0271 | 2.9334 | 2.9333 |
| (0.226, −0.462, −0.352) | 2.0316 | 2.0316 | 2.9353 | 2.9363 |
| (0.322, −0.341, 0.007) | 2.0527 | 2.0527 | 2.9282 | 2.9282 |
| (0.325, −0.315, −0.039) | 2.0533 | 2.0533 | 2.9305 | 2.9304 |
| (0.365, −0.38, −0.024) | 2.0445 | 2.0446 | 2.9291 | 2.9289 |
| (0.392, −0.295, −0.102) | 2.0502 | 2.0501 | 2.9362 | 2.9359 |
| (0.322, −0.174, 0.007) | 2.0595 | 2.0595 | 2.9410 | 2.9411 |
| (0.325, −0.148, −0.039) | 2.0576 | 2.0576 | 2.9461 | 2.9458 |
| (0.365, −0.214, −0.024) | 2.0597 | 2.0596 | 2.9354 | 2.9354 |
| (0.392, −0.129, −0.102) | 2.0606 | 2.0606 | 2.9456 | 2.9450 |
| (0.322, −0.174, 0.257) | 2.0589 | 2.0588 | 2.9403 | 2.9405 |
| (0.325, −0.148, 0.211) | 2.0597 | 2.0597 | 2.9402 | 2.9403 |
| (0.365, −0.214, 0.226) | 2.0614 | 2.0613 | 2.9315 | 2.9316 |
| (0.392, −0.129, 0.148) | 2.0647 | 2.0646 | 2.9337 | 2.9336 |
| (0.488, −0.007, 0.007) | 2.0659 | 2.0660 | 2.9431 | 2.9431 |
| (0.491, 0.019, −0.039) | 2.0656 | 2.0656 | 2.9423 | 2.9423 |
| (−0.468, −0.047, −0.024) | 2.0636 | 2.0636 | 2.9443 | 2.9441 |
| (−0.441, 0.038, −0.102) | 2.0656 | 2.0655 | 2.9410 | 2.9409 |
| (0.488, −0.007, 0.257) | 2.0647 | 2.0647 | 2.9367 | 2.9367 |
| (0.491, 0.019, 0.211) | 2.0648 | 2.0648 | 2.9405 | 2.9406 |
| (−0.468, −0.047, 0.226) | 2.0615 | 2.0614 | 2.9341 | 2.9341 |
| (−0.441, 0.038, 0.148) | 2.0626 | 2.0626 | 2.9436 | 2.9435 |
| (0.488, −0.007, −0.493) | 2.0629 | 2.0629 | 2.9350 | 2.9351 |
| (0.491, 0.019, 0.461) | 2.0628 | 2.0628 | 2.9357 | 2.9358 |
| (−0.468, −0.047, 0.476) | 2.0604 | 2.0604 | 2.9365 | 2.9366 |
| (−0.441, 0.038, 0.398) | 2.0603 | 2.0603 | 2.9389 | 2.9399 |
| (0.488, 0.159, −0.243) | 2.0559 | 2.0559 | 2.9283 | 2.9283 |
| (0.491, 0.185, −0.289) | 2.0535 | 2.0535 | 2.9305 | 2.9308 |
| (−0.468, 0.12, −0.274) | 2.0629 | 2.0628 | 2.9290 | 2.9288 |
| (−0.441, 0.205, −0.352) | 2.0577 | 2.0576 | 2.9356 | 2.9366 |

Over all the bands, weighted by how near each level is to its edge, the root mean square miss is 0.8 meV. The series doesn't overshoot the calculated edges.

#### Valleys and band edges

A valley is a minimum of a band's distance from the gap. Minima with a barrier of under 15 meV between them count as one valley, which is placed at a point of symmetry if it holds one, and its depth is that of its lowest point. These lie within 0.3 eV of their edge. Copies are those that symmetry makes, less any that are joined in that way, and more copies or bands hold more carriers at the same energy.

| Carriers | k | Depth (eV) | Copies | Bands |
| --- | --- | --- | --- | --- |
| holes | (0.5, 0, 0) | 0.000 | 1 | 1 |
| electrons | (0, 0.5, 0.5) | 0.000 | 1 | 1 |
| electrons | (0.5, 0, 0.5) | 0.047 | 1 | 1 |
| electrons | (0.5, 0, 0) | 0.109 | 1 | 1 |
| electrons | (0.5, 0, 0) | 0.179 | 1 | 1 |
| electrons | (0.5, 0.5, 0) | 0.214 | 1 | 1 |
| electrons | (0.5, 0.5, 0.5) | 0.267 | 1 | 1 |
| electrons | (0.5, 0.5, 0.5) | 0.292 | 1 | 1 |

The highest valence band is 0.08 eV wide among the calculated points, and the lowest conduction band 0.08 eV.

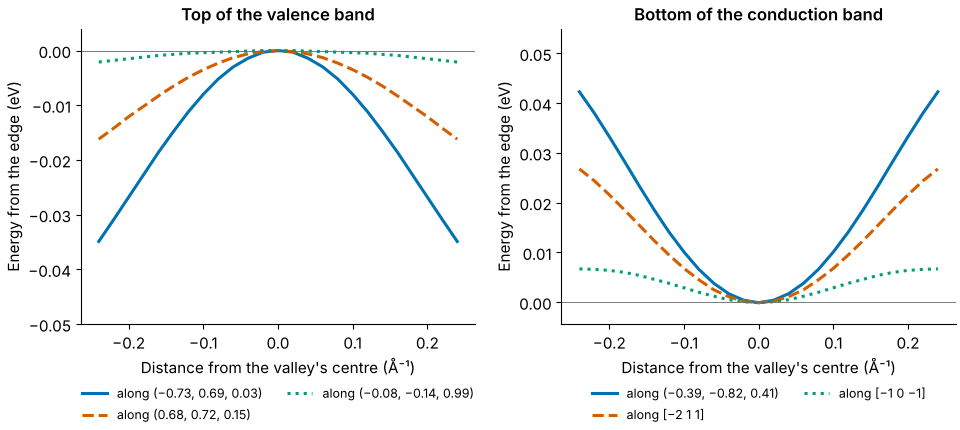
The interpolated bands of ordering F1-25 of NaLi6Cr8CuO28 (F1) near each edge, in r²SCAN, along the three principal axes of that side's conductivity. Thick lines are the band at the edge, and thin ones any of the next three that come into view. The two panels have their own scales.

The band at the holes' edge, in eV from that edge, through k = (0.5, 0, 0):

| Distance (Å⁻¹) | Along (−0.73, 0.69, 0.03) | Along (0.68, 0.72, 0.15) | Along (−0.08, −0.14, 0.99) |
| --- | --- | --- | --- |
| −0.24 | −0.0349 | −0.0162 | −0.0021 |
| −0.22 | −0.0309 | −0.0142 | −0.0018 |
| −0.20 | −0.0268 | −0.0121 | −0.0015 |
| −0.18 | −0.0227 | −0.0102 | −0.0012 |
| −0.16 | −0.0186 | −0.0083 | −0.0009 |
| −0.14 | −0.0148 | −0.0065 | −0.0007 |
| −0.12 | −0.0112 | −0.0049 | −0.0005 |
| −0.10 | −0.0080 | −0.0035 | −0.0004 |
| −0.08 | −0.0052 | −0.0023 | −0.0003 |
| −0.06 | −0.0030 | −0.0013 | −0.0002 |
| −0.04 | −0.0014 | −0.0006 | −0.0001 |
| −0.02 | −0.0003 | −0.0002 | 0.0000 |
| 0.00 | 0.0000 | 0.0000 | 0.0000 |
| 0.02 | −0.0003 | −0.0002 | 0.0000 |
| 0.04 | −0.0014 | −0.0006 | −0.0001 |
| 0.06 | −0.0030 | −0.0013 | −0.0002 |
| 0.08 | −0.0052 | −0.0023 | −0.0003 |
| 0.10 | −0.0080 | −0.0035 | −0.0004 |
| 0.12 | −0.0112 | −0.0049 | −0.0005 |
| 0.14 | −0.0148 | −0.0065 | −0.0007 |
| 0.16 | −0.0186 | −0.0083 | −0.0009 |
| 0.18 | −0.0227 | −0.0102 | −0.0012 |
| 0.20 | −0.0268 | −0.0121 | −0.0015 |
| 0.22 | −0.0309 | −0.0142 | −0.0018 |
| 0.24 | −0.0349 | −0.0162 | −0.0021 |

Its rise is its mean move away from the gap at ±0.04 Å⁻¹, and a parabola has m/mₑ = 3.81 eV Å² × k² over that rise. These masses are the fitted series' at this one point, and the next section's average over all the warm carriers. A rise that is smaller than the fit's miss of 0.8 meV gives only a rough one.

| Along | Rise (meV) | Mass (mₑ) |
| --- | --- | --- |
| (−0.73, 0.69, 0.03) | 1.40 | 4.4 |
| (0.68, 0.72, 0.15) | 0.60 | 10 |
| (−0.08, −0.14, 0.99) | 0.10 | flat |

The band at the electrons' edge, in eV from that edge, through k = (0, 0.5, 0.5):

| Distance (Å⁻¹) | Along (−0.39, −0.82, 0.41) | Along [−2 1 1] | Along [−1 0 −1] |
| --- | --- | --- | --- |
| −0.24 | 0.0423 | 0.0268 | 0.0067 |
| −0.22 | 0.0380 | 0.0244 | 0.0066 |
| −0.20 | 0.0333 | 0.0216 | 0.0064 |
| −0.18 | 0.0284 | 0.0186 | 0.0060 |
| −0.16 | 0.0234 | 0.0155 | 0.0054 |
| −0.14 | 0.0186 | 0.0124 | 0.0046 |
| −0.12 | 0.0141 | 0.0095 | 0.0038 |
| −0.10 | 0.0101 | 0.0068 | 0.0029 |
| −0.08 | 0.0066 | 0.0045 | 0.0020 |
| −0.06 | 0.0038 | 0.0025 | 0.0012 |
| −0.04 | 0.0017 | 0.0011 | 0.0005 |
| −0.02 | 0.0004 | 0.0002 | 0.0001 |
| 0.00 | −0.0001 | −0.0001 | −0.0001 |
| 0.02 | 0.0004 | 0.0002 | 0.0001 |
| 0.04 | 0.0017 | 0.0011 | 0.0005 |
| 0.06 | 0.0038 | 0.0025 | 0.0012 |
| 0.08 | 0.0066 | 0.0045 | 0.0020 |
| 0.10 | 0.0101 | 0.0068 | 0.0029 |
| 0.12 | 0.0141 | 0.0095 | 0.0038 |
| 0.14 | 0.0186 | 0.0124 | 0.0046 |
| 0.16 | 0.0234 | 0.0155 | 0.0054 |
| 0.18 | 0.0284 | 0.0186 | 0.0060 |
| 0.20 | 0.0333 | 0.0216 | 0.0064 |
| 0.22 | 0.0380 | 0.0244 | 0.0066 |
| 0.24 | 0.0423 | 0.0268 | 0.0067 |

Its rises and masses are found in the same way. A rise that is smaller than the fit's miss gives only a rough mass.

| Along | Rise (meV) | Mass (mₑ) |
| --- | --- | --- |
| (−0.39, −0.82, 0.41) | 1.80 | 3.4 |
| [−2 1 1] | 1.20 | 5.1 |
| [−1 0 −1] | 0.60 | 10 |

#### Effective masses

The mass that counts for conduction averages over every valley and band that the carriers occupy. With one time τ between collisions, σ = ne²τ/m, so the calculated σ/τ and n give the tensor 1/m without any knowledge of τ.

For holes at 300 K, BoltzTraP2 returned these densities and conductivities, with σ/τ in 10¹⁶ S/(m s):

| Fermi level into the band (eV) | Holes per cm³ | xx | xy | xz | yy | yz | zz |
| --- | --- | --- | --- | --- | --- | --- | --- |
| −0.300 | 1.14×10¹⁶ | 0.0014 | −0.0008 | 0.0000 | 0.0014 | 0.0001 | 0.0004 |
| −0.280 | 2.48×10¹⁶ | 0.0031 | −0.0016 | 0.0000 | 0.0029 | 0.0002 | 0.0009 |
| −0.260 | 5.37×10¹⁶ | 0.0068 | −0.0035 | −0.0001 | 0.0063 | 0.0003 | 0.0019 |
| −0.240 | 1.17×10¹⁷ | 0.0147 | −0.0077 | −0.0002 | 0.0138 | 0.0007 | 0.0041 |
| −0.220 | 2.53×10¹⁷ | 0.0319 | −0.0167 | −0.0004 | 0.0298 | 0.0016 | 0.0088 |
| −0.200 | 5.47×10¹⁷ | 0.0691 | −0.0361 | −0.0008 | 0.0647 | 0.0034 | 0.0192 |
| −0.180 | 1.19×10¹⁸ | 0.1498 | −0.0782 | −0.0018 | 0.1401 | 0.0073 | 0.0415 |
| −0.160 | 2.57×10¹⁸ | 0.3244 | −0.1695 | −0.0040 | 0.3034 | 0.0158 | 0.0899 |
| −0.140 | 5.56×10¹⁸ | 0.7018 | −0.3666 | −0.0086 | 0.6564 | 0.0341 | 0.1946 |
| −0.120 | 1.20×10¹⁹ | 1.5147 | −0.7911 | −0.0186 | 1.4171 | 0.0737 | 0.4203 |
| −0.100 | 2.59×10¹⁹ | 3.2532 | −1.6989 | −0.0402 | 3.0448 | 0.1584 | 0.9035 |
| −0.080 | 5.56×10¹⁹ | 6.9141 | −3.6092 | −0.0868 | 6.4771 | 0.3371 | 1.9244 |

Between those rows, the 1.0×10¹⁷ holes per cm³ of a net doping of 10¹⁷ have this σ/τ, in the same unit:

```
    0.012632    -0.006599    -0.000154
   -0.006599     0.011814     0.000614
   -0.000154     0.000614     0.003502
```

Dividing by ne²/mₑ = 0.2818, also in that unit, gives 1/m in 1/mₑ:

```
    0.04483    -0.02342    -0.00055
   -0.02342     0.04192     0.00218
   -0.00055     0.00218     0.01243
```

Its principal masses are 15 along (0.73, −0.69, −0.03), over 30 along (0.68, 0.72, 0.15) and over 30 along (−0.08, −0.14, 0.99). The conductivity mass of grains side by side is their harmonic mean, 30.2 mₑ, which says only that the band is flat and its carriers are localised. The Fermi level lies 0.244 eV from the edge, inside the gap, where one parabolic band of free electrons would hold 2.00×10¹⁵ per cm³. The density-of-states mass is therefore (1.00×10¹⁷/2.00×10¹⁵)^(2/3) = 13.6 mₑ.

With four different tenths of the k-points left out of the fit, though never the two at the edges, the conductivity mass is 30.30, 30.42, 30.28 and 30.32. Its largest change, 0.18 mₑ, is taken as the error from the sampling.

For electrons at 300 K, BoltzTraP2 returned these densities and conductivities, with σ/τ in 10¹⁶ S/(m s):

| Fermi level into the band (eV) | Electrons per cm³ | xx | xy | xz | yy | yz | zz |
| --- | --- | --- | --- | --- | --- | --- | --- |
| −0.306 | 1.13×10¹⁶ | 0.0013 | 0.0002 | −0.0002 | 0.0018 | −0.0002 | 0.0013 |
| −0.286 | 2.44×10¹⁶ | 0.0028 | 0.0005 | −0.0004 | 0.0038 | −0.0005 | 0.0029 |
| −0.266 | 5.29×10¹⁶ | 0.0061 | 0.0010 | −0.0009 | 0.0082 | −0.0011 | 0.0062 |
| −0.246 | 1.15×10¹⁷ | 0.0133 | 0.0022 | −0.0020 | 0.0179 | −0.0025 | 0.0134 |
| −0.226 | 2.48×10¹⁷ | 0.0289 | 0.0049 | −0.0043 | 0.0387 | −0.0053 | 0.0290 |
| −0.206 | 5.39×10¹⁷ | 0.0626 | 0.0105 | −0.0093 | 0.0840 | −0.0115 | 0.0629 |
| −0.186 | 1.17×10¹⁸ | 0.1356 | 0.0228 | −0.0202 | 0.1820 | −0.0250 | 0.1364 |
| −0.166 | 2.53×10¹⁸ | 0.2937 | 0.0494 | −0.0438 | 0.3942 | −0.0542 | 0.2955 |
| −0.146 | 5.48×10¹⁸ | 0.6357 | 0.1069 | −0.0948 | 0.8535 | −0.1173 | 0.6395 |
| −0.126 | 1.19×10¹⁹ | 1.3741 | 0.2310 | −0.2047 | 1.8452 | −0.2534 | 1.3820 |
| −0.106 | 2.56×10¹⁹ | 2.9599 | 0.4969 | −0.4395 | 3.9768 | −0.5456 | 2.9760 |
| −0.086 | 5.50×10¹⁹ | 6.3305 | 1.0596 | −0.9334 | 8.5146 | −1.1655 | 6.3598 |

Between those rows, the 1.0×10¹⁷ electrons per cm³ of a net doping of 10¹⁷ have this σ/τ, in the same unit:

```
    0.011617     0.001955    -0.001735
    0.001955     0.015593    -0.002144
   -0.001735    -0.002144     0.011688
```

Dividing by ne²/mₑ = 0.2818, also in that unit, gives 1/m in 1/mₑ:

```
    0.04122     0.00694    -0.00616
    0.00694     0.05533    -0.00761
   -0.00616    -0.00761     0.04148
```

Its principal masses are 16 along (0.39, 0.82, −0.41), 25 along [2 −1 −1] and 28 along [1 0 1]. The conductivity mass of grains side by side is their harmonic mean, 21.7 mₑ. The Fermi level lies 0.249 eV from the edge, inside the gap, where one parabolic band of free electrons would hold 1.62×10¹⁵ per cm³. The density-of-states mass is therefore (1.00×10¹⁷/1.62×10¹⁵)^(2/3) = 15.6 mₑ.

With four different tenths of the k-points left out of the fit, though never the two at the edges, the conductivity mass is 21.90, 21.73, 21.89 and 21.74. Its largest change, 0.16 mₑ, is taken as the error from the sampling. BoltzTraP2's four fits and sums, for both carriers, took 19 s on 4 CPUs (AMD EPYC).

Hotter carriers reach further from the edge, where a band is no longer a parabola and other valleys begin:

| Carriers | T (K) | Lightest | Middle | Heaviest | Conductivity mass | Density-of-states mass |
| --- | --- | --- | --- | --- | --- | --- |
| holes | 300 | 14.9 | over 30 | over 30 | over 30 | 13.6 |
| holes | 600 | 28.3 | over 30 | over 30 | over 30 | 9.42 |
| holes | 900 | over 30 | over 30 | over 30 | over 30 | 7.11 |
| electrons | 300 | 16.0 | 24.7 | 28.4 | 21.7 | 15.6 |
| electrons | 600 | 26.6 | over 30 | over 30 | over 30 | 12.6 |
| electrons | 900 | over 30 | over 30 | over 30 | over 30 | 11.0 |

#### The undoped crystal

A band holds carriers as N = 2(m kT/2πħ²)^(3/2) levels at its edge would, with m the density-of-states mass above. Heat then excites nᵢ = √(N_c N_v) exp(−E_g/2kT) of each kind. The gap is 0.858 + 1.358 = 2.216 eV, with the correction from the dielectric-dependent hybrid of r²SCAN, and is kept at its value for atoms at rest. Hybrids differ in how much exact exchange they mix in, and so in the gap. In the calculation of this polymorph's optics, HSE06 widens it by 1.549 − 0.853 = 0.696 eV. That would multiply nᵢ at 300 K by exp((1.358 − 0.696) eV/2kT), which is about 3.6×10⁵, and shows how uncertain nᵢ is.

| T (K) | N_c (per cm³) | N_v (per cm³) | E_g/2kT | nᵢ (per cm³) | Fermi level above the valence top (eV) |
| --- | --- | --- | --- | --- | --- |
| 300 | 1.55×10²¹ | 1.25×10²¹ | 42.86 | 340 | 1.105 |
| 600 | 3.17×10²¹ | 2.05×10²¹ | 21.43 | 1.26×10¹² | 1.097 |
| 900 | 4.78×10²¹ | 2.47×10²¹ | 14.29 | 2.15×10¹⁵ | 1.082 |

### Ordering F1-40

#### The bands

The cell, in Å, is the one relaxed in r²SCAN+rVV10, with 44 atoms. Tensors below are in its Cartesian frame, directions in square brackets are the nearest short multiples of its vectors, within 8°, and k-points are fractions of its reciprocal vectors.

```
    7.7034    -0.0108    -0.0017
    3.6309     7.1625     0.0045
    2.5398     1.2389     9.6993
```

The density was found in r²SCAN without spin–orbit coupling, in VASP, with plane waves to 500 eV on a 4×4×3 mesh. rVV10, which serves the forces, is left out.

VASP printed these iterations, with the energy, its change and the residuals:

```
       N       E                     dE             d eps       ncg     rms          rms(c)
DAV:   1    -0.447538872947E+03   -0.44754E+03   -0.58292E+01 18224   0.446E+01    0.747E+01
DAV:   2    -0.655750939503E+03   -0.20821E+03   -0.64142E+02 19416   0.264E+02    0.537E+02
DAV:   3    -0.652882136724E+03    0.28688E+01   -0.29404E+02 19992   0.867E+01    0.373E+02
DAV:   4    -0.575958346910E+03    0.76924E+02   -0.18888E+02 19464   0.141E+02    0.223E+02
DAV:   5    -0.489333723428E+03    0.86625E+02   -0.24603E+02 17888   0.186E+02    0.135E+02
DAV:   6    -0.443918372184E+03    0.45415E+02   -0.72875E+01 19024   0.504E+01    0.353E+01
DAV:   7    -0.439614750721E+03    0.43036E+01   -0.96925E+00 19072   0.311E+01    0.266E+01
DAV:   8    -0.436616598336E+03    0.29982E+01   -0.22913E+00 19392   0.144E+01    0.204E+01
DAV:   9    -0.434615652588E+03    0.20009E+01   -0.87109E-01 19752   0.884E+00    0.168E+01
DAV:  10    -0.432029797235E+03    0.25859E+01   -0.10984E+00 19592   0.814E+00    0.129E+01
DAV:  11    -0.429154588700E+03    0.28752E+01   -0.18147E+00 18688   0.126E+01    0.951E+00
DAV:  12    -0.428047163664E+03    0.11074E+01   -0.89015E-01 18384   0.116E+01    0.870E+00
DAV:  13    -0.427712692675E+03    0.33447E+00   -0.57877E-01 19064   0.609E+00    0.786E+00
DAV:  14    -0.427368487877E+03    0.34420E+00   -0.12772E-01 19368   0.469E+00    0.652E+00
DAV:  15    -0.426676989416E+03    0.69150E+00   -0.24274E-01 17504   0.964E+00    0.455E+00
DAV:  16    -0.426524850888E+03    0.15214E+00   -0.63104E-01 20016   0.477E+00    0.374E+00
DAV:  17    -0.426617186453E+03   -0.92336E-01   -0.15277E-01 15952   0.345E+00    0.360E+00
DAV:  18    -0.426515995836E+03    0.10119E+00   -0.29335E-01 16744   0.573E+00    0.427E+00
DAV:  19    -0.426539737399E+03   -0.23742E-01   -0.10717E-01 19768   0.156E+00    0.482E+00
DAV:  20    -0.426518483004E+03    0.21254E-01   -0.32172E-01 18280   0.452E+00    0.270E+00
DAV:  21    -0.426556523869E+03   -0.38041E-01   -0.15328E-01 19760   0.394E+00    0.263E+00
DAV:  22    -0.426475716855E+03    0.80807E-01   -0.13115E-01 18344   0.324E+00    0.130E+00
DAV:  23    -0.426480602989E+03   -0.48861E-02   -0.19090E-02 16912   0.807E-01    0.127E+00
DAV:  24    -0.426477144323E+03    0.34587E-02   -0.31413E-03 14360   0.595E-01    0.121E+00
DAV:  25    -0.426483301066E+03   -0.61567E-02   -0.56070E-03 17352   0.630E-01    0.111E+00
DAV:  26    -0.426475415396E+03    0.78857E-02   -0.61828E-03 15944   0.750E-01    0.700E-01
DAV:  27    -0.426474390851E+03    0.10245E-02   -0.64573E-03 15808   0.526E-01    0.720E-01
DAV:  28    -0.426474593388E+03   -0.20254E-03   -0.10490E-03 13000   0.196E-01    0.735E-01
DAV:  29    -0.426474367068E+03    0.22632E-03   -0.12736E-04  6248   0.122E-01    0.672E-01
DAV:  30    -0.426474078328E+03    0.28874E-03   -0.42352E-04 10576   0.240E-01    0.483E-01
DAV:  31    -0.426474088616E+03   -0.10288E-04   -0.44845E-04  9576   0.152E-01    0.378E-01
DAV:  32    -0.426474033850E+03    0.54766E-04   -0.65489E-05  5800   0.127E-01    0.353E-01
DAV:  33    -0.426474035384E+03   -0.15340E-05   -0.19073E-04  6448   0.137E-01    0.358E-01
DAV:  34    -0.426473918255E+03    0.11713E-03   -0.39871E-05  5824   0.778E-02    0.303E-01
DAV:  35    -0.426473708833E+03    0.20942E-03   -0.14065E-04  6240   0.122E-01    0.177E-01
DAV:  36    -0.426473612015E+03    0.96818E-04   -0.12052E-04  6392   0.852E-02    0.140E-01
DAV:  37    -0.426473583067E+03    0.28948E-04   -0.74969E-05  6512   0.922E-02    0.128E-01
DAV:  38    -0.426473582795E+03    0.27275E-06   -0.50014E-05  5800   0.716E-02
   1 F= -.42647358E+03 E0= -.42647358E+03  d E =-.173537E-32
```

Transport needs the bands' slopes within a few kT of each edge, which a uniform mesh smooths over where a valley is narrow. So the levels were found on a 6×6×4 mesh. No band bends sharply enough near an edge to need a finer spacing there. The mesh has 76 distinct k-points. 5 valence and 17 conduction bands come within 1.2 eV of the edges, and BoltzTraP2 fitted each by a Fourier series that reaches 79 Å in real space. The density, the levels and the fit took 9998 s on 16 CPUs (AMD EPYC).

These are the levels in eV that VASP returned at those k-points, beginning with the nearest to either edge. V1 is the highest valence level and C1 the lowest conduction level.

| k | V3 | V2 | V1 | C1 | C2 | C3 |
| --- | --- | --- | --- | --- | --- | --- |
| (0.5, 0, 0) | 1.1217 | 1.7218 | 2.1596 | 2.9710 | 3.0814 | 3.0917 |
| (0.167, 0.5, 0) | 1.1214 | 1.7808 | 2.1188 | 2.9577 | 3.0020 | 3.1358 |
| (0.333, 0.5, 0) | 1.1080 | 1.7882 | 2.1006 | 2.9580 | 3.0116 | 3.1078 |
| (0.5, 0.5, 0) | 1.1029 | 1.7920 | 2.0910 | 2.9595 | 3.0242 | 3.0852 |
| (0, 0.5, 0) | 1.1289 | 1.7773 | 2.1273 | 2.9598 | 2.9996 | 3.1563 |
| (0.333, −0.333, 0) | 1.1164 | 1.7718 | 2.1264 | 2.9678 | 3.0115 | 3.1157 |
| (0.333, −0.167, 0) | 1.1236 | 1.7388 | 2.1471 | 2.9859 | 3.0327 | 3.1207 |
| (0.5, 0.167, 0) | 1.1166 | 1.7378 | 2.1428 | 2.9761 | 3.0555 | 3.0929 |
| (0.5, 0.333, 0) | 1.1069 | 1.7727 | 2.1087 | 2.9740 | 3.0268 | 3.0845 |
| (0.333, 0.5, −0.25) | 1.1068 | 1.7915 | 2.0820 | 2.9741 | 3.0287 | 3.1271 |
| (0.167, 0.5, 0.25) | 1.1196 | 1.7855 | 2.0943 | 2.9756 | 3.0234 | 3.1220 |
| (0.167, 0.5, −0.25) | 1.1205 | 1.7835 | 2.0964 | 2.9757 | 3.0130 | 3.1595 |
| (0.333, 0, 0) | 1.1218 | 1.7238 | 2.1401 | 2.9915 | 3.0657 | 3.1241 |
| (0.167, −0.333, 0) | 1.1271 | 1.7672 | 2.1300 | 2.9768 | 3.0088 | 3.1433 |
| (0, 0.5, 0.25) | 1.1275 | 1.7806 | 2.1020 | 2.9774 | 3.0132 | 3.1506 |
| (0.5, 0, 0.25) | 1.1219 | 1.7258 | 2.1357 | 2.9809 | 3.0593 | 3.1252 |
| (0.5, 0.167, 0.25) | 1.1170 | 1.7420 | 2.1201 | 2.9828 | 3.0727 | 3.1009 |
| (0.333, 0.5, 0.25) | 1.1064 | 1.7939 | 2.0792 | 2.9833 | 3.0302 | 3.0956 |
| (0.5, 0.5, 0.25) | 1.1017 | 1.7969 | 2.0725 | 2.9833 | 3.0380 | 3.0946 |
| (0.5, 0.333, −0.25) | 1.1048 | 1.7775 | 2.0901 | 2.9844 | 3.0370 | 3.1049 |
| (0, 0.333, 0) | 1.1264 | 1.7621 | 2.1177 | 2.9846 | 3.0157 | 3.1588 |
| (0.333, −0.333, 0.25) | 1.1156 | 1.7765 | 2.1033 | 2.9851 | 3.0223 | 3.1219 |
| (0.333, −0.333, −0.25) | 1.1159 | 1.7753 | 2.1030 | 2.9889 | 3.0307 | 3.1198 |
| (0.333, 0.333, −0.25) | 1.1044 | 1.7721 | 2.0809 | 2.9891 | 3.0394 | 3.1173 |
| (0.167, 0.333, 0) | 1.1157 | 1.7627 | 2.1014 | 2.9899 | 3.0190 | 3.1268 |
| (0.5, 0.167, −0.25) | 1.1156 | 1.7423 | 2.1209 | 2.9899 | 3.0408 | 3.1179 |
| (0.5, 0, 0.5) | 1.1221 | 1.7299 | 2.1123 | 2.9915 | 3.0428 | 3.1510 |
| (0.167, −0.333, 0.25) | 1.1269 | 1.7709 | 2.1058 | 2.9916 | 3.0225 | 3.1340 |
| (0.333, 0.333, 0) | 1.1069 | 1.7687 | 2.0961 | 2.9923 | 3.0198 | 3.0926 |
| (0.333, −0.167, −0.25) | 1.1228 | 1.7427 | 2.1220 | 2.9926 | 3.0679 | 3.1142 |
| (0.333, −0.167, 0.25) | 1.1241 | 1.7429 | 2.1232 | 3.0009 | 3.0289 | 3.1358 |
| (0.167, −0.167, 0) | 1.1265 | 1.7386 | 2.1230 | 3.0163 | 3.0366 | 3.1453 |
| (0.167, 0.5, 0.5) | 1.1182 | 1.7886 | 2.0718 | 2.9933 | 3.0388 | 3.1237 |
| (0, 0.5, 0.5) | 1.1257 | 1.7844 | 2.0768 | 2.9944 | 3.0290 | 3.1370 |
| (0.167, 0.333, −0.25) | 1.1149 | 1.7649 | 2.0848 | 2.9945 | 3.0274 | 3.1597 |
| (0.5, 0.333, 0.25) | 1.1069 | 1.7775 | 2.0881 | 2.9961 | 3.0425 | 3.0918 |
| (0.5, 0.167, 0.5) | 1.1161 | 1.7465 | 2.0986 | 2.9971 | 3.0453 | 3.1356 |
| (0, 0.333, −0.25) | 1.1265 | 1.7648 | 2.0964 | 2.9976 | 3.0226 | 3.1606 |
| (0.333, 0, 0.25) | 1.1225 | 1.7280 | 2.1182 | 2.9997 | 3.0502 | 3.1543 |
| (0.333, 0, −0.25) | 1.1205 | 1.7283 | 2.1173 | 2.9984 | 3.0953 | 3.1090 |
| (0.167, 0.333, 0.25) | 1.1128 | 1.7688 | 2.0790 | 3.0011 | 3.0416 | 3.1302 |
| (0.333, 0.167, 0) | 1.1134 | 1.7378 | 2.1145 | 3.0014 | 3.0615 | 3.1030 |
| (0, 0.333, 0.25) | 1.1240 | 1.7670 | 2.0926 | 3.0014 | 3.0299 | 3.1562 |
| (0.167, −0.333, −0.25) | 1.1255 | 1.7711 | 2.1042 | 3.0016 | 3.0175 | 3.1529 |
| (0.333, 0.5, 0.5) | 1.1052 | 1.7975 | 2.0604 | 3.0019 | 3.0523 | 3.1078 |
| (0.333, 0.167, 0.25) | 1.1131 | 1.7431 | 2.0946 | 3.0036 | 3.0596 | 3.1343 |
| (0.167, 0.333, 0.5) | 1.1115 | 1.7713 | 2.0623 | 3.0052 | 3.0521 | 3.1419 |
| (0.333, −0.167, 0.5) | 1.1232 | 1.7469 | 2.0985 | 3.0052 | 3.0651 | 3.1233 |
| (0.333, 0, 0.5) | 1.1210 | 1.7325 | 2.0957 | 3.0074 | 3.0618 | 3.1518 |
| (0.333, 0.167, −0.25) | 1.1112 | 1.7420 | 2.0967 | 3.0081 | 3.0635 | 3.1139 |
| (0.333, 0.333, 0.5) | 1.1028 | 1.7786 | 2.0605 | 3.0089 | 3.0511 | 3.1210 |
| (0.333, −0.333, 0.5) | 1.1151 | 1.7802 | 2.0802 | 3.0094 | 3.0480 | 3.1075 |
| (0.5, 0.333, 0.5) | 1.1051 | 1.7824 | 2.0697 | 3.0101 | 3.0475 | 3.1128 |
| (0, 0.333, 0.5) | 1.1236 | 1.7700 | 2.0714 | 3.0113 | 3.0422 | 3.1477 |
| (0.333, 0.333, 0.25) | 1.1057 | 1.7751 | 2.0757 | 3.0119 | 3.0377 | 3.0925 |
| (0.167, 0, 0) | 1.1210 | 1.7251 | 2.1030 | 3.0317 | 3.0722 | 3.1529 |
| (0.5, 0.5, 0.5) | 1.1009 | 1.8021 | 2.0540 | 3.0131 | 3.0525 | 3.1112 |
| (0.167, −0.333, 0.5) | 1.1249 | 1.7750 | 2.0800 | 3.0144 | 3.0407 | 3.1218 |
| (0.333, 0.167, 0.5) | 1.1104 | 1.7473 | 2.0770 | 3.0145 | 3.0510 | 3.1468 |
| (0.167, −0.167, 0.25) | 1.1272 | 1.7425 | 2.1012 | 3.0263 | 3.0455 | 3.1413 |
| (0.167, −0.167, −0.25) | 1.1248 | 1.7438 | 2.0986 | 3.0265 | 3.0536 | 3.1535 |
| (0, 0.167, 0) | 1.1220 | 1.7356 | 2.0968 | 3.0290 | 3.0559 | 3.1685 |
| (0.167, 0.167, 0) | 1.1158 | 1.7359 | 2.0925 | 3.0288 | 3.0578 | 3.1389 |
| (0.167, 0.167, 0.25) | 1.1137 | 1.7419 | 2.0729 | 3.0276 | 3.0646 | 3.1727 |
| (0, 0, 0) | 1.1201 | 1.7243 | 2.0855 | 3.0471 | 3.0858 | 3.1756 |
| (0.167, −0.167, 0.5) | 1.1252 | 1.7478 | 2.0770 | 3.0313 | 3.0791 | 3.1318 |
| (0.167, 0, 0.25) | 1.1207 | 1.7300 | 2.0838 | 3.0343 | 3.0727 | 3.1657 |
| (0.167, 0, −0.25) | 1.1196 | 1.7305 | 2.0830 | 3.0379 | 3.0878 | 3.1495 |
| (0.167, 0.167, −0.25) | 1.1147 | 1.7396 | 2.0766 | 3.0360 | 3.0578 | 3.1528 |
| (0, 0.167, −0.25) | 1.1224 | 1.7394 | 2.0788 | 3.0429 | 3.0545 | 3.1621 |
| (0.167, 0.167, 0.5) | 1.1121 | 1.7457 | 2.0571 | 3.0397 | 3.0616 | 3.1696 |
| (0, 0.167, 0.25) | 1.1199 | 1.7417 | 2.0752 | 3.0413 | 3.0592 | 3.1701 |
| (0.167, 0, 0.5) | 1.1190 | 1.7354 | 2.0640 | 3.0418 | 3.0903 | 3.1590 |
| (0, 0, 0.25) | 1.1193 | 1.7299 | 2.0671 | 3.0552 | 3.0880 | 3.1595 |
| (0, 0.167, 0.5) | 1.1199 | 1.7456 | 2.0573 | 3.0495 | 3.0667 | 3.1679 |
| (0, 0, 0.5) | 1.1183 | 1.7355 | 2.0487 | 3.0608 | 3.0952 | 3.1687 |

BoltzTraP2 returned 2.1596 eV for the valence band's top and 2.9563 eV for the conduction band's bottom. Their difference is a gap of 0.797 eV, against 0.820 eV in the run that relaxed the cell, which had rVV10 and other settings. A semilocal gap is too narrow, and a hybrid functional widens it by mixing in exact exchange. In separate runs in our DFT code, the dielectric-dependent hybrid of r²SCAN made this state's gap 1.382 eV wider than r²SCAN did, so for transport the two sides were moved that much further apart. That matters only for carriers that heat excites across it, and leaves the masses as they are.

A series can swing between its points, so 40 further k-points beside the edges were calculated and kept out of the fit:

| k | V1 calculated | V1 fitted | C1 calculated | C1 fitted |
| --- | --- | --- | --- | --- |
| (−0.012, 0.493, 0.007) | 2.1273 | 2.1273 | 2.9598 | 2.9598 |
| (−0.009, −0.481, −0.039) | 2.1262 | 2.1262 | 2.9607 | 2.9607 |
| (0.032, 0.453, −0.024) | 2.1250 | 2.1249 | 2.9622 | 2.9620 |
| (0.059, −0.462, −0.102) | 2.1221 | 2.1220 | 2.9655 | 2.9648 |
| (0.155, 0.493, 0.007) | 2.1192 | 2.1191 | 2.9582 | 2.9581 |
| (0.158, −0.481, −0.039) | 2.1209 | 2.1208 | 2.9587 | 2.9584 |
| (0.199, 0.453, −0.024) | 2.1105 | 2.1104 | 2.9619 | 2.9617 |
| (0.226, −0.462, −0.102) | 2.1131 | 2.1131 | 2.9614 | 2.9612 |
| (0.322, −0.007, 0.007) | 2.1385 | 2.1385 | 2.9940 | 2.9940 |
| (0.325, 0.019, −0.039) | 2.1350 | 2.1350 | 2.9944 | 2.9947 |
| (0.365, −0.047, −0.024) | 2.1499 | 2.1499 | 2.9833 | 2.9836 |
| (0.392, 0.038, −0.102) | 2.1422 | 2.1421 | 2.9832 | 2.9835 |
| (0.322, 0.493, 0.007) | 2.1010 | 2.1010 | 2.9585 | 2.9587 |
| (0.325, −0.481, −0.039) | 2.1034 | 2.1034 | 2.9571 | 2.9567 |
| (0.365, 0.453, −0.024) | 2.0945 | 2.0944 | 2.9628 | 2.9639 |
| (0.392, −0.462, −0.102) | 2.0955 | 2.0957 | 2.9617 | 2.9616 |
| (0.322, −0.341, 0.007) | 2.1260 | 2.1261 | 2.9669 | 2.9671 |
| (0.325, −0.315, −0.039) | 2.1294 | 2.1293 | 2.9723 | 2.9717 |
| (0.365, −0.38, −0.024) | 2.1145 | 2.1146 | 2.9626 | 2.9625 |
| (0.392, −0.295, −0.102) | 2.1239 | 2.1237 | 2.9764 | 2.9751 |
| (0.322, −0.174, 0.007) | 2.1459 | 2.1458 | 2.9875 | 2.9874 |
| (0.325, −0.148, −0.039) | 2.1461 | 2.1460 | 2.9879 | 2.9881 |
| (0.365, −0.214, −0.024) | 2.1436 | 2.1434 | 2.9795 | 2.9787 |
| (0.392, −0.129, −0.102) | 2.1476 | 2.1475 | 2.9788 | 2.9785 |
| (0.488, −0.007, 0.007) | 2.1596 | 2.1595 | 2.9711 | 2.9711 |
| (0.491, 0.019, −0.039) | 2.1585 | 2.1584 | 2.9715 | 2.9716 |
| (−0.468, −0.047, −0.024) | 2.1558 | 2.1557 | 2.9727 | 2.9725 |
| (−0.441, 0.038, −0.102) | 2.1534 | 2.1532 | 2.9763 | 2.9767 |
| (0.488, −0.007, 0.257) | 2.1346 | 2.1346 | 2.9818 | 2.9820 |
| (0.491, 0.019, 0.211) | 2.1411 | 2.1410 | 2.9782 | 2.9777 |
| (−0.468, −0.047, 0.226) | 2.1361 | 2.1361 | 2.9822 | 2.9827 |
| (−0.441, 0.038, 0.148) | 2.1482 | 2.1481 | 2.9761 | 2.9756 |
| (0.488, 0.159, 0.007) | 2.1426 | 2.1426 | 2.9764 | 2.9764 |
| (0.491, 0.185, −0.039) | 2.1376 | 2.1375 | 2.9782 | 2.9783 |
| (−0.468, 0.12, −0.024) | 2.1528 | 2.1527 | 2.9741 | 2.9744 |
| (−0.441, 0.205, −0.102) | 2.1375 | 2.1374 | 2.9792 | 2.9791 |
| (0.488, 0.493, 0.007) | 2.0910 | 2.0910 | 2.9597 | 2.9597 |
| (0.491, −0.481, −0.039) | 2.0908 | 2.0909 | 2.9606 | 2.9607 |
| (−0.468, 0.453, −0.024) | 2.0938 | 2.0940 | 2.9600 | 2.9604 |
| (−0.441, −0.462, −0.102) | 2.0873 | 2.0874 | 2.9693 | 2.9702 |

Over all the bands, weighted by how near each level is to its edge, the root mean square miss is 1.1 meV. The series overshoots the calculated edges by 1 meV at most.

#### Valleys and band edges

A valley is a minimum of a band's distance from the gap. Minima with a barrier of under 15 meV between them count as one valley, which is placed at a point of symmetry if it holds one, and its depth is that of its lowest point. These lie within 0.3 eV of their edge. Copies are those that symmetry makes, less any that are joined in that way, and more copies or bands hold more carriers at the same energy.

| Carriers | k | Depth (eV) | Copies | Bands |
| --- | --- | --- | --- | --- |
| holes | (0.5, 0, 0) | 0.000 | 1 | 1 |
| electrons | (0.5, 0.5, 0) | 0.000 | 1 | 1 |
| electrons | (0, 0.5, 0) | 0.043 | 1 | 1 |
| electrons | (0.5, 0.5, 0) | 0.124 | 1 | 1 |
| electrons | (0.5, 0.5, 0.5) | 0.184 | 1 | 1 |
| electrons | (0.5, 0.5, 0.5) | 0.262 | 1 | 1 |
| electrons | (0.5, 0.5, 0.5) | 0.282 | 1 | 1 |

The highest valence band is 0.11 eV wide among the calculated points, and the lowest conduction band 0.10 eV.

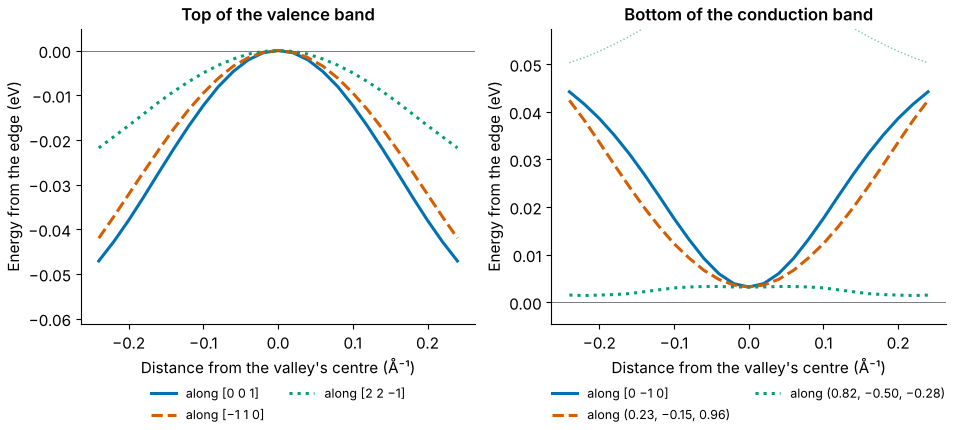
The interpolated bands of ordering F1-40 of NaLi6Cr8CuO28 (F1) near each edge, in r²SCAN, along the three principal axes of that side's conductivity. Thick lines are the band at the edge, and thin ones any of the next three that come into view. The two panels have their own scales.

The band at the holes' edge, in eV from that edge, through k = (0.5, 0, 0):

| Distance (Å⁻¹) | Along [0 0 1] | Along [−1 1 0] | Along [2 2 −1] |
| --- | --- | --- | --- |
| −0.24 | −0.0471 | −0.0420 | −0.0218 |
| −0.22 | −0.0428 | −0.0372 | −0.0193 |
| −0.20 | −0.0380 | −0.0322 | −0.0168 |
| −0.18 | −0.0328 | −0.0272 | −0.0142 |
| −0.16 | −0.0274 | −0.0223 | −0.0116 |
| −0.14 | −0.0221 | −0.0176 | −0.0092 |
| −0.12 | −0.0170 | −0.0133 | −0.0070 |
| −0.10 | −0.0123 | −0.0095 | −0.0050 |
| −0.08 | −0.0081 | −0.0062 | −0.0033 |
| −0.06 | −0.0047 | −0.0035 | −0.0019 |
| −0.04 | −0.0021 | −0.0016 | −0.0008 |
| −0.02 | −0.0005 | −0.0004 | −0.0002 |
| 0.00 | 0.0000 | 0.0000 | 0.0000 |
| 0.02 | −0.0005 | −0.0004 | −0.0002 |
| 0.04 | −0.0021 | −0.0016 | −0.0008 |
| 0.06 | −0.0047 | −0.0035 | −0.0019 |
| 0.08 | −0.0081 | −0.0062 | −0.0033 |
| 0.10 | −0.0123 | −0.0095 | −0.0050 |
| 0.12 | −0.0170 | −0.0133 | −0.0070 |
| 0.14 | −0.0221 | −0.0176 | −0.0092 |
| 0.16 | −0.0274 | −0.0223 | −0.0116 |
| 0.18 | −0.0328 | −0.0272 | −0.0142 |
| 0.20 | −0.0380 | −0.0322 | −0.0168 |
| 0.22 | −0.0428 | −0.0372 | −0.0193 |
| 0.24 | −0.0471 | −0.0420 | −0.0218 |

Its rise is its mean move away from the gap at ±0.04 Å⁻¹, and a parabola has m/mₑ = 3.81 eV Å² × k² over that rise. These masses are the fitted series' at this one point, and the next section's average over all the warm carriers. A rise that is smaller than the fit's miss of 1.1 meV gives only a rough one.

| Along | Rise (meV) | Mass (mₑ) |
| --- | --- | --- |
| [0 0 1] | 2.10 | 2.9 |
| [−1 1 0] | 1.60 | 3.8 |
| [2 2 −1] | 0.80 | 7.6 |

The band at the electrons' edge, in eV from that edge, through k = (0.5, 0.5, 0):

| Distance (Å⁻¹) | Along [0 −1 0] | Along (0.23, −0.15, 0.96) | Along (0.82, −0.50, −0.28) |
| --- | --- | --- | --- |
| −0.24 | 0.0442 | 0.0424 | 0.0015 |
| −0.22 | 0.0416 | 0.0382 | 0.0014 |
| −0.20 | 0.0386 | 0.0336 | 0.0015 |
| −0.18 | 0.0351 | 0.0289 | 0.0016 |
| −0.16 | 0.0312 | 0.0243 | 0.0018 |
| −0.14 | 0.0269 | 0.0199 | 0.0022 |
| −0.12 | 0.0223 | 0.0159 | 0.0026 |
| −0.10 | 0.0176 | 0.0123 | 0.0030 |
| −0.08 | 0.0132 | 0.0093 | 0.0032 |
| −0.06 | 0.0092 | 0.0067 | 0.0033 |
| −0.04 | 0.0060 | 0.0048 | 0.0033 |
| −0.02 | 0.0039 | 0.0036 | 0.0032 |
| 0.00 | 0.0032 | 0.0032 | 0.0032 |
| 0.02 | 0.0039 | 0.0036 | 0.0032 |
| 0.04 | 0.0060 | 0.0048 | 0.0033 |
| 0.06 | 0.0092 | 0.0067 | 0.0033 |
| 0.08 | 0.0132 | 0.0093 | 0.0032 |
| 0.10 | 0.0176 | 0.0123 | 0.0030 |
| 0.12 | 0.0223 | 0.0159 | 0.0026 |
| 0.14 | 0.0269 | 0.0199 | 0.0022 |
| 0.16 | 0.0312 | 0.0243 | 0.0018 |
| 0.18 | 0.0351 | 0.0289 | 0.0016 |
| 0.20 | 0.0386 | 0.0336 | 0.0015 |
| 0.22 | 0.0416 | 0.0382 | 0.0014 |
| 0.24 | 0.0442 | 0.0424 | 0.0015 |

Its rises and masses are found in the same way.

| Along | Rise (meV) | Mass (mₑ) |
| --- | --- | --- |
| [0 −1 0] | 2.80 | 2.2 |
| (0.23, −0.15, 0.96) | 1.60 | 3.8 |
| (0.82, −0.50, −0.28) | 0.10 | flat |

#### Effective masses

The mass that counts for conduction averages over every valley and band that the carriers occupy. With one time τ between collisions, σ = ne²τ/m, so the calculated σ/τ and n give the tensor 1/m without any knowledge of τ.

For holes at 300 K, BoltzTraP2 returned these densities and conductivities, with σ/τ in 10¹⁶ S/(m s):

| Fermi level into the band (eV) | Holes per cm³ | xx | xy | xz | yy | yz | zz |
| --- | --- | --- | --- | --- | --- | --- | --- |
| −0.270 | 1.35×10¹⁶ | 0.0021 | −0.0009 | 0.0011 | 0.0028 | 0.0005 | 0.0042 |
| −0.250 | 2.92×10¹⁶ | 0.0045 | −0.0019 | 0.0024 | 0.0062 | 0.0011 | 0.0091 |
| −0.230 | 6.33×10¹⁶ | 0.0099 | −0.0042 | 0.0053 | 0.0134 | 0.0024 | 0.0197 |
| −0.210 | 1.37×10¹⁷ | 0.0214 | −0.0091 | 0.0115 | 0.0290 | 0.0053 | 0.0427 |
| −0.190 | 2.98×10¹⁷ | 0.0463 | −0.0196 | 0.0249 | 0.0628 | 0.0115 | 0.0925 |
| −0.170 | 6.45×10¹⁷ | 0.1003 | −0.0426 | 0.0540 | 0.1361 | 0.0248 | 0.2004 |
| −0.150 | 1.40×10¹⁸ | 0.2173 | −0.0922 | 0.1169 | 0.2948 | 0.0538 | 0.4342 |
| −0.130 | 3.03×10¹⁸ | 0.4702 | −0.1996 | 0.2529 | 0.6380 | 0.1164 | 0.9395 |
| −0.110 | 6.55×10¹⁸ | 1.0150 | −0.4312 | 0.5463 | 1.3777 | 0.2514 | 2.0294 |
| −0.090 | 1.41×10¹⁹ | 2.1809 | −0.9280 | 1.1750 | 2.9620 | 0.5407 | 4.3658 |
| −0.070 | 3.03×10¹⁹ | 4.6395 | −1.9812 | 2.5055 | 6.3096 | 1.1524 | 9.3115 |
| −0.050 | 6.45×10¹⁹ | 9.6697 | −4.1593 | 5.2469 | 13.1864 | 2.4117 | 19.5106 |

Between those rows, the 1.0×10¹⁷ holes per cm³ of a net doping of 10¹⁷ have this σ/τ, in the same unit:

```
    0.015564    -0.006602     0.008369
   -0.006602     0.021114     0.003852
    0.008369     0.003852     0.031087
```

Dividing by ne²/mₑ = 0.2818, also in that unit, gives 1/m in 1/mₑ:

```
    0.05523    -0.02343     0.02970
   -0.02343     0.07493     0.01367
    0.02970     0.01367     0.11032
```

Its principal masses are 8.1 along [0 0 1], 11 along [−1 1 0] and over 30 along [2 2 −1]. The conductivity mass of grains side by side is their harmonic mean, 12.5 mₑ. The Fermi level lies 0.218 eV from the edge, inside the gap, where one parabolic band of free electrons would hold 5.42×10¹⁵ per cm³. The density-of-states mass is therefore (1.00×10¹⁷/5.42×10¹⁵)^(2/3) = 6.98 mₑ.

With four different tenths of the k-points left out of the fit, though never the two at the edges, the conductivity mass is 12.51, 12.51, 12.48 and 12.49. Its largest change, 0.039 mₑ, is taken as the error from the sampling.

For electrons at 300 K, BoltzTraP2 returned these densities and conductivities, with σ/τ in 10¹⁶ S/(m s):

| Fermi level into the band (eV) | Electrons per cm³ | xx | xy | xz | yy | yz | zz |
| --- | --- | --- | --- | --- | --- | --- | --- |
| −0.299 | 1.01×10¹⁶ | 0.0017 | 0.0009 | 0.0002 | 0.0026 | −0.0001 | 0.0017 |
| −0.279 | 2.20×10¹⁶ | 0.0036 | 0.0020 | 0.0004 | 0.0057 | −0.0002 | 0.0038 |
| −0.259 | 4.76×10¹⁶ | 0.0078 | 0.0043 | 0.0008 | 0.0124 | −0.0004 | 0.0082 |
| −0.239 | 1.03×10¹⁷ | 0.0170 | 0.0094 | 0.0018 | 0.0268 | −0.0009 | 0.0177 |
| −0.219 | 2.24×10¹⁷ | 0.0368 | 0.0204 | 0.0039 | 0.0581 | −0.0021 | 0.0385 |
| −0.199 | 4.85×10¹⁷ | 0.0797 | 0.0442 | 0.0085 | 0.1258 | −0.0045 | 0.0834 |
| −0.179 | 1.05×10¹⁸ | 0.1727 | 0.0958 | 0.0184 | 0.2726 | −0.0097 | 0.1806 |
| −0.159 | 2.28×10¹⁸ | 0.3741 | 0.2074 | 0.0399 | 0.5906 | −0.0209 | 0.3912 |
| −0.139 | 4.93×10¹⁸ | 0.8100 | 0.4489 | 0.0863 | 1.2783 | −0.0452 | 0.8465 |
| −0.119 | 1.07×10¹⁹ | 1.7513 | 0.9697 | 0.1862 | 2.7618 | −0.0975 | 1.8281 |
| −0.099 | 2.30×10¹⁹ | 3.7753 | 2.0865 | 0.3997 | 5.9450 | −0.2089 | 3.9311 |
| −0.079 | 4.95×10¹⁹ | 8.0873 | 4.4515 | 0.8485 | 12.6957 | −0.4417 | 8.3768 |

Between those rows, the 1.0×10¹⁷ electrons per cm³ of a net doping of 10¹⁷ have this σ/τ, in the same unit:

```
    0.016433     0.009114     0.001754
    0.009114     0.025948    -0.000920
    0.001754    -0.000920     0.017190
```

Dividing by ne²/mₑ = 0.2818, also in that unit, gives 1/m in 1/mₑ:

```
    0.05831     0.03234     0.00622
    0.03234     0.09208    -0.00326
    0.00622    -0.00326     0.06100
```

Its principal masses are 9.0 along [0 1 0], 16 along (0.23, −0.15, 0.96) and 27 along (0.82, −0.50, −0.28). The conductivity mass of grains side by side is their harmonic mean, 14.2 mₑ. The Fermi level lies 0.240 eV from the edge, inside the gap, where one parabolic band of free electrons would hold 2.37×10¹⁵ per cm³. The density-of-states mass is therefore (1.00×10¹⁷/2.37×10¹⁵)^(2/3) = 12.1 mₑ.

With four different tenths of the k-points left out of the fit, though never the two at the edges, the conductivity mass is 14.62, 14.12, 14.21 and 14.28. Its largest change, 0.43 mₑ, is taken as the error from the sampling. BoltzTraP2's four fits and sums, for both carriers, took 12 s on 4 CPUs (AMD EPYC).

Hotter carriers reach further from the edge, where a band is no longer a parabola and other valleys begin:

| Carriers | T (K) | Lightest | Middle | Heaviest | Conductivity mass | Density-of-states mass |
| --- | --- | --- | --- | --- | --- | --- |
| holes | 300 | 8.10 | 11.1 | over 30 | 12.5 | 6.98 |
| holes | 600 | 16.0 | 22.9 | over 30 | 25.4 | 6.53 |
| holes | 900 | 24.5 | over 30 | over 30 | over 30 | 5.58 |
| electrons | 300 | 8.95 | 15.9 | 27.3 | 14.2 | 12.1 |
| electrons | 600 | 16.3 | over 30 | over 30 | 26.1 | 11.0 |
| electrons | 900 | 24.0 | over 30 | over 30 | over 30 | 10.0 |

#### The undoped crystal

A band holds carriers as N = 2(m kT/2πħ²)^(3/2) levels at its edge would, with m the density-of-states mass above. Heat then excites nᵢ = √(N_c N_v) exp(−E_g/2kT) of each kind. The gap is 0.797 + 1.382 = 2.179 eV, with the correction from the dielectric-dependent hybrid of r²SCAN, and is kept at its value for atoms at rest. Hybrids differ in how much exact exchange they mix in, and so in the gap. In the calculation of this polymorph's optics, HSE06 widens it by 1.549 − 0.853 = 0.696 eV. That would multiply nᵢ at 300 K by exp((1.382 − 0.696) eV/2kT), which is about 5.8×10⁵, and shows how uncertain nᵢ is.

| T (K) | N_c (per cm³) | N_v (per cm³) | E_g/2kT | nᵢ (per cm³) | Fermi level above the valence top (eV) |
| --- | --- | --- | --- | --- | --- |
| 300 | 1.06×10²¹ | 4.63×10²⁰ | 42.14 | 350 | 1.079 |
| 600 | 2.59×10²¹ | 1.19×10²¹ | 21.07 | 1.24×10¹² | 1.069 |
| 900 | 4.12×10²¹ | 1.72×10²¹ | 14.05 | 2.11×10¹⁵ | 1.055 |

### The polymorph's means

Each ordering counts by the share that it stands for at 300 K, among those that have the value.

| Ordering | Share | Holes' mass | Electrons' mass |
| --- | --- | --- | --- |
| F1-1 | 0.071 | 9.89 | 9.23 |
| F1-25 | 0.660 | 30.2 | 21.7 |
| F1-40 | 0.188 | 12.5 | 14.2 |
| Mean | 0.919 | none | 19.2 |

#### Limits

A mass's error bar is its largest change when a tenth of the k-points is left out of the fit. That covers the sampling alone, and not the functional or the model. No Boltzmann mobility of F1-1 is given for holes. The holes' conductivity mass is over 3 electron masses, so they would go only about an atomic spacing between collisions, and band transport doesn't describe them. No Boltzmann mobility of F1-1 is given for electrons. The electrons' conductivity mass is over 3 electron masses, so they would go only about an atomic spacing between collisions, and band transport doesn't describe them. Whether the crystal can be doped is a question for its defects.

Further known sources of error: the electrons' incomplete convergence.

